# Simulated properties of Ti6Sn2PbBr36, polymorph F1 (part 3 of 4)

The nominal charges in Ti6Sn2PbBr36 are Ti +4, Sn +4, Pb +4 and Br -1. A structure search gave the polymorphs and their orderings their names. “The learned potential” is the interatomic potential of that search. PET-MAD and PET-OMat are open learned potentials, and are named wherever they're used. Our DFT code, like VASP, is a plane-wave DFT code. These logs supplement a report on the compound, whose other calculations supply the inputs that aren't derived here.

F1-1, one ordering of polymorph F1, as relaxed in r²SCAN+rVV10 with no U, in fractional coordinates:
I222; a 11.045, b 16.733, c 16.809, α 90.0, β 90.0, γ 90.0
Ti 8k 0.000 0.667 0.333
Ti 4g 0.500 0.167 0.500
Sn 4i 0.000 0.000 0.167
Pb 2c 0.000 0.000 0.500
Br 8k 0.376 0.248 0.423
Br 8k 0.125 0.748 0.411
Br 8k 0.371 0.585 0.416
Br 8k 0.381 0.912 0.418
Br 8k 0.125 0.252 0.256
Br 8k 0.381 0.088 0.248
Br 8k 0.135 0.089 0.414
Br 8k 0.870 0.915 0.750
Br 8k 0.119 0.412 0.415
Ti has 4 Br at 2.32 Å; Sn has 4 Br at 2.46 Å; Pb has 4 Br at 2.55 Å.
By those neighbours, no two Ti share an anion; no two Sn share an anion; no two Pb share an anion. All the bonds between cations and anions together form isolated groups.

A calculation below may use another cell or other axes, or relax the structure again.

## NMR shieldings of Ti6Sn2PbBr36, polymorph F1

A magnetic field drives currents in the electrons, whose own field at a nucleus is −σB. The shielding tensor σ has principal values σ₁₁ ≤ σ₂₂ ≤ σ₃₃. Their mean is the isotropic shielding, which places a line under fast spinning. The span σ₃₃ − σ₁₁ and the skew, 3(mean − σ₂₂)/span, give the shape of a powder's line at rest. A spectrum shows shifts and not shieldings, δ = σ(reference) − σ, so each reference here is calculated too.

VASP finds the currents by linear response with gauge-including projectors (GIPAW), at a cutoff of 600 eV and with scalar relativity. It has that response neither for hybrids nor with the kinetic-energy density, so the functional is r²SCAN-L, the form of r²SCAN that takes the density's Laplacian in its place, on the structures as r²SCAN+rVV10 relaxed them. Its gaps are too narrow, which tends to stretch the differences between sites. The k-meshes are moved off Γ, which makes them converge faster, and each crystal is run on two. Their difference is the error bar, which leaves out the functional's error, vibrations and spin–orbit coupling. That last omission matters at and beside Br, Sn, Pb.

VASP lists each atom's tensor without and with the field of the sample's own magnetisation. The first is used here, and that field is added for a sphere from the valence electrons' susceptibility, since spherical cores add nothing to another nucleus's isotropic shielding. VASP has two approximations to that susceptibility, and this is the one called vGv, whereas its own second column takes pGv. The tensors are then averaged over the crystal's symmetry, of which VASP may use only a part.

Orderings of polymorph F1: F1-10, P1, 45 atoms, standing for orderings with 51% of the polymorph's weight at 300 K; F1-1, I222, 45 atoms, standing for orderings with 25% of the polymorph's weight at 300 K.

For reference, TiBr4, SnBr4, PbBr2 and Br2 are relaxed in the same way and put through the same calculation. They made up the lowest mixture of competing phases at 0 K in the learned potential of the structure search. DFT may favour another mixture, so a sample that split could hold other phases, with other spectra.

### Ti6Sn2PbBr36, polymorph F1, ordering F1-10

Within 0.02 Å its space group is P1, and its cell of 45 atoms has these vectors in Å, which fix x, y and z: a₁ = (11.0404, 0.0000, 0.0000); a₂ = (5.4908, 11.8668, 0.0000); a₃ = (5.4860, 0.1143, 11.8707). Each atom's number in VASP's tables for this cell (a supercell has its own), its site and its fractional coordinates are:

```
  1 Ti1   0.66788 0.00006 0.66583
  2 Ti2   0.83291 0.16630 0.16738
  3 Ti3   0.99870 0.66828 0.33293
  4 Ti4   0.16674 0.83314 0.83321
  5 Ti5   0.33371 0.99972 0.33425
  6 Ti6   0.33335 0.33270 0.99983
  7 Br1   0.21142 0.16679 0.67189
  8 Br2   0.45228 0.66075 0.16398
  9 Br3   0.20922 0.83277 0.99278
 10 Br4   0.28732 0.33503 0.84167
 11 Br5   0.19843 0.50716 0.33266
 12 Br6   0.62039 0.00235 0.50822
 13 Br7   0.37387 0.16032 0.33477
 14 Br8   0.45221 0.32485 0.50065
 15 Br9   0.36732 0.83518 0.67411
 16 Br10  0.63262 0.32566 0.16528
 17 Br11  0.37809 0.49159 0.99746
 18 Br12  0.62607 0.66516 0.82883
 19 Br13  0.53467 0.84172 0.33733
 20 Br14  0.78780 0.32955 0.83344
 21 Br15  0.54799 0.49701 0.67475
 22 Br16  0.46769 0.00139 0.82688
 23 Br17  0.53477 0.17268 0.99843
 24 Br18  0.79700 0.67006 0.49257
 25 Br19  0.70740 0.83512 0.00350
 26 Br20  0.79022 0.00675 0.16770
 27 Br21  0.72027 0.50217 0.32352
 28 Br22  0.96531 0.99223 0.83272
 29 Br23  0.71465 0.15811 0.66240
 30 Br24  0.95917 0.33120 0.49640
 31 Br25  0.88139 0.50005 0.00343
 32 Br26  0.13254 0.99658 0.49212
 33 Br27  0.87572 0.16501 0.32710
 34 Br28  0.95485 0.67085 0.17354
 35 Br29  0.86914 0.83975 0.66407
 36 Br30  0.13327 0.33304 0.16059
 37 Br31  0.04272 0.50373 0.66754
 38 Br32  0.12492 0.67314 0.83379
 39 Br33  0.03433 0.16677 0.00852
 40 Br34  0.28038 0.67609 0.49816
 41 Br35  0.04515 0.82651 0.33037
 42 Br36  0.29397 0.99766 0.17387
 43 Sn1   0.66687 0.66509 0.99967
 44 Sn2   0.99993 0.33421 0.66645
 45 Pb1   0.50047 0.49986 0.49902
```

| Site | Atoms in the cell | Neighbours (within 1.2 times either atom's nearest, as they are or scaled by covalent radii, with no atom but hydrogen between; a cation among anions lists only those) |
| --- | --- | --- |
| Ti1 | 1 | 4 Br at 2.32 Å |
| Ti2 | 1 | 4 Br at 2.32 Å |
| Ti3 | 1 | 4 Br at 2.32 Å |
| Ti4 | 1 | 4 Br at 2.32 Å |
| Ti5 | 1 | 4 Br at 2.32 Å |
| Ti6 | 1 | 4 Br at 2.32 Å |
| Br1 | 1 | 1 Sn at 2.46 Å |
| Br2 | 1 | 1 Sn at 2.46 Å |
| Br3 | 1 | 1 Ti at 2.32 Å |
| Br4 | 1 | 1 Ti at 2.32 Å |
| Br5 | 1 | 1 Ti at 2.32 Å |
| Br6 | 1 | 1 Ti at 2.32 Å |
| Br7 | 1 | 1 Ti at 2.32 Å |
| Br8 | 1 | 1 Pb at 2.55 Å |
| Br9 | 1 | 1 Ti at 2.32 Å |
| Br10 | 1 | 1 Ti at 2.32 Å |
| Br11 | 1 | 1 Ti at 2.32 Å |
| Br12 | 1 | 1 Sn at 2.46 Å |
| Br13 | 1 | 1 Ti at 2.32 Å |
| Br14 | 1 | 1 Sn at 2.46 Å |
| Br15 | 1 | 1 Pb at 2.55 Å |
| Br16 | 1 | 1 Ti at 2.32 Å |
| Br17 | 1 | 1 Ti at 2.32 Å |
| Br18 | 1 | 1 Ti at 2.32 Å |
| Br19 | 1 | 1 Sn at 2.46 Å |
| Br20 | 1 | 1 Ti at 2.32 Å |
| Br21 | 1 | 1 Pb at 2.55 Å |
| Br22 | 1 | 1 Ti at 2.32 Å |
| Br23 | 1 | 1 Ti at 2.32 Å |
| Br24 | 1 | 1 Sn at 2.46 Å |
| Br25 | 1 | 1 Sn at 2.46 Å |
| Br26 | 1 | 1 Ti at 2.32 Å |
| Br27 | 1 | 1 Ti at 2.32 Å |
| Br28 | 1 | 1 Ti at 2.32 Å |
| Br29 | 1 | 1 Ti at 2.32 Å |
| Br30 | 1 | 1 Ti at 2.32 Å |
| Br31 | 1 | 1 Sn at 2.46 Å |
| Br32 | 1 | 1 Ti at 2.32 Å |
| Br33 | 1 | 1 Ti at 2.32 Å |
| Br34 | 1 | 1 Pb at 2.55 Å |
| Br35 | 1 | 1 Ti at 2.32 Å |
| Br36 | 1 | 1 Ti at 2.32 Å |
| Sn1 | 1 | 4 Br at 2.46 Å |
| Sn2 | 1 | 4 Br at 2.46 Å |
| Pb1 | 1 | 4 Br at 2.55 Å |

The main mesh makes the crystal repeat after at least 13.1 Å, with 2 k-points. On it r²SCAN-L's least direct gap is 1.80 eV. VASP's susceptibility, in 10⁻⁶ cm³ per mole of cells, and its tensors, in ppm, are:

```
Approximate magnetic susceptibility, vGv (10^-6 cm^3/mole)
     1       -622.637241          7.644561          6.065003
     2          7.675554       -606.249024          0.200380
     3          6.412199         -0.299011       -617.230333

CSA tensor (J. Mason, Solid State Nucl. Magn. Reson. 2, 285 (1993))
  for chemical shielding  (including the isotropic core contribution)
  BDIR labels direction of applied magnetic field (i.e. B0)
  For BDIR==1, B0 along x-axis, etc.
  Induced field listed along cartesian directions for each BDIR
 ------------------------------------------------------------------------------------------
                 EXCLUDING G=0 CONTRIBUTION              INCLUDING G=0 CONTRIBUTION
 ------------------------------------------------------------------------------------------
  ion  BDIR            X           Y           Z                X           Y           Z
          (   iso_shield        span        skew ) (   iso_shield        span        skew )
 ------------------------------------------------------------------------------------------
    1     1   -1337.5566      4.4419      5.1782       -1329.4200      4.3795      5.1178
          2       4.3691  -1342.2958     -5.1393           4.2954  -1334.2913     -5.1402
          3       2.9304     -1.3943  -1362.1605           2.8517     -1.3913  -1354.0522
          (   -1347.3376     28.7612     -0.3832 ) (   -1339.2545     28.6670     -0.3834 )
    2     1   -1330.4354     -3.4570      2.8124       -1322.2988     -3.5194      2.7520
          2      -9.3461  -1357.6049      4.9989          -9.4198  -1349.6004      4.9981
          3      -1.3627      6.2217  -1358.5913          -1.4415      6.2247  -1350.4830
          (   -1348.8772     35.4625      0.3642 ) (   -1340.7941     35.5687      0.3675 )
    3     1   -1349.1574      4.1908      3.8297       -1341.0208      4.1285      3.7693
          2       4.9346  -1353.5388      0.9350           4.8608  -1345.5343      0.9342
          3       2.4325     -0.5059  -1341.2529           2.3537     -0.5029  -1333.1445
          (   -1347.9830     16.6421     -0.0926 ) (   -1339.8999     16.5826     -0.0922 )
    4     1   -1334.7066      3.5535     -0.7137       -1326.5700      3.4911     -0.7741
          2       2.9827  -1360.0394     -3.0773           2.9089  -1352.0349     -3.0782
          3      -8.3100      4.6033  -1362.9041          -8.3888      4.6063  -1354.7957
          (   -1352.5500     30.4038      0.7328 ) (   -1344.4669     30.4606      0.7368 )
    5     1   -1341.2058     -1.3806     -3.1581       -1333.0692     -1.4429     -3.2185
          2      -4.4746  -1353.1649      1.7525          -4.5483  -1345.1605      1.7516
          3     -14.9479      9.6457  -1362.4609         -15.0267      9.6487  -1354.3525
          (   -1352.2772     30.7239      0.0839 ) (   -1344.1941     30.8496      0.0945 )
    6     1   -1336.4820     11.3298      6.2075       -1328.3455     11.2674      6.1472
          2       6.1357  -1352.3726     -1.1022           6.0619  -1344.3681     -1.1031
          3       7.3459     -3.4672  -1343.2080           7.2672     -3.4642  -1335.0997
          (   -1344.0209     27.6403     -0.0224 ) (   -1335.9378     27.5644     -0.0243 )
    7     1    1937.6799   -557.1568    -25.5778        1945.8165   -557.2191    -25.6382
          2    -485.5438   2200.3353    -32.9496        -485.6175   2208.3398    -32.9505
          3      29.8960    -65.0445   1525.6422          29.8173    -65.0415   1533.7505
          (    1887.8858   1108.9774      0.8968 ) (    1895.9689   1109.0792      0.8966 )
    8     1    1975.7011     14.8567   -529.1951        1983.8376     14.7944   -529.2555
          2      52.9908   1579.5204     -6.9604          52.9171   1587.5249     -6.9613
          3    -508.3881    -25.1659   2225.4758        -508.4668    -25.1629   2233.5841
          (    1926.8991   1080.2134      0.9346 ) (    1934.9822   1080.3056      0.9348 )
    9     1     646.5558     -2.0974   1332.9028         654.6923     -2.1598   1332.8424
          2     -16.0629   -308.2036     36.4288         -16.1366   -300.1991     36.4279
          3    1307.1997     26.1067   1577.0780        1307.1209     26.1097   1585.1863
          (     638.4767   2837.1592      0.9613 ) (     646.5598   2837.1991      0.9612 )
   10     1     658.8624     30.9558   1351.4612         666.9989     30.8934   1351.4008
          2      -1.6320   -293.5332    -24.6410          -1.7058   -285.5287    -24.6418
          3    1330.2326    -15.5197   1502.8939        1330.1538    -15.5167   1511.0022
          (     622.7410   2824.1623      0.9598 ) (     630.8242   2824.0175      0.9599 )
   11     1     605.1035  -1298.7908      6.8825         613.2400  -1298.8531      6.8222
          2   -1296.3611   1560.8632     11.9109       -1296.4348   1568.8677     11.9100
          3      26.6544     12.1867   -303.0692          26.5757     12.1897   -294.9609
          (     620.9658   2787.9031      0.9703 ) (     629.0489   2787.8864      0.9704 )
   12     1     663.7576     -4.1415   1304.7534         671.8941     -4.2039   1304.6931
          2       8.8858   -238.0419    -28.2499           8.8121   -230.0374    -28.2508
          3    1307.4154     -6.0804   1501.1819        1307.3366     -6.0774   1509.2902
          (     642.2992   2745.8743      0.9589 ) (     650.3823   2745.7189      0.9591 )
   13     1     619.9923   1171.6673      8.2975         628.1289   1171.6050      8.2371
          2    1311.4032   1593.0834      3.4864        1311.3294   1601.0879      3.4855
          3       2.8819     77.7951   -296.7442           2.8031     77.7981   -288.6359
          (     638.7772   2742.2054      0.9422 ) (     646.8603   2742.1024      0.9421 )
   14     1    1178.7998   1089.8283    -69.3649        1186.9364   1089.7659    -69.4252
          2    1015.7204   1981.0332    -48.4578        1015.6467   1989.0377    -48.4587
          3    -114.4268    -19.7864    263.1977        -114.5055    -19.7834    271.3060
          (    1141.0102   2463.8134      0.8188 ) (    1149.0934   2463.7189      0.8187 )
   15     1     667.5243     20.1649  -1321.3979         675.6608     20.1025  -1321.4583
          2      -0.8921   -278.6184    -47.4247          -0.9658   -270.6139    -47.4256
          3   -1289.8469     10.2176   1513.4791       -1289.9257     10.2206   1521.5874
          (     634.1283   2746.9576      0.9949 ) (     642.2114   2747.1452      0.9948 )
   16     1     632.6663  -1307.4150     17.0916         640.8029  -1307.4774     17.0312
          2   -1304.9412   1525.3986    -21.3184       -1305.0149   1533.4030    -21.3193
          3      -6.8881    -20.1013   -336.4830          -6.9669    -20.0983   -328.3746
          (     607.1940   2797.8232      0.9723 ) (     615.2771   2797.8539      0.9724 )
   17     1     624.5973   1320.7467    -11.2042         632.7339   1320.6843    -11.2646
          2    1320.3059   1503.9652    -23.7649        1320.2321   1511.9697    -23.7657
          3       2.8310    -39.5658   -243.7562           2.7523    -39.5628   -235.6478
          (     628.2688   2786.5516      0.9363 ) (     636.3519   2786.3638      0.9363 )
   18     1    1925.3321     -5.1883    392.1633        1933.4686     -5.2507    392.1029
          2      20.3189   1508.6745     69.0380          20.2452   1516.6790     69.0371
          3     444.6444      2.6787   2280.3109         444.5657      2.6817   2288.4193
          (    1904.7725   1052.1321      0.7276 ) (    1912.8556   1052.1848      0.7272 )
   19     1     665.7131  -1362.0914    -16.5078         673.8497  -1362.1538    -16.5682
          2   -1330.8946   1501.6006    -47.2657       -1330.9683   1509.6051    -47.2665
          3      28.9971    -67.3162   -329.0779          28.9183    -67.3132   -320.9695
          (     612.7453   2851.4929      0.9593 ) (     620.8284   2851.5939      0.9592 )
   20     1    1943.1179    -29.7666   -547.7400        1951.2544    -29.8290   -547.8003
          2      20.9965   1524.2568    -62.5301          20.9228   1532.2612    -62.5310
          3    -462.9254    -38.5452   2173.9163        -463.0041    -38.5422   2182.0246
          (    1880.4303   1082.5285      0.8671 ) (    1888.5134   1082.7376      0.8669 )
   21     1    1189.1710   -108.5908   1062.9639        1197.3076   -108.6532   1062.9035
          2    -136.6807    327.6963     -0.0324        -136.7544    335.7008     -0.0332
          3     996.4557    -11.9832   1988.3013         996.3769    -11.9802   1996.4097
          (    1168.3895   2416.7408      0.7915 ) (    1176.4727   2416.8026      0.7914 )
   22     1     606.8676    -30.0762  -1289.3841         615.0042    -30.1386  -1289.4444
          2     -24.6543   -261.5834     24.8253         -24.7281   -253.5789     24.8244
          3   -1290.0527     41.2563   1568.5569       -1290.1314     41.2593   1576.6653
          (     637.9470   2754.0378      0.9801 ) (     646.0302   2754.1752      0.9801 )
   23     1     651.3100  -1315.2974     -3.9753         659.4466  -1315.3597     -4.0356
          2   -1305.7922   1577.0022     22.3017       -1305.8659   1585.0067     22.3008
          3     -11.0828     12.7260   -249.3542         -11.1616     12.7290   -241.2459
          (     659.6527   2780.4641      0.9803 ) (     667.7358   2780.5314      0.9803 )
   24     1     628.3268    -14.4103  -1321.3555         636.4634    -14.4726  -1321.4158
          2      -2.7951   -313.2699     46.4500          -2.8689   -305.2654     46.4492
          3   -1328.4244     52.4486   1540.8544       -1328.5032     52.4516   1548.9627
          (     618.6371   2823.6556      0.9692 ) (     626.7202   2823.7524      0.9693 )
   25     1    1911.2199    537.5267     28.7325        1919.3565    537.4644     28.6721
          2     503.1906   2285.0320      7.4946         503.1168   2293.0365      7.4937
          3      34.2943     16.2427   1480.5539          34.2155     16.2457   1488.6622
          (    1892.2686   1176.8988      0.8717 ) (    1900.3517   1176.7386      0.8717 )
   26     1     672.2714   1258.3819      1.8300         680.4080   1258.3196      1.7696
          2    1298.7356   1584.3021      9.5472        1298.6619   1592.3066      9.5463
          3      -9.7435     -3.3087   -273.4737          -9.8222     -3.3057   -265.3654
          (     661.0333   2759.7716      0.9671 ) (     669.1164   2759.6597      0.9670 )
   27     1    1108.4204   -107.3962  -1149.5319        1116.5570   -107.4586  -1149.5923
          2      18.7596    367.4889     -0.7934          18.6859    375.4934     -0.7942
          3   -1146.2488    -58.0286   1863.8260       -1146.3276    -58.0256   1871.9344
          (    1113.2451   2441.5431      0.8860 ) (    1121.3283   2441.7182      0.8860 )
   28     1     700.4833  -1361.0151    -18.2730         708.6198  -1361.0774    -18.3334
          2   -1315.3639   1565.4226      1.0443       -1315.4377   1573.4270      1.0435
          3      23.7690    -53.7586   -305.8658          23.6903    -53.7556   -297.7574
          (     653.3467   2850.2460      0.9705 ) (     661.4298   2850.2962      0.9704 )
   29     1     665.2713   1353.7769     13.9965         673.4079   1353.7145     13.9361
          2    1339.8511   1510.3248    -51.1642        1339.7774   1518.3293    -51.1651
          3     -23.3603    -51.9452   -301.1961         -23.4391    -51.9422   -293.0878
          (     624.8000   2841.7366      0.9593 ) (     632.8831   2841.5316      0.9594 )
   30     1    1905.2879     35.7582    525.4340        1913.4245     35.6959    525.3737
          2      31.8222   1481.0070      5.6356          31.7485   1489.0115      5.6348
          3     489.4822     10.8356   2300.4585         489.4035     10.8386   2308.5669
          (    1895.5845   1173.9888      0.8455 ) (    1903.6676   1173.9914      0.8453 )
   31     1    1978.1832   -503.3890      5.9584        1986.3198   -503.4514      5.8980
          2    -385.5134   2334.6819     -6.3004        -385.5871   2342.6864     -6.3013
          3      -3.2300    -59.9272   1543.3553          -3.3088    -59.9242   1551.4636
          (    1952.0735   1095.6069      0.7456 ) (    1960.1566   1095.6196      0.7457 )
   32     1     670.6250     11.1420  -1325.1478         678.7616     11.0796  -1325.2081
          2     -31.8897   -255.5068    -27.4321         -31.9634   -247.5024    -27.4329
          3   -1270.0483    -16.7139   1460.3032       -1270.1270    -16.7109   1468.4115
          (     625.1405   2722.8749      0.9592 ) (     633.2236   2723.0514      0.9591 )
   33     1     643.0863     -0.4776   1255.6847         651.2229     -0.5400   1255.6244
          2      -2.2842   -275.4030     10.8367          -2.3580   -267.3986     10.8359
          3    1295.5929      3.4274   1556.0572        1295.5141      3.4304   1564.1656
          (     641.2468   2731.1292      0.9834 ) (     649.3300   2731.1920      0.9832 )
   34     1     646.5767      9.6774   1313.0654         654.7132      9.6150   1313.0050
          2       4.6600   -280.7586    -52.0793           4.5862   -272.7542    -52.0802
          3    1307.5978    -14.5620   1520.5935        1307.5191    -14.5590   1528.7019
          (     628.8038   2781.0290      0.9617 ) (     636.8870   2780.9006      0.9618 )
   35     1     613.4991  -1310.2991    -14.4969         621.6357  -1310.3615    -14.5573
          2   -1307.9770   1537.7079     44.7718       -1308.0507   1545.7123     44.7709
          3     -27.6122     24.9585   -275.8726         -27.6910     24.9615   -267.7643
          (     625.1115   2777.4449      0.9736 ) (     633.1946   2777.5212      0.9735 )
   36     1     634.2993     -1.5647  -1309.3654         642.4359     -1.6271  -1309.4258
          2     -14.6329   -233.5496     28.5361         -14.7067   -225.5452     28.5353
          3   -1301.4573     33.2049   1580.5762       -1301.5360     33.2079   1588.6846
          (     660.4420   2779.8241      0.9625 ) (     668.5251   2779.9257      0.9626 )
   37     1    1896.9525    491.8600     25.9128        1905.0891    491.7976     25.8524
          2     466.3824   2262.5654     -6.8683         466.3086   2270.5699     -6.8692
          3      27.0489      0.2172   1484.5487          26.9701      0.2202   1492.6571
          (    1881.3556   1114.6117      0.8292 ) (    1889.4387   1114.4529      0.8292 )
   38     1     619.5657   1262.7098    -22.1595         627.7023   1262.6474    -22.2199
          2    1306.6242   1568.0929      2.4082        1306.5505   1576.0973      2.4073
          3     -38.8752     33.1370   -293.8525         -38.9540     33.1400   -285.7441
          (     631.2687   2784.3317      0.9478 ) (     639.3518   2784.2448      0.9477 )
   39     1     670.3318    -20.5010  -1338.3358         678.4684    -20.5634  -1338.3962
          2     -26.2896   -317.6074     -1.6888         -26.3633   -309.6029     -1.6897
          3   -1318.0459     22.8678   1542.1213       -1318.1247     22.8708   1550.2296
          (     631.6152   2827.2573      0.9742 ) (     639.6984   2827.4681      0.9741 )
   40     1    1137.3142  -1139.4860   -143.2092        1145.4508  -1139.5483   -143.2695
          2    -970.1040   2005.3485     11.9917        -970.1777   2013.3529     11.9908
          3     -87.7338   -124.8356    212.9357         -87.8126   -124.8326    221.0440
          (    1118.5328   2557.8655      0.7379 ) (    1126.6159   2557.9228      0.7379 )
   41     1     679.6725   1297.3114     -3.8515         687.8091   1297.2490     -3.9119
          2    1283.2282   1495.5859    -23.5845        1283.1544   1503.5903    -23.5853
          3      -6.1775    -84.8187   -283.2738          -6.2562    -84.8157   -275.1654
          (     630.6615   2745.9613      0.9571 ) (     638.7447   2745.7717      0.9571 )
   42     1     618.5885     -0.1514   1291.6261         626.7250     -0.2137   1291.5657
          2      38.7523   -285.4195     65.1916          38.6786   -277.4150     65.1907
          3    1312.9028     33.7787   1569.8557        1312.8241     33.7817   1577.9640
          (     634.3416   2783.7466      0.9815 ) (     642.4247   2783.7322      0.9815 )
   43     1    2520.8874      3.5185      1.2579        2529.0239      3.4561      1.1975
          2      -6.0831   2516.4740     -3.1251          -6.1569   2524.4784     -3.1259
          3      -3.4842     -1.7322   2522.0960          -3.5630     -1.7292   2530.2044
          (    2519.8191      8.0533     -0.4953 ) (    2527.9023      8.2023     -0.5062 )
   44     1    2522.9198      9.8658      5.8981        2531.0563      9.8034      5.8377
          2      11.0623   2518.0912     -8.0301          10.9886   2526.0957     -8.0310
          3       7.5982     -6.8805   2516.8558           7.5195     -6.8775   2524.9641
          (    2519.2889     28.6230     -0.4851 ) (    2527.3721     28.4793     -0.4862 )
   45     1    6103.7588      2.5923     17.6281        6111.8954      2.5299     17.5677
          2      17.8065   6127.4091    -24.0288          17.7328   6135.4136    -24.0296
          3       5.9947     -8.2521   6083.7276           5.9160     -8.2491   6091.8360
          (    6104.9652     62.2830     -0.1956 ) (    6113.0483     62.1089     -0.1961 )
```

The susceptibility's mean is -615.4. For a cell of 1555.2 Å³ that is -0.657×10⁻⁶ by volume, so the sample's own field adds −(8π/3) × (-0.657) = 5.50 ppm. Atom 1's tensor without that term has the diagonal -1337.56, -1342.30, -1362.16, whose mean is -1347.34. With the term, and averaged over like atoms, Ti1 has -1341.83 ppm. Like atoms differ by at most 0.00 ppm before they are averaged.

| Site | σ₁₁ | σ₂₂ | σ₃₃ | Isotropic |
| --- | --- | --- | --- | --- |
| Ti1 | -1358.0 | -1338.2 | -1329.3 | -1341.8 |
| Ti2 | -1359.0 | -1347.7 | -1323.4 | -1343.4 |
| Ti3 | -1351.0 | -1342.0 | -1334.4 | -1342.5 |
| Ti4 | -1358.5 | -1354.5 | -1328.1 | -1347.0 |
| Ti5 | -1361.7 | -1347.7 | -1330.9 | -1346.8 |
| Ti6 | -1352.4 | -1338.3 | -1324.8 | -1338.5 |
| Br1 | 1504.6 | 1561.9 | 2613.7 | 1893.4 |
| Br2 | 1560.6 | 1595.8 | 2640.9 | 1932.4 |
| Br3 | -320.1 | -265.0 | 2517.1 | 644.0 |
| Br4 | -332.0 | -275.4 | 2492.1 | 628.2 |
| Br5 | -316.6 | -275.3 | 2471.3 | 626.5 |
| Br6 | -286.2 | -230.0 | 2459.6 | 647.8 |
| Br7 | -296.2 | -216.9 | 2445.9 | 644.3 |
| Br8 | 250.8 | 474.1 | 2714.6 | 1146.5 |
| Br9 | -278.4 | -271.3 | 2468.7 | 639.6 |
| Br10 | -332.8 | -294.1 | 2465.1 | 612.7 |
| Br11 | -324.6 | -235.9 | 2461.8 | 633.8 |
| Br12 | 1511.7 | 1655.2 | 2563.9 | 1910.3 |
| Br13 | -351.6 | -293.5 | 2499.9 | 618.2 |
| Br14 | 1501.0 | 1573.1 | 2583.7 | 1885.9 |
| Br15 | 284.3 | 536.4 | 2701.1 | 1173.9 |
| Br16 | -283.7 | -256.3 | 2470.4 | 643.5 |
| Br17 | -270.8 | -243.4 | 2509.7 | 665.2 |
| Br18 | -331.6 | -288.2 | 2492.2 | 624.1 |
| Br19 | 1480.3 | 1555.9 | 2657.1 | 1897.8 |
| Br20 | -268.5 | -223.0 | 2491.1 | 666.5 |
| Br21 | 258.5 | 397.6 | 2700.1 | 1118.7 |
| Br22 | -305.3 | -263.2 | 2545.0 | 658.9 |
| Br23 | -336.1 | -278.4 | 2505.4 | 630.3 |
| Br24 | 1479.5 | 1570.3 | 2653.5 | 1901.1 |
| Br25 | 1545.9 | 1685.3 | 2641.6 | 1957.6 |
| Br26 | -295.6 | -239.9 | 2427.4 | 630.6 |
| Br27 | -271.3 | -248.4 | 2459.9 | 646.8 |
| Br28 | -310.4 | -257.2 | 2470.5 | 634.3 |
| Br29 | -307.5 | -270.7 | 2470.0 | 630.6 |
| Br30 | -278.0 | -226.0 | 2501.9 | 665.9 |
| Br31 | 1483.6 | 1578.8 | 2598.1 | 1886.9 |
| Br32 | -315.6 | -242.7 | 2468.7 | 636.8 |
| Br33 | -317.6 | -281.0 | 2509.9 | 637.1 |
| Br34 | 159.7 | 494.9 | 2717.6 | 1124.0 |
| Br35 | -298.7 | -239.8 | 2447.1 | 636.2 |
| Br36 | -296.7 | -270.9 | 2487.1 | 639.8 |
| Sn1 | 2520.5 | 2526.7 | 2528.7 | 2525.3 |
| Sn2 | 2508.2 | 2529.4 | 2536.7 | 2524.8 |
| Pb1 | 6077.4 | 6114.5 | 6139.5 | 6110.5 |

The coarser mesh makes the crystal repeat after at least 11 Å, with 1 k-points. On it r²SCAN-L's least direct gap is 1.81 eV. VASP's susceptibility, in 10⁻⁶ cm³ per mole of cells, and its tensors, in ppm, are:

```
Approximate magnetic susceptibility, vGv (10^-6 cm^3/mole)
     1       -620.330702          9.386367          3.852308
     2          5.457499       -584.639174          0.977085
     3          5.924603         -6.422061       -596.208994

CSA tensor (J. Mason, Solid State Nucl. Magn. Reson. 2, 285 (1993))
  for chemical shielding  (including the isotropic core contribution)
  BDIR labels direction of applied magnetic field (i.e. B0)
  For BDIR==1, B0 along x-axis, etc.
  Induced field listed along cartesian directions for each BDIR
 ------------------------------------------------------------------------------------------
                 EXCLUDING G=0 CONTRIBUTION              INCLUDING G=0 CONTRIBUTION
 ------------------------------------------------------------------------------------------
  ion  BDIR            X           Y           Z                X           Y           Z
          (   iso_shield        span        skew ) (   iso_shield        span        skew )
 ------------------------------------------------------------------------------------------
    1     1   -1332.2226      8.6014     11.8516       -1324.0683      8.5324     11.8355
          2      -0.9923  -1356.9233     -2.0246          -1.0282  -1349.1718     -2.0321
          3      -7.5995     -5.3344  -1382.8419          -7.6504     -5.2311  -1374.9680
          (   -1357.3293     51.8881     -0.0251 ) (   -1349.4027     52.1278     -0.0154 )
    2     1   -1317.5813     -1.9694      5.6002       -1309.4270     -2.0384      5.5841
          2      -8.2572  -1375.4312      6.6906          -8.2931  -1367.6797      6.6831
          3       1.6708     10.2946  -1376.3370           1.6199     10.3979  -1368.4631
          (   -1356.4498     67.9621      0.4837 ) (   -1348.5233     68.3498      0.4841 )
    3     1   -1348.3151      6.9684      6.8481       -1340.1608      6.8994      6.8320
          2       9.1197  -1366.4125      5.0252           9.0838  -1358.6610      5.0177
          3       4.8002      5.6435  -1349.3301           4.7493      5.7468  -1341.4562
          (   -1354.6859     30.3619     -0.0130 ) (   -1346.7593     30.5279     -0.0207 )
    4     1   -1323.9315      9.1394      4.6204       -1315.7772      9.0704      4.6043
          2       0.2228  -1378.4470     -1.8356           0.1869  -1370.6956     -1.8431
          3     -13.1801      3.5528  -1380.3220         -13.2310      3.6561  -1372.4481
          (   -1360.9002     58.0211      0.8961 ) (   -1352.9736     58.3551      0.8963 )
    5     1   -1341.9615     -6.9595     -7.3586       -1333.8072     -7.0284     -7.3747
          2       2.1580  -1368.6092      2.0753           2.1221  -1360.8577      2.0677
          3     -11.1151      7.5461  -1377.0172         -11.1660      7.6494  -1369.1433
          (   -1362.5293     41.4636      0.3677 ) (   -1354.6027     41.7886      0.3753 )
    6     1   -1328.0050     17.7397      9.6056       -1319.8506     17.6708      9.5895
          2      -5.4438  -1375.6972     -5.9057          -5.4797  -1367.9458     -5.9132
          3       2.7334     -1.7819  -1363.8953           2.6825     -1.6786  -1356.0214
          (   -1355.8658     51.6667      0.4255 ) (   -1347.9393     51.9700      0.4282 )
    7     1    1898.3302   -566.6915    -77.3661        1906.4846   -566.7604    -77.3822
          2    -435.6322   2221.5483     17.3497        -435.6681   2229.2998     17.3422
          3     136.4622   -127.3759   1700.5622         136.4113   -127.2726   1708.4361
          (    1940.1469   1057.8888      0.6904 ) (    1948.0735   1057.8578      0.6905 )
    8     1    1951.4847     -7.5557   -532.1571        1959.6390     -7.6247   -532.1733
          2      51.2091   1713.1964    -43.0272          51.1732   1720.9479    -43.0347
          3    -517.2670      4.8900   2289.3539        -517.3179      4.9933   2297.2278
          (    1984.6783   1103.5922      0.7395 ) (    1992.6049   1103.5648      0.7400 )
    9     1     630.1515    -14.9114   1322.1984         638.3058    -14.9804   1322.1823
          2     -23.3733   -290.2533     24.1477         -23.4092   -282.5018     24.1402
          3    1313.4992     23.3817   1587.1904        1313.4483     23.4849   1595.0643
          (     642.3629   2831.9103      0.9585 ) (     650.2894   2831.9849      0.9584 )
   10     1     666.9200     12.9672   1362.2545         675.0743     12.8982   1362.2384
          2      -6.3245   -273.8517    -31.5634          -6.3604   -266.1002    -31.5710
          3    1363.5734    -25.1578   1542.3323        1363.5225    -25.0545   1550.2062
          (     645.1335   2869.4595      0.9543 ) (     653.0601   2869.3013      0.9546 )
   11     1     610.8068  -1314.5461     -4.7672         618.9611  -1314.6151     -4.7834
          2   -1330.6602   1608.0968      8.2115       -1330.6961   1615.8483      8.2039
          3      34.2807      4.0807   -292.4562          34.2298      4.1840   -284.5823
          (     642.1491   2837.8485      0.9765 ) (     650.0757   2837.8369      0.9765 )
   12     1     621.3131    -28.1898   1281.3248         629.4675    -28.2588   1281.3087
          2     -32.6671   -222.4342    -65.1982         -32.7030   -214.6828    -65.2057
          3    1393.3014    -11.2678   1577.7677        1393.2505    -11.1645   1585.6415
          (     658.8822   2841.4495      0.9313 ) (     666.8088   2841.2960      0.9316 )
   13     1     604.7935   1151.7944     12.7891         612.9478   1151.7254     12.7730
          2    1340.0517   1626.1931     -3.1219        1340.0158   1633.9446     -3.1295
          3      -9.5316     72.0121   -270.3144          -9.5825     72.1154   -262.4405
          (     653.5574   2739.8225      0.9611 ) (     661.4840   2739.7890      0.9609 )
   14     1    1128.5118   1076.7656   -281.4944        1136.6661   1076.6966   -281.5105
          2     956.3947   2077.2008    -12.6202         956.3588   2084.9523    -12.6277
          3     -90.7324    -56.8755    438.8104         -90.7833    -56.7722    446.6843
          (    1214.8410   2415.9924      0.7677 ) (    1222.7676   2415.8937      0.7676 )
   15     1     660.0945     26.0879  -1301.9782         668.2489     26.0189  -1301.9943
          2      17.0770   -263.4886    -72.8290          17.0411   -255.7371    -72.8365
          3   -1306.7460      3.7398   1516.3126       -1306.7969      3.8431   1524.1865
          (     637.6395   2746.6190      0.9845 ) (     645.5661   2746.6023      0.9847 )
   16     1     630.6022  -1292.9613     31.3281         638.7566  -1293.0303     31.3120
          2   -1326.1320   1532.7599    -25.4597       -1326.1679   1540.5114    -25.4672
          3      -0.5671    -36.6700   -328.3234          -0.6180    -36.5667   -320.4495
          (     611.6796   2797.0473      0.9802 ) (     619.6062   2797.1043      0.9802 )
   17     1     594.0396   1306.9640    -36.9486         602.1939   1306.8950    -36.9647
          2    1410.3190   1587.9801    -31.0459        1410.2831   1595.7316    -31.0534
          3     -40.3224    -75.1433   -237.2078         -40.3733    -75.0400   -229.3339
          (     648.2706   2894.9278      0.9192 ) (     656.1972   2894.6912      0.9193 )
   18     1    1888.1990    -37.4762    393.7439        1896.3533    -37.5452    393.7278
          2     -12.8596   1551.0025     67.3500         -12.8955   1558.7540     67.3425
          3     428.1208    -30.3608   2403.1335         428.0699    -30.2575   2411.0074
          (    1947.4450   1087.7600      0.7683 ) (    1955.3716   1087.9305      0.7676 )
   19     1     662.9617  -1358.1596     -5.8117         671.1161  -1358.2285     -5.8278
          2   -1352.9572   1532.9143    -40.6997       -1352.9931   1540.6658    -40.7073
          3      31.4667    -76.9944   -303.8318          31.4158    -76.8911   -295.9579
          (     630.6814   2864.3901      0.9631 ) (     638.6080   2864.3940      0.9631 )
   20     1    1897.2043    -93.2311   -562.5605        1905.3586    -93.3001   -562.5766
          2     109.3588   1698.8251   -115.0161         109.3229   1706.5766   -115.0236
          3    -429.2272      4.3047   2191.0347        -429.2781      4.4080   2198.9085
          (    1929.0213   1041.2874      0.6595 ) (    1936.9479   1041.2750      0.6599 )
   21     1    1162.8873   -271.2034   1045.1963        1171.0416   -271.2724   1045.1802
          2     -92.5687    507.3541    -70.5955         -92.6046    515.1056    -70.6031
          3     923.6714     -1.0075   2122.3313         923.6204     -0.9042   2130.2052
          (    1264.1909   2358.1839      0.7675 ) (    1272.1175   2358.2690      0.7673 )
   22     1     614.5205    -34.8597  -1297.4011         622.6749    -34.9287  -1297.4172
          2     -20.0278   -240.1817     33.7598         -20.0637   -232.4302     33.7523
          3   -1330.2871     38.9825   1614.1697       -1330.3380     39.0858   1622.0435
          (     662.8362   2812.2388      0.9640 ) (     670.7627   2812.2054      0.9642 )
   23     1     650.0400  -1329.9143     -8.3714         658.1943  -1329.9832     -8.3875
          2   -1366.8936   1623.3156     19.7480       -1366.9295   1631.0671     19.7405
          3      -6.5305     19.0928   -269.1402          -6.5814     19.1961   -261.2663
          (     668.0718   2868.1046      0.9795 ) (     675.9984   2868.0709      0.9796 )
   24     1     611.8155    -14.5547  -1307.0922         619.9698    -14.6237  -1307.1083
          2      -0.5029   -328.1389     42.5573          -0.5388   -320.3874     42.5498
          3   -1380.6335     51.6205   1589.0711       -1380.6845     51.7238   1596.9450
          (     624.2492   2881.0137      0.9711 ) (     632.1758   2881.1081      0.9711 )
   25     1    1876.5900    565.3067    -16.3248        1884.7443    565.2377    -16.3409
          2     484.4524   2404.1177     -0.7136         484.4165   2411.8692     -0.7211
          3      24.7767     20.8030   1539.2352          24.7258     20.9063   1547.1090
          (    1939.9809   1188.9408      0.9761 ) (    1947.9075   1188.8934      0.9757 )
   26     1     649.6815   1237.7641     -8.3127         657.8358   1237.6951     -8.3288
          2    1310.1884   1597.7157     -1.0952        1310.1525   1605.4672     -1.1027
          3      -9.5986    -32.8632   -255.2352          -9.6496    -32.7599   -247.3613
          (     664.0540   2738.7751      0.9852 ) (     671.9806   2738.7195      0.9850 )
   27     1    1056.4339    -96.5419  -1186.5469        1064.5882    -96.6109  -1186.5631
          2      42.1476    575.8944     -8.2657          42.1117    583.6459     -8.2732
          3   -1117.6098    -45.7059   1952.7841       -1117.6608    -45.6026   1960.6579
          (    1195.0374   2476.9372      0.7444 ) (    1202.9640   2476.9056      0.7446 )
   28     1     689.9661  -1346.5430    -23.5800         698.1205  -1346.6120    -23.5961
          2   -1325.8747   1570.9520     -5.6537       -1325.9106   1578.7035     -5.6612
          3      41.6061    -69.8516   -289.7715          41.5552    -69.7483   -281.8976
          (     657.0489   2837.5485      0.9770 ) (     664.9754   2837.5866      0.9769 )
   29     1     659.3053   1336.8630      5.4389         667.4597   1336.7940      5.4228
          2    1351.6602   1529.6730    -56.8422        1351.6243   1537.4245    -56.8497
          3     -23.8772    -57.6608   -263.1981         -23.9281    -57.5575   -255.3242
          (     641.9268   2837.4549      0.9468 ) (     649.8533   2837.2208      0.9469 )
   30     1    1878.0636     -5.0474    521.7049        1886.2180     -5.1164    521.6888
          2      12.6707   1530.3033      8.3788          12.6348   1538.0547      8.3713
          3     494.7274    -11.1571   2380.8772         494.6765    -11.0538   2388.7510
          (    1929.7480   1166.6513      0.9432 ) (    1937.6746   1166.8002      0.9427 )
   31     1    1932.9867   -507.3356    -30.7683        1941.1410   -507.4046    -30.7844
          2    -432.2793   2417.7949      5.6251        -432.3152   2425.5464      5.6176
          3     -18.9782   -109.7617   1662.4481         -19.0291   -109.6584   1670.3220
          (    2004.4099   1099.7622      0.8222 ) (    2012.3365   1099.7277      0.8222 )
   32     1     650.8281     25.9244  -1314.6407         658.9824     25.8554  -1314.6568
          2     -24.6202   -227.7675    -44.0377         -24.6561   -220.0160    -44.0452
          3   -1318.0306     -9.3350   1506.2632       -1318.0815     -9.2317   1514.1371
          (     643.1079   2771.1987      0.9399 ) (     651.0345   2771.1896      0.9401 )
   33     1     642.4004    -19.9401   1240.5219         650.5547    -20.0091   1240.5058
          2     -19.1807   -240.7656    -32.4073         -19.2166   -233.0141    -32.4148
          3    1319.5926    -14.8115   1568.8300        1319.5416    -14.7082   1576.7039
          (     656.8216   2723.3297      0.9887 ) (     664.7482   2723.2030      0.9889 )
   34     1     620.4997      4.4536   1275.4322         628.6541      4.3846   1275.4161
          2     -48.0431   -279.2637   -170.6537         -48.0790   -271.5122   -170.6612
          3    1303.2865    -36.5870   1502.6541        1303.2356    -36.4837   1510.5279
          (     614.6300   2763.1910      0.9371 ) (     622.5566   2763.1050      0.9372 )
   35     1     590.3420  -1389.6051      6.3185         598.4963  -1389.6741      6.3024
          2   -1354.0786   1563.9519     41.7536       -1354.1145   1571.7034     41.7461
          3     -12.7736    -39.3681   -256.7290         -12.8245    -39.2648   -248.8551
          (     632.5216   2911.3424      0.9163 ) (     640.4482   2911.3067      0.9164 )
   36     1     613.4673      1.8890  -1416.6555         621.6217      1.8200  -1416.6716
          2     -15.1855   -242.8118    -15.5862         -15.2214   -235.0603    -15.5937
          3   -1351.7170     28.3960   1602.3292       -1351.7679     28.4993   1610.2031
          (     657.6616   2939.7373      0.9189 ) (     665.5881   2939.7071      0.9191 )
   37     1    1867.3220    484.6557    -17.7396        1875.4764    484.5867    -17.7558
          2     467.8315   2332.6832    -31.8056         467.7956   2340.4347    -31.8131
          3       6.1687     -0.2940   1522.2935           6.1178     -0.1907   1530.1674
          (    1907.4329   1108.5246      0.9126 ) (    1915.3595   1108.4580      0.9122 )
   38     1     613.1715   1251.5046    -35.9816         621.3258   1251.4356    -35.9977
          2    1323.2255   1578.3935     -7.6673        1323.1896   1586.1450     -7.6748
          3     -65.7517     -8.7302   -259.3790         -65.8027     -8.6269   -251.5051
          (     644.0620   2778.9194      0.9448 ) (     651.9886   2778.8048      0.9447 )
   39     1     663.6354    -15.4692  -1324.7932         671.7898    -15.5382  -1324.8093
          2     -11.8482   -297.8503    -15.9798         -11.8841   -290.0988    -15.9874
          3   -1335.1651     21.2948   1556.6399       -1335.2160     21.3981   1564.5138
          (     640.8084   2818.3137      0.9860 ) (     648.7349   2818.4765      0.9859 )
   40     1    1070.5715  -1181.3998   -162.4263        1078.7259  -1181.4688   -162.4424
          2    -950.1567   2097.4468     -2.0641        -950.1926   2105.1983     -2.0717
          3     -62.7813   -133.9798    397.6095         -62.8322   -133.8765    405.4834
          (    1188.5426   2499.2564      0.7895 ) (    1196.4692   2499.2394      0.7895 )
   41     1     650.8822   1267.2065    -24.0052         659.0365   1267.1376    -24.0213
          2    1282.4333   1482.3638    -44.9364        1282.3974   1490.1153    -44.9439
          3     -63.9585   -209.8334   -283.1436         -64.0094   -209.7301   -275.2697
          (     616.7008   2735.3701      0.9417 ) (     624.6274   2735.2102      0.9417 )
   42     1     618.1056     -2.3114   1283.6193         626.2599     -2.3804   1283.6032
          2      44.4468   -264.2829     78.0723          44.4109   -256.5314     78.0648
          3    1339.1325     21.4734   1601.0787        1339.0816     21.5767   1608.9526
          (     651.6338   2806.0181      0.9759 ) (     659.5604   2805.9472      0.9760 )
   43     1    2522.2261      7.2571      6.1841        2530.3804      7.1881      6.1680
          2     -14.1811   2546.6488      2.0757         -14.2170   2554.4003      2.0682
          3     -17.7619      3.0519   2549.0839         -17.8128      3.1552   2556.9577
          (    2539.3196     31.5115     -0.5436 ) (    2547.2461     31.3146     -0.5293 )
   44     1    2535.5461     12.7842      7.9113        2543.7005     12.7152      7.8951
          2       8.0648   2540.2855     -6.4625           8.0289   2548.0369     -6.4700
          3       4.1560     -4.1063   2538.8020           4.1051     -4.0030   2546.6759
          (    2538.2112     25.4977     -0.5493 ) (    2546.1378     25.2935     -0.5475 )
   45     1    6082.7744      9.3217     27.0764        6090.9288      9.2527     27.0603
          2      52.9336   6179.4486      6.4512          52.8977   6187.2001      6.4437
          3      33.2090     27.5527   6134.0062          33.1581     27.6560   6141.8801
          (    6132.0764    134.2453     -0.0162 ) (    6140.0030    133.9003     -0.0139 )
```

The susceptibility's mean is -600.4. For a cell of 1555.2 Å³ that is -0.641×10⁻⁶ by volume, so the sample's own field adds −(8π/3) × (-0.641) = 5.37 ppm. Atom 1's tensor without that term has the diagonal -1332.22, -1356.92, -1382.84, whose mean is -1357.33. With the term, and averaged over like atoms, Ti1 has -1351.96 ppm. Like atoms differ by at most 0.00 ppm before they are averaged.

| Site | σ₁₁ | σ₂₂ | σ₃₃ | Isotropic |
| --- | --- | --- | --- | --- |
| Ti1 | -1378.1 | -1351.6 | -1326.1 | -1352.0 |
| Ti2 | -1379.7 | -1362.1 | -1311.4 | -1351.1 |
| Ti3 | -1364.6 | -1349.1 | -1334.2 | -1349.3 |
| Ti4 | -1376.0 | -1373.0 | -1317.7 | -1355.5 |
| Ti5 | -1375.4 | -1362.4 | -1333.7 | -1357.2 |
| Ti6 | -1372.8 | -1357.9 | -1320.9 | -1350.5 |
| Br1 | 1538.3 | 1702.0 | 2596.2 | 1945.5 |
| Br2 | 1574.3 | 1717.9 | 2677.9 | 1990.0 |
| Br3 | -315.9 | -257.0 | 2516.1 | 647.7 |
| Br4 | -327.7 | -262.4 | 2541.6 | 650.5 |
| Br5 | -309.5 | -276.2 | 2528.3 | 647.5 |
| Br6 | -315.3 | -218.0 | 2526.0 | 664.3 |
| Br7 | -272.2 | -218.7 | 2467.6 | 658.9 |
| Br8 | 321.3 | 602.1 | 2737.2 | 1220.2 |
| Br9 | -279.6 | -258.5 | 2467.1 | 643.0 |
| Br10 | -324.6 | -296.8 | 2472.6 | 617.0 |
| Br11 | -350.2 | -233.4 | 2544.5 | 653.6 |
| Br12 | 1548.1 | 1674.4 | 2636.0 | 1952.8 |
| Br13 | -336.4 | -283.5 | 2528.1 | 636.1 |
| Br14 | 1528.2 | 1705.4 | 2569.6 | 1934.4 |
| Br15 | 392.0 | 666.4 | 2750.3 | 1269.6 |
| Br16 | -286.0 | -235.6 | 2526.2 | 668.2 |
| Br17 | -292.4 | -263.1 | 2575.7 | 673.4 |
| Br18 | -344.6 | -303.0 | 2536.5 | 629.6 |
| Br19 | 1544.3 | 1558.7 | 2733.1 | 1945.4 |
| Br20 | -250.3 | -229.8 | 2488.4 | 669.4 |
| Br21 | 269.3 | 585.7 | 2746.3 | 1200.4 |
| Br22 | -294.4 | -261.6 | 2543.3 | 662.4 |
| Br23 | -323.5 | -248.2 | 2513.7 | 647.3 |
| Br24 | 1535.1 | 1568.5 | 2701.8 | 1935.1 |
| Br25 | 1610.6 | 1708.4 | 2710.4 | 2009.8 |
| Br26 | -303.0 | -219.8 | 2468.3 | 648.5 |
| Br27 | -250.6 | -235.4 | 2472.6 | 662.2 |
| Br28 | -330.0 | -243.2 | 2433.1 | 620.0 |
| Br29 | -373.2 | -251.4 | 2538.2 | 637.9 |
| Br30 | -356.5 | -237.6 | 2583.2 | 663.0 |
| Br31 | 1527.1 | 1575.7 | 2635.6 | 1912.8 |
| Br32 | -302.4 | -225.7 | 2476.4 | 649.4 |
| Br33 | -299.9 | -280.1 | 2518.6 | 646.2 |
| Br34 | 273.1 | 536.2 | 2772.4 | 1193.9 |
| Br35 | -316.2 | -236.5 | 2419.0 | 622.1 |
| Br36 | -289.5 | -255.9 | 2516.4 | 657.0 |
| Sn1 | 2526.2 | 2550.3 | 2557.6 | 2544.7 |
| Sn2 | 2528.6 | 2548.2 | 2553.9 | 2543.6 |
| Pb1 | 6070.2 | 6138.1 | 6204.1 | 6137.4 |

| Site | Atoms | Isotropic shielding (ppm) | Span (ppm) | Skew |
| --- | --- | --- | --- | --- |
| Ti1 | 1 | -1341.8 ± 10.1 | 28.7 ± 23.4 | -0.38 |
| Ti2 | 1 | -1343.4 ± 7.7 | 35.6 ± 32.7 | +0.37 |
| Ti3 | 1 | -1342.5 ± 6.8 | 16.6 ± 13.9 | -0.09 |
| Ti4 | 1 | -1347.0 ± 8.5 | 30.5 ± 27.8 | +0.74 |
| Ti5 | 1 | -1346.8 ± 10.4 | 30.8 ± 10.9 | +0.09 |
| Ti6 | 1 | -1338.5 ± 12.0 | 27.6 ± 24.3 | -0.02 |
| Br1 | 1 | 1893.4 ± 52.1 | 1109.1 ± 51.2 | +0.90 |
| Br2 | 1 | 1932.4 ± 57.6 | 1080.3 ± 23.3 | +0.93 |
| Br3 | 1 | 644.0 ± 3.8 | 2837.2 ± 5.3 | +0.96 |
| Br4 | 1 | 628.2 ± 22.3 | 2824.0 ± 45.3 | +0.96 |
| Br5 | 1 | 626.5 ± 21.0 | 2787.9 ± 50.0 | +0.97 |
| Br6 | 1 | 647.8 ± 16.4 | 2745.7 ± 95.6 | +0.96 |
| Br7 | 1 | 644.3 ± 14.6 | 2742.1 ± 2.3 | +0.94 |
| Br8 | 1 | 1146.5 ± 73.7 | 2463.7 ± 47.8 | +0.82 |
| Br9 | 1 | 639.6 ± 3.4 | 2747.1 ± 0.5 | +0.99 |
| Br10 | 1 | 612.7 ± 4.4 | 2797.9 ± 0.7 | +0.97 |
| Br11 | 1 | 633.8 ± 19.9 | 2786.4 ± 108.3 | +0.94 |
| Br12 | 1 | 1910.3 ± 42.5 | 1052.2 ± 35.7 | +0.73 |
| Br13 | 1 | 618.2 ± 17.8 | 2851.6 ± 12.9 | +0.96 |
| Br14 | 1 | 1885.9 ± 48.5 | 1082.7 ± 41.4 | +0.87 |
| Br15 | 1 | 1173.9 ± 95.7 | 2416.8 ± 58.6 | +0.79 |
| Br16 | 1 | 643.5 ± 24.8 | 2754.1 ± 58.1 | +0.98 |
| Br17 | 1 | 665.2 ± 8.3 | 2780.5 ± 87.6 | +0.98 |
| Br18 | 1 | 624.1 ± 5.5 | 2823.7 ± 57.4 | +0.97 |
| Br19 | 1 | 1897.8 ± 47.6 | 1176.8 ± 12.1 | +0.87 |
| Br20 | 1 | 666.5 ± 2.9 | 2759.7 ± 21.0 | +0.97 |
| Br21 | 1 | 1118.7 ± 81.7 | 2441.7 ± 35.3 | +0.89 |
| Br22 | 1 | 658.9 ± 3.6 | 2850.3 ± 12.7 | +0.97 |
| Br23 | 1 | 630.3 ± 17.0 | 2841.5 ± 4.3 | +0.96 |
| Br24 | 1 | 1901.1 ± 34.0 | 1174.0 ± 7.3 | +0.85 |
| Br25 | 1 | 1957.6 ± 52.2 | 1095.6 ± 4.2 | +0.75 |
| Br26 | 1 | 630.6 ± 17.8 | 2723.0 ± 48.2 | +0.96 |
| Br27 | 1 | 646.8 ± 15.4 | 2731.2 ± 8.0 | +0.98 |
| Br28 | 1 | 634.3 ± 14.3 | 2780.9 ± 17.8 | +0.96 |
| Br29 | 1 | 630.6 ± 7.3 | 2777.5 ± 133.8 | +0.97 |
| Br30 | 1 | 665.9 ± 2.9 | 2779.9 ± 159.9 | +0.96 |
| Br31 | 1 | 1886.9 ± 25.9 | 1114.5 ± 6.0 | +0.83 |
| Br32 | 1 | 636.8 ± 12.7 | 2784.2 ± 5.4 | +0.95 |
| Br33 | 1 | 637.1 ± 9.1 | 2827.5 ± 9.0 | +0.97 |
| Br34 | 1 | 1124.0 ± 69.9 | 2557.9 ± 58.6 | +0.74 |
| Br35 | 1 | 636.2 ± 14.1 | 2745.8 ± 10.6 | +0.96 |
| Br36 | 1 | 639.8 ± 17.2 | 2783.7 ± 22.2 | +0.98 |
| Sn1 | 1 | 2525.3 ± 19.4 | 8.2 ± 23.2 | -0.51 |
| Sn2 | 1 | 2524.8 ± 18.8 | 28.5 ± 3.2 | -0.49 |
| Pb1 | 1 | 6110.5 ± 27.0 | 62.1 ± 71.8 | -0.20 |

### Ti6Sn2PbBr36, polymorph F1, ordering F1-1

Within 0.02 Å its space group is I222, and its cell of 45 atoms has these vectors in Å, which fix x, y and z: a₁ = (11.0453, 0.0000, 0.0000); a₂ = (-5.5227, 8.3667, 8.4044); a₃ = (5.5227, -8.3667, 8.4044). Each atom's number in VASP's tables for this cell (a supercell has its own), its site and its fractional coordinates are:

```
  1 Ti1   0.66720 0.00077 0.66602
  2 Ti1   0.33280 0.66602 0.00077
  3 Ti2   0.66744 0.66744 0.33256
  4 Ti2   0.33256 0.33256 0.66744
  5 Ti1   0.66755 0.33398 0.99923
  6 Ti1   0.33245 0.99923 0.33398
  7 Br1   0.62388 0.67062 0.17450
  8 Br2   0.87226 0.15845 0.66293
  9 Br3   0.95571 0.00129 0.83122
 10 Br2   0.37674 0.84155 0.33706
 11 Br4   0.29303 0.33077 0.50616
 12 Br5   0.37704 0.50821 0.00356
 13 Br6   0.46863 0.33570 0.16061
 14 Br7   0.22342 0.50247 0.32505
 15 Br8   0.78527 0.66436 0.83464
 16 Br8   0.04445 0.16536 0.33564
 17 Br5   0.12761 0.99644 0.49179
 18 Br6   0.70646 0.83939 0.66430
 19 Br2   0.62326 0.33706 0.84155
 20 Br1   0.87224 0.82550 0.32938
 21 Br7   0.95399 0.67494 0.49753
 22 Br9   0.53171 0.82736 0.00265
 23 Br9   0.29300 0.99735 0.17265
 24 Br4   0.53158 0.49384 0.66923
 25 Br9   0.46829 0.00265 0.82735
 26 Br3   0.21436 0.16877 0.99871
 27 Br7   0.77658 0.32505 0.50247
 28 Br3   0.04429 0.83122 0.00129
 29 Br2   0.12774 0.66294 0.15845
 30 Br4   0.70697 0.50616 0.33077
 31 Br5   0.62296 0.00356 0.50821
 32 Br5   0.87239 0.49179 0.99644
 33 Br8   0.95555 0.33564 0.16536
 34 Br1   0.37612 0.17450 0.67062
 35 Br6   0.29354 0.66430 0.83939
 36 Br6   0.53137 0.16061 0.33570
 37 Br4   0.46842 0.66923 0.49384
 38 Br8   0.21473 0.83464 0.66436
 39 Br3   0.78564 0.99871 0.16878
 40 Br7   0.04601 0.49753 0.67494
 41 Br1   0.12776 0.32938 0.82550
 42 Br9   0.70700 0.17264 0.99735
 43 Sn1   0.00000 0.16727 0.16727
 44 Sn1   0.00000 0.83273 0.83273
 45 Pb1   0.00000 0.50000 0.50000
```

| Site | Atoms in the cell | Neighbours (within 1.2 times either atom's nearest, as they are or scaled by covalent radii, with no atom but hydrogen between; a cation among anions lists only those) |
| --- | --- | --- |
| Ti1 | 4 | 4 Br at 2.32 Å |
| Ti2 | 2 | 4 Br at 2.32 Å |
| Br1 | 4 | 1 Ti at 2.32 Å |
| Br2 | 4 | 1 Ti at 2.32 Å |
| Br3 | 4 | 1 Sn at 2.46 Å |
| Br4 | 4 | 1 Ti at 2.32 Å |
| Br5 | 4 | 1 Ti at 2.32 Å |
| Br6 | 4 | 1 Ti at 2.32 Å |
| Br7 | 4 | 1 Pb at 2.55 Å |
| Br8 | 4 | 1 Sn at 2.46 Å |
| Br9 | 4 | 1 Ti at 2.32 Å |
| Sn1 | 2 | 4 Br at 2.46 Å |
| Pb1 | 1 | 4 Br at 2.55 Å |

The main mesh makes the crystal repeat after at least 22.1 Å, with 16 k-points. On it r²SCAN-L's least direct gap is 1.80 eV. VASP's susceptibility, in 10⁻⁶ cm³ per mole of cells, and its tensors, in ppm, are:

```
Approximate magnetic susceptibility, vGv (10^-6 cm^3/mole)
     1       -611.362723         -0.000000          0.000000
     2         -0.000000       -609.743176          0.000000
     3          0.000000          0.000000       -611.032789

CSA tensor (J. Mason, Solid State Nucl. Magn. Reson. 2, 285 (1993))
  for chemical shielding  (including the isotropic core contribution)
  BDIR labels direction of applied magnetic field (i.e. B0)
  For BDIR==1, B0 along x-axis, etc.
  Induced field listed along cartesian directions for each BDIR
 ------------------------------------------------------------------------------------------
                 EXCLUDING G=0 CONTRIBUTION              INCLUDING G=0 CONTRIBUTION
 ------------------------------------------------------------------------------------------
  ion  BDIR            X           Y           Z                X           Y           Z
          (   iso_shield        span        skew ) (   iso_shield        span        skew )
 ------------------------------------------------------------------------------------------
    1     1   -1349.2641     -0.0397      5.4545       -1341.1697     -0.0397      5.4545
          2       0.4677  -1355.9954      1.5904           0.4677  -1347.9217      1.5904
          3      12.9493      1.7568  -1356.0703          12.9493      1.7568  -1347.9767
          (   -1353.7766     19.9547      0.3128 ) (   -1345.6894     19.9555      0.3147 )
    2     1   -1349.2641     -0.0397     -5.4545       -1341.1697     -0.0397     -5.4545
          2       0.4677  -1355.9954     -1.5904           0.4677  -1347.9217     -1.5904
          3     -12.9493     -1.7568  -1356.0703         -12.9493     -1.7568  -1347.9767
          (   -1353.7766     19.9547      0.3128 ) (   -1345.6894     19.9555      0.3147 )
    3     1   -1350.8437     -0.0000      2.3959       -1342.7492     -0.0000      2.3959
          2      -0.0000  -1357.1904      0.0000          -0.0000  -1349.1168      0.0000
          3      10.7233      0.0000  -1356.0436          10.7233      0.0000  -1347.9500
          (   -1354.6926     14.1122      0.5310 ) (   -1346.6053     14.1125      0.5339 )
    4     1   -1350.8437     -0.0000     -2.3959       -1342.7492     -0.0000     -2.3959
          2      -0.0000  -1357.1904      0.0000          -0.0000  -1349.1168      0.0000
          3     -10.7233      0.0000  -1356.0436         -10.7233      0.0000  -1347.9500
          (   -1354.6926     14.1122      0.5310 ) (   -1346.6053     14.1125      0.5339 )
    5     1   -1349.2641      0.0397      5.4545       -1341.1697      0.0397      5.4545
          2      -0.4677  -1355.9954     -1.5904          -0.4677  -1347.9217     -1.5904
          3      12.9493     -1.7568  -1356.0703          12.9493     -1.7568  -1347.9767
          (   -1353.7766     19.9547      0.3128 ) (   -1345.6894     19.9555      0.3147 )
    6     1   -1349.2641      0.0397     -5.4545       -1341.1697      0.0397     -5.4545
          2      -0.4677  -1355.9954      1.5904          -0.4677  -1347.9217      1.5904
          3     -12.9493      1.7568  -1356.0703         -12.9493      1.7568  -1347.9767
          (   -1353.7766     19.9547      0.3128 ) (   -1345.6894     19.9555      0.3147 )
    7     1     680.7639   -925.3234    964.9673         688.8584   -925.3234    964.9673
          2    -922.6209    655.5387   -928.3627        -922.6209    663.6123   -928.3627
          3     932.1153   -881.4925    534.4236         932.1153   -881.4925    542.5172
          (     623.5754   2830.3536      0.9287 ) (     631.6626   2830.3482      0.9287 )
    8     1     691.9236    938.7125    969.3081         700.0181    938.7125    969.3081
          2     943.6208    659.2790    926.2254         943.6208    667.3526    926.2254
          3     939.5587    888.5779    554.8896         939.5587    888.5779    562.9832
          (     635.3641   2844.1531      0.9457 ) (     643.4513   2844.1474      0.9458 )
    9     1    1949.3128   -355.0178   -336.8152        1957.4073   -355.0178   -336.8152
          2    -352.5016   1935.2603    357.8712        -352.5016   1943.3340    357.8712
          3    -314.8322    352.6039   1922.2555        -314.8322    352.6039   1930.3491
          (    1935.6096   1056.4585      0.9196 ) (    1943.6968   1056.4643      0.9196 )
   10     1     691.9236   -938.7125   -969.3081         700.0181   -938.7125   -969.3081
          2    -943.6208    659.2790    926.2254        -943.6208    667.3526    926.2254
          3    -939.5587    888.5779    554.8896        -939.5587    888.5779    562.9832
          (     635.3641   2844.1531      0.9457 ) (     643.4513   2844.1474      0.9458 )
   11     1     606.3720   -953.4672    927.9701         614.4665   -953.4672    927.9701
          2    -957.2815    609.2016   -968.3044        -957.2815    617.2752   -968.3044
          3     911.9735   -976.2685    699.5697         911.9735   -976.2685    707.6633
          (     638.3811   2895.4384      0.9355 ) (     646.4683   2895.4446      0.9354 )
   12     1     675.7672   -931.5841   -958.3807         683.8617   -931.5841   -958.3807
          2    -937.6676    657.4524    917.1524        -937.6676    665.5260    917.1524
          3    -935.6033    874.6426    555.0104        -935.6033    874.6426    563.1040
          (     629.4100   2817.8590      0.9460 ) (     637.4972   2817.8526      0.9460 )
   13     1     599.1616    950.4673   -931.2518         607.2561    950.4673   -931.2518
          2     953.6964    607.4290   -964.9849         953.6964    615.5026   -964.9849
          3    -916.7324   -964.6541    696.6842        -916.7324   -964.6541    704.7778
          (     634.4249   2883.6303      0.9422 ) (     642.5122   2883.6360      0.9422 )
   14     1    1137.2768    800.9089   -751.1232        1145.3713    800.9089   -751.1232
          2     799.1858   1109.6244   -812.8328         799.1858   1117.6981   -812.8328
          3    -706.5886   -811.1269   1054.8492        -706.5886   -811.1269   1062.9428
          (    1100.5835   2399.0672      0.9058 ) (    1108.6707   2399.0723      0.9058 )
   15     1    1948.4866    356.6131    335.4678        1956.5811    356.6131    335.4678
          2     352.7305   1934.2808    356.5676         352.7305   1942.3545    356.5676
          3     315.7259    350.9617   1915.2763         315.7259    350.9617   1923.3699
          (    1932.6812   1055.1166      0.9223 ) (    1940.7685   1055.1222      0.9223 )
   16     1    1948.4866   -356.6131    335.4678        1956.5811   -356.6131    335.4678
          2    -352.7305   1934.2808   -356.5676        -352.7305   1942.3545   -356.5676
          3     315.7259   -350.9617   1915.2763         315.7259   -350.9617   1923.3699
          (    1932.6812   1055.1166      0.9223 ) (    1940.7685   1055.1222      0.9223 )
   17     1     675.7672    931.5841   -958.3807         683.8617    931.5841   -958.3807
          2     937.6676    657.4524   -917.1524         937.6676    665.5260   -917.1524
          3    -935.6033   -874.6426    555.0104        -935.6033   -874.6426    563.1040
          (     629.4100   2817.8590      0.9460 ) (     637.4972   2817.8526      0.9460 )
   18     1     599.1616   -950.4673   -931.2518         607.2561   -950.4673   -931.2518
          2    -953.6964    607.4290    964.9849        -953.6964    615.5026    964.9849
          3    -916.7324    964.6541    696.6842        -916.7324    964.6541    704.7778
          (     634.4249   2883.6303      0.9422 ) (     642.5122   2883.6360      0.9422 )
   19     1     691.9236   -938.7125    969.3081         700.0181   -938.7125    969.3081
          2    -943.6208    659.2790   -926.2254        -943.6208    667.3526   -926.2254
          3     939.5587   -888.5779    554.8896         939.5587   -888.5779    562.9832
          (     635.3641   2844.1531      0.9457 ) (     643.4513   2844.1474      0.9458 )
   20     1     680.7639    925.3234    964.9673         688.8584    925.3234    964.9673
          2     922.6209    655.5387    928.3627         922.6209    663.6123    928.3627
          3     932.1153    881.4925    534.4236         932.1153    881.4925    542.5172
          (     623.5754   2830.3536      0.9287 ) (     631.6626   2830.3482      0.9287 )
   21     1    1137.2768   -800.9089   -751.1232        1145.3713   -800.9089   -751.1232
          2    -799.1858   1109.6244    812.8328        -799.1858   1117.6981    812.8328
          3    -706.5886    811.1269   1054.8492        -706.5886    811.1269   1062.9428
          (    1100.5835   2399.0672      0.9058 ) (    1108.6707   2399.0723      0.9058 )
   22     1     609.6125    949.0189    928.5557         617.7070    949.0189    928.5557
          2     950.8250    620.4848    966.6886         950.8250    628.5585    966.6886
          3     915.3472    967.7099    704.9926         915.3472    967.7099    713.0862
          (     645.0300   2880.5279      0.9440 ) (     653.1172   2880.5339      0.9440 )
   23     1     609.6125   -949.0189    928.5557         617.7070   -949.0189    928.5557
          2    -950.8250    620.4848   -966.6886        -950.8250    628.5585   -966.6886
          3     915.3472   -967.7099    704.9926         915.3472   -967.7099    713.0862
          (     645.0300   2880.5279      0.9440 ) (     653.1172   2880.5339      0.9440 )
   24     1     606.3720    953.4672    927.9701         614.4665    953.4672    927.9701
          2     957.2815    609.2016    968.3044         957.2815    617.2752    968.3044
          3     911.9735    976.2685    699.5697         911.9735    976.2685    707.6633
          (     638.3811   2895.4384      0.9355 ) (     646.4683   2895.4446      0.9354 )
   25     1     609.6125    949.0189   -928.5557         617.7070    949.0189   -928.5557
          2     950.8250    620.4848   -966.6886         950.8250    628.5585   -966.6886
          3    -915.3472   -967.7099    704.9926        -915.3472   -967.7099    713.0862
          (     645.0300   2880.5279      0.9440 ) (     653.1172   2880.5339      0.9440 )
   26     1    1949.3128    355.0178   -336.8152        1957.4073    355.0178   -336.8152
          2     352.5016   1935.2603   -357.8712         352.5016   1943.3340   -357.8712
          3    -314.8322   -352.6039   1922.2555        -314.8322   -352.6039   1930.3491
          (    1935.6096   1056.4585      0.9196 ) (    1943.6968   1056.4643      0.9196 )
   27     1    1137.2768    800.9089    751.1232        1145.3713    800.9089    751.1232
          2     799.1858   1109.6244    812.8328         799.1858   1117.6981    812.8328
          3     706.5886    811.1269   1054.8492         706.5886    811.1269   1062.9428
          (    1100.5835   2399.0672      0.9058 ) (    1108.6707   2399.0723      0.9058 )
   28     1    1949.3128   -355.0178    336.8152        1957.4073   -355.0178    336.8152
          2    -352.5016   1935.2603   -357.8712        -352.5016   1943.3340   -357.8712
          3     314.8322   -352.6039   1922.2555         314.8322   -352.6039   1930.3491
          (    1935.6096   1056.4585      0.9196 ) (    1943.6968   1056.4643      0.9196 )
   29     1     691.9236    938.7125   -969.3081         700.0181    938.7125   -969.3081
          2     943.6208    659.2790   -926.2254         943.6208    667.3526   -926.2254
          3    -939.5587   -888.5779    554.8896        -939.5587   -888.5779    562.9832
          (     635.3641   2844.1531      0.9457 ) (     643.4513   2844.1474      0.9458 )
   30     1     606.3720   -953.4672   -927.9701         614.4665   -953.4672   -927.9701
          2    -957.2815    609.2016    968.3044        -957.2815    617.2752    968.3044
          3    -911.9735    976.2685    699.5697        -911.9735    976.2685    707.6633
          (     638.3811   2895.4384      0.9355 ) (     646.4683   2895.4446      0.9354 )
   31     1     675.7672   -931.5841    958.3807         683.8617   -931.5841    958.3807
          2    -937.6676    657.4524   -917.1524        -937.6676    665.5260   -917.1524
          3     935.6033   -874.6426    555.0104         935.6033   -874.6426    563.1040
          (     629.4100   2817.8590      0.9460 ) (     637.4972   2817.8526      0.9460 )
   32     1     675.7672    931.5841    958.3807         683.8617    931.5841    958.3807
          2     937.6676    657.4524    917.1524         937.6676    665.5260    917.1524
          3     935.6033    874.6426    555.0104         935.6033    874.6426    563.1040
          (     629.4100   2817.8590      0.9460 ) (     637.4972   2817.8526      0.9460 )
   33     1    1948.4866   -356.6131   -335.4678        1956.5811   -356.6131   -335.4678
          2    -352.7305   1934.2808    356.5676        -352.7305   1942.3545    356.5676
          3    -315.7259    350.9617   1915.2763        -315.7259    350.9617   1923.3699
          (    1932.6812   1055.1166      0.9223 ) (    1940.7685   1055.1222      0.9223 )
   34     1     680.7639   -925.3234   -964.9673         688.8584   -925.3234   -964.9673
          2    -922.6209    655.5387    928.3627        -922.6209    663.6123    928.3627
          3    -932.1153    881.4925    534.4236        -932.1153    881.4925    542.5172
          (     623.5754   2830.3536      0.9287 ) (     631.6626   2830.3482      0.9287 )
   35     1     599.1616   -950.4673    931.2518         607.2561   -950.4673    931.2518
          2    -953.6964    607.4290   -964.9849        -953.6964    615.5026   -964.9849
          3     916.7324   -964.6541    696.6842         916.7324   -964.6541    704.7778
          (     634.4249   2883.6303      0.9422 ) (     642.5122   2883.6360      0.9422 )
   36     1     599.1616    950.4673    931.2518         607.2561    950.4673    931.2518
          2     953.6964    607.4290    964.9849         953.6964    615.5026    964.9849
          3     916.7324    964.6541    696.6842         916.7324    964.6541    704.7778
          (     634.4249   2883.6303      0.9422 ) (     642.5122   2883.6360      0.9422 )
   37     1     606.3720    953.4672   -927.9701         614.4665    953.4672   -927.9701
          2     957.2815    609.2016   -968.3044         957.2815    617.2752   -968.3044
          3    -911.9735   -976.2685    699.5697        -911.9735   -976.2685    707.6633
          (     638.3811   2895.4384      0.9355 ) (     646.4683   2895.4446      0.9354 )
   38     1    1948.4866    356.6131   -335.4678        1956.5811    356.6131   -335.4678
          2     352.7305   1934.2808   -356.5676         352.7305   1942.3545   -356.5676
          3    -315.7259   -350.9617   1915.2763        -315.7259   -350.9617   1923.3699
          (    1932.6812   1055.1166      0.9223 ) (    1940.7685   1055.1222      0.9223 )
   39     1    1949.3128    355.0178    336.8152        1957.4073    355.0178    336.8152
          2     352.5016   1935.2603    357.8712         352.5016   1943.3340    357.8712
          3     314.8322    352.6039   1922.2555         314.8322    352.6039   1930.3491
          (    1935.6096   1056.4585      0.9196 ) (    1943.6968   1056.4643      0.9196 )
   40     1    1137.2768   -800.9089    751.1232        1145.3713   -800.9089    751.1232
          2    -799.1858   1109.6244   -812.8328        -799.1858   1117.6981   -812.8328
          3     706.5886   -811.1269   1054.8492         706.5886   -811.1269   1062.9428
          (    1100.5835   2399.0672      0.9058 ) (    1108.6707   2399.0723      0.9058 )
   41     1     680.7639    925.3234   -964.9673         688.8584    925.3234   -964.9673
          2     922.6209    655.5387   -928.3627         922.6209    663.6123   -928.3627
          3    -932.1153   -881.4925    534.4236        -932.1153   -881.4925    542.5172
          (     623.5754   2830.3536      0.9287 ) (     631.6626   2830.3482      0.9287 )
   42     1     609.6125   -949.0189   -928.5557         617.7070   -949.0189   -928.5557
          2    -950.8250    620.4848    966.6886        -950.8250    628.5585    966.6886
          3    -915.3472    967.7099    704.9926        -915.3472    967.7099    713.0862
          (     645.0300   2880.5279      0.9440 ) (     653.1172   2880.5339      0.9440 )
   43     1    2519.1433     -1.2844      0.0000        2527.2378     -1.2844      0.0000
          2      -1.5081   2519.0317      0.0000          -1.5081   2527.1054      0.0000
          3       0.0000      0.0000   2516.8709           0.0000      0.0000   2524.9645
          (    2518.3486      3.6140      0.5466 ) (    2526.4359      3.6049      0.5510 )
   44     1    2519.1433      1.2844      0.0000        2527.2378      1.2844      0.0000
          2       1.5081   2519.0317      0.0000           1.5081   2527.1054      0.0000
          3       0.0000      0.0000   2516.8709           0.0000      0.0000   2524.9645
          (    2518.3486      3.6140      0.5466 ) (    2526.4359      3.6049      0.5510 )
   45     1    6107.2422     -0.0000      0.0000        6115.3366     -0.0000      0.0000
          2      -0.0000   6106.8971      0.0000          -0.0000   6114.9707      0.0000
          3       0.0000      0.0000   6096.7225           0.0000      0.0000   6104.8161
          (    6103.6206     10.5197     -0.9344 ) (    6111.7078     10.5205     -0.9304 )
```

The susceptibility's mean is -610.7. For a cell of 1553.4 Å³ that is -0.653×10⁻⁶ by volume, so the sample's own field adds −(8π/3) × (-0.653) = 5.47 ppm. Atom 1's tensor without that term has the diagonal -1349.26, -1356.00, -1356.07, whose mean is -1353.78. With the term, and averaged over like atoms, Ti1 has -1348.31 ppm. Like atoms differ by at most 0.00 ppm before they are averaged.

| Site | σ₁₁ | σ₂₂ | σ₃₃ | Isotropic |
| --- | --- | --- | --- | --- |
| Ti1 | -1357.2 | -1350.4 | -1337.3 | -1348.3 |
| Ti2 | -1355.0 | -1351.7 | -1340.9 | -1349.2 |
| Br1 | -348.0 | -247.1 | 2482.3 | 629.0 |
| Br2 | -332.9 | -255.8 | 2511.2 | 640.8 |
| Br3 | 1574.8 | 1617.2 | 2631.2 | 1941.1 |
| Br4 | -352.4 | -259.0 | 2543.0 | 643.9 |
| Br5 | -329.8 | -253.6 | 2488.1 | 634.9 |
| Br6 | -349.1 | -265.8 | 2534.5 | 639.9 |
| Br7 | 268.7 | 381.7 | 2667.8 | 1106.1 |
| Br8 | 1572.8 | 1613.8 | 2627.9 | 1938.2 |
| Br9 | -336.6 | -255.9 | 2544.0 | 650.5 |
| Sn1 | 2522.3 | 2523.2 | 2526.0 | 2523.8 |
| Pb1 | 6102.2 | 6112.4 | 6112.7 | 6109.1 |

The coarser mesh makes the crystal repeat after at least 16.7 Å, with 4 k-points. On it r²SCAN-L's least direct gap is 1.81 eV. VASP's susceptibility, in 10⁻⁶ cm³ per mole of cells, and its tensors, in ppm, are:

```
Approximate magnetic susceptibility, vGv (10^-6 cm^3/mole)
     1       -617.591483          0.000000          0.000000
     2          0.000000       -610.036878          0.000000
     3          0.000000          0.000000       -610.697128

CSA tensor (J. Mason, Solid State Nucl. Magn. Reson. 2, 285 (1993))
  for chemical shielding  (including the isotropic core contribution)
  BDIR labels direction of applied magnetic field (i.e. B0)
  For BDIR==1, B0 along x-axis, etc.
  Induced field listed along cartesian directions for each BDIR
 ------------------------------------------------------------------------------------------
                 EXCLUDING G=0 CONTRIBUTION              INCLUDING G=0 CONTRIBUTION
 ------------------------------------------------------------------------------------------
  ion  BDIR            X           Y           Z                X           Y           Z
          (   iso_shield        span        skew ) (   iso_shield        span        skew )
 ------------------------------------------------------------------------------------------
    1     1   -1351.7150     -0.2136      6.6531       -1343.5540     -0.2136      6.6531
          2       0.5807  -1356.5726      1.7010           0.5807  -1348.4915      1.7010
          3      13.2503      1.7587  -1356.2379          13.2503      1.7587  -1348.1467
          (   -1354.8418     20.7252      0.2387 ) (   -1346.7307     20.7415      0.2425 )
    2     1   -1351.7150     -0.2136     -6.6531       -1343.5540     -0.2136     -6.6531
          2       0.5807  -1356.5726     -1.7010           0.5807  -1348.4915     -1.7010
          3     -13.2503     -1.7587  -1356.2379         -13.2503     -1.7587  -1348.1467
          (   -1354.8418     20.7252      0.2387 ) (   -1346.7307     20.7415      0.2425 )
    3     1   -1353.1083      0.0000      3.2504       -1344.9473      0.0000      3.2504
          2       0.0000  -1358.2379      0.0000           0.0000  -1350.1568      0.0000
          3      11.2129      0.0000  -1356.6864          11.2129      0.0000  -1348.5952
          (   -1356.0109     14.8993      0.4484 ) (   -1347.8998     14.9162      0.4539 )
    4     1   -1353.1083      0.0000     -3.2504       -1344.9473      0.0000     -3.2504
          2       0.0000  -1358.2379      0.0000           0.0000  -1350.1568      0.0000
          3     -11.2129      0.0000  -1356.6864         -11.2129      0.0000  -1348.5952
          (   -1356.0109     14.8993      0.4484 ) (   -1347.8998     14.9162      0.4539 )
    5     1   -1351.7150      0.2136      6.6531       -1343.5540      0.2136      6.6531
          2      -0.5807  -1356.5726     -1.7010          -0.5807  -1348.4915     -1.7010
          3      13.2503     -1.7587  -1356.2379          13.2503     -1.7587  -1348.1467
          (   -1354.8418     20.7252      0.2387 ) (   -1346.7307     20.7415      0.2425 )
    6     1   -1351.7150      0.2136     -6.6531       -1343.5540      0.2136     -6.6531
          2      -0.5807  -1356.5726      1.7010          -0.5807  -1348.4915      1.7010
          3     -13.2503      1.7587  -1356.2379         -13.2503      1.7587  -1348.1467
          (   -1354.8418     20.7252      0.2387 ) (   -1346.7307     20.7415      0.2425 )
    7     1     681.1589   -927.2892    966.4020         689.3199   -927.2892    966.4020
          2    -922.6579    652.9648   -928.7564        -922.6579    661.0459   -928.7564
          3     930.3355   -881.7711    536.8726         930.3355   -881.7711    544.9638
          (     623.6654   2829.3515      0.9316 ) (     631.7765   2829.3547      0.9316 )
    8     1     689.8606    938.5156    969.6852         698.0216    938.5156    969.6852
          2     944.2656    656.0426    927.4017         944.2656    664.1237    927.4017
          3     937.8274    888.7908    554.8846         937.8274    888.7908    562.9758
          (     633.5959   2842.8543      0.9478 ) (     641.7070   2842.8547      0.9478 )
    9     1    1957.5177   -356.5331   -338.7022        1965.6787   -356.5331   -338.7022
          2    -350.9086   1935.9599    355.6955        -350.9086   1944.0410    355.6955
          3    -319.0313    355.4356   1936.1401        -319.0313    355.4356   1944.2313
          (    1943.2059   1060.3555      0.9169 ) (    1951.3170   1060.3762      0.9168 )
   10     1     689.8606   -938.5156   -969.6852         698.0216   -938.5156   -969.6852
          2    -944.2656    656.0426    927.4017        -944.2656    664.1237    927.4017
          3    -937.8274    888.7908    554.8846        -937.8274    888.7908    562.9758
          (     633.5959   2842.8543      0.9478 ) (     641.7070   2842.8547      0.9478 )
   11     1     598.6636   -955.5905    930.9742         606.8246   -955.5905    930.9742
          2    -958.5064    608.8331   -970.2930        -958.5064    616.9142   -970.2930
          3     910.4363   -975.9993    697.3119         910.4363   -975.9993    705.4031
          (     634.9362   2898.4969      0.9359 ) (     643.0473   2898.5010      0.9359 )
   12     1     678.6473   -933.8971   -961.0448         686.8083   -933.8971   -961.0448
          2    -937.2809    655.2402    917.1899        -937.2809    663.3213    917.1899
          3    -934.4016    874.3777    556.0090        -934.4016    874.3777    564.1002
          (     629.9655   2818.3910      0.9476 ) (     638.0766   2818.3862      0.9476 )
   13     1     596.8469    950.5822   -932.1982         605.0079    950.5822   -932.1982
          2     954.4492    608.2470   -967.3841         954.4492    616.3281   -967.3841
          3    -914.7834   -964.4098    693.8261        -914.7834   -964.4098    701.9173
          (     632.9733   2884.1330      0.9429 ) (     641.0844   2884.1350      0.9429 )
   14     1    1144.9502    800.7300   -751.6843        1153.1112    800.7300   -751.6843
          2     798.2009   1114.8661   -806.9948         798.2009   1122.9472   -806.9948
          3    -708.5350   -810.6539   1065.8218        -708.5350   -810.6539   1073.9130
          (    1108.5460   2394.4094      0.9089 ) (    1116.6571   2394.4323      0.9089 )
   15     1    1957.7583    356.0424    338.6835        1965.9193    356.0424    338.6835
          2     352.1999   1935.3545    355.0866         352.1999   1943.4356    355.0866
          3     321.1197    351.0222   1927.8918         321.1197    351.0222   1935.9830
          (    1940.3349   1057.3410      0.9245 ) (    1948.4460   1057.3630      0.9245 )
   16     1    1957.7583   -356.0424    338.6835        1965.9193   -356.0424    338.6835
          2    -352.1999   1935.3545   -355.0866        -352.1999   1943.4356   -355.0866
          3     321.1197   -351.0222   1927.8918         321.1197   -351.0222   1935.9830
          (    1940.3349   1057.3410      0.9245 ) (    1948.4460   1057.3630      0.9245 )
   17     1     678.6473    933.8971   -961.0448         686.8083    933.8971   -961.0448
          2     937.2809    655.2402   -917.1899         937.2809    663.3213   -917.1899
          3    -934.4016   -874.3777    556.0090        -934.4016   -874.3777    564.1002
          (     629.9655   2818.3910      0.9476 ) (     638.0766   2818.3862      0.9476 )
   18     1     596.8469   -950.5822   -932.1982         605.0079   -950.5822   -932.1982
          2    -954.4492    608.2470    967.3841        -954.4492    616.3281    967.3841
          3    -914.7834    964.4098    693.8261        -914.7834    964.4098    701.9173
          (     632.9733   2884.1330      0.9429 ) (     641.0844   2884.1350      0.9429 )
   19     1     689.8606   -938.5156    969.6852         698.0216   -938.5156    969.6852
          2    -944.2656    656.0426   -927.4017        -944.2656    664.1237   -927.4017
          3     937.8274   -888.7908    554.8846         937.8274   -888.7908    562.9758
          (     633.5959   2842.8543      0.9478 ) (     641.7070   2842.8547      0.9478 )
   20     1     681.1589    927.2892    966.4020         689.3199    927.2892    966.4020
          2     922.6579    652.9648    928.7564         922.6579    661.0459    928.7564
          3     930.3355    881.7711    536.8726         930.3355    881.7711    544.9638
          (     623.6654   2829.3515      0.9316 ) (     631.7765   2829.3547      0.9316 )
   21     1    1144.9502   -800.7300   -751.6843        1153.1112   -800.7300   -751.6843
          2    -798.2009   1114.8661    806.9948        -798.2009   1122.9472    806.9948
          3    -708.5350    810.6539   1065.8218        -708.5350    810.6539   1073.9130
          (    1108.5460   2394.4094      0.9089 ) (    1116.6571   2394.4323      0.9089 )
   22     1     605.8501    949.9905    930.2053         614.0111    949.9905    930.2053
          2     950.4409    620.0873    968.9784         950.4409    628.1684    968.9784
          3     913.7407    967.8009    700.7923         913.7407    967.8009    708.8835
          (     642.2433   2881.1330      0.9453 ) (     650.3543   2881.1368      0.9453 )
   23     1     605.8501   -949.9905    930.2053         614.0111   -949.9905    930.2053
          2    -950.4409    620.0873   -968.9784        -950.4409    628.1684   -968.9784
          3     913.7407   -967.8009    700.7923         913.7407   -967.8009    708.8835
          (     642.2433   2881.1330      0.9453 ) (     650.3543   2881.1368      0.9453 )
   24     1     598.6636    955.5905    930.9742         606.8246    955.5905    930.9742
          2     958.5064    608.8331    970.2930         958.5064    616.9142    970.2930
          3     910.4363    975.9993    697.3119         910.4363    975.9993    705.4031
          (     634.9362   2898.4969      0.9359 ) (     643.0473   2898.5010      0.9359 )
   25     1     605.8501    949.9905   -930.2053         614.0111    949.9905   -930.2053
          2     950.4409    620.0873   -968.9784         950.4409    628.1684   -968.9784
          3    -913.7407   -967.8009    700.7923        -913.7407   -967.8009    708.8835
          (     642.2433   2881.1330      0.9453 ) (     650.3543   2881.1368      0.9453 )
   26     1    1957.5177    356.5331   -338.7022        1965.6787    356.5331   -338.7022
          2     350.9086   1935.9599   -355.6955         350.9086   1944.0410   -355.6955
          3    -319.0313   -355.4356   1936.1401        -319.0313   -355.4356   1944.2313
          (    1943.2059   1060.3555      0.9169 ) (    1951.3170   1060.3762      0.9168 )
   27     1    1144.9502    800.7300    751.6843        1153.1112    800.7300    751.6843
          2     798.2009   1114.8661    806.9948         798.2009   1122.9472    806.9948
          3     708.5350    810.6539   1065.8218         708.5350    810.6539   1073.9130
          (    1108.5460   2394.4094      0.9089 ) (    1116.6571   2394.4323      0.9089 )
   28     1    1957.5177   -356.5331    338.7022        1965.6787   -356.5331    338.7022
          2    -350.9086   1935.9599   -355.6955        -350.9086   1944.0410   -355.6955
          3     319.0313   -355.4356   1936.1401         319.0313   -355.4356   1944.2313
          (    1943.2059   1060.3555      0.9169 ) (    1951.3170   1060.3762      0.9168 )
   29     1     689.8606    938.5156   -969.6852         698.0216    938.5156   -969.6852
          2     944.2656    656.0426   -927.4017         944.2656    664.1237   -927.4017
          3    -937.8274   -888.7908    554.8846        -937.8274   -888.7908    562.9758
          (     633.5959   2842.8543      0.9478 ) (     641.7070   2842.8547      0.9478 )
   30     1     598.6636   -955.5905   -930.9742         606.8246   -955.5905   -930.9742
          2    -958.5064    608.8331    970.2930        -958.5064    616.9142    970.2930
          3    -910.4363    975.9993    697.3119        -910.4363    975.9993    705.4031
          (     634.9362   2898.4969      0.9359 ) (     643.0473   2898.5010      0.9359 )
   31     1     678.6473   -933.8971    961.0448         686.8083   -933.8971    961.0448
          2    -937.2809    655.2402   -917.1899        -937.2809    663.3213   -917.1899
          3     934.4016   -874.3777    556.0090         934.4016   -874.3777    564.1002
          (     629.9655   2818.3910      0.9476 ) (     638.0766   2818.3862      0.9476 )
   32     1     678.6473    933.8971    961.0448         686.8083    933.8971    961.0448
          2     937.2809    655.2402    917.1899         937.2809    663.3213    917.1899
          3     934.4016    874.3777    556.0090         934.4016    874.3777    564.1002
          (     629.9655   2818.3910      0.9476 ) (     638.0766   2818.3862      0.9476 )
   33     1    1957.7583   -356.0424   -338.6835        1965.9193   -356.0424   -338.6835
          2    -352.1999   1935.3545    355.0866        -352.1999   1943.4356    355.0866
          3    -321.1197    351.0222   1927.8918        -321.1197    351.0222   1935.9830
          (    1940.3349   1057.3410      0.9245 ) (    1948.4460   1057.3630      0.9245 )
   34     1     681.1589   -927.2892   -966.4020         689.3199   -927.2892   -966.4020
          2    -922.6579    652.9648    928.7564        -922.6579    661.0459    928.7564
          3    -930.3355    881.7711    536.8726        -930.3355    881.7711    544.9638
          (     623.6654   2829.3515      0.9316 ) (     631.7765   2829.3547      0.9316 )
   35     1     596.8469   -950.5822    932.1982         605.0079   -950.5822    932.1982
          2    -954.4492    608.2470   -967.3841        -954.4492    616.3281   -967.3841
          3     914.7834   -964.4098    693.8261         914.7834   -964.4098    701.9173
          (     632.9733   2884.1330      0.9429 ) (     641.0844   2884.1350      0.9429 )
   36     1     596.8469    950.5822    932.1982         605.0079    950.5822    932.1982
          2     954.4492    608.2470    967.3841         954.4492    616.3281    967.3841
          3     914.7834    964.4098    693.8261         914.7834    964.4098    701.9173
          (     632.9733   2884.1330      0.9429 ) (     641.0844   2884.1350      0.9429 )
   37     1     598.6636    955.5905   -930.9742         606.8246    955.5905   -930.9742
          2     958.5064    608.8331   -970.2930         958.5064    616.9142   -970.2930
          3    -910.4363   -975.9993    697.3119        -910.4363   -975.9993    705.4031
          (     634.9362   2898.4969      0.9359 ) (     643.0473   2898.5010      0.9359 )
   38     1    1957.7583    356.0424   -338.6835        1965.9193    356.0424   -338.6835
          2     352.1999   1935.3545   -355.0866         352.1999   1943.4356   -355.0866
          3    -321.1197   -351.0222   1927.8918        -321.1197   -351.0222   1935.9830
          (    1940.3349   1057.3410      0.9245 ) (    1948.4460   1057.3630      0.9245 )
   39     1    1957.5177    356.5331    338.7022        1965.6787    356.5331    338.7022
          2     350.9086   1935.9599    355.6955         350.9086   1944.0410    355.6955
          3     319.0313    355.4356   1936.1401         319.0313    355.4356   1944.2313
          (    1943.2059   1060.3555      0.9169 ) (    1951.3170   1060.3762      0.9168 )
   40     1    1144.9502   -800.7300    751.6843        1153.1112   -800.7300    751.6843
          2    -798.2009   1114.8661   -806.9948        -798.2009   1122.9472   -806.9948
          3     708.5350   -810.6539   1065.8218         708.5350   -810.6539   1073.9130
          (    1108.5460   2394.4094      0.9089 ) (    1116.6571   2394.4323      0.9089 )
   41     1     681.1589    927.2892   -966.4020         689.3199    927.2892   -966.4020
          2     922.6579    652.9648   -928.7564         922.6579    661.0459   -928.7564
          3    -930.3355   -881.7711    536.8726        -930.3355   -881.7711    544.9638
          (     623.6654   2829.3515      0.9316 ) (     631.7765   2829.3547      0.9316 )
   42     1     605.8501   -949.9905   -930.2053         614.0111   -949.9905   -930.2053
          2    -950.4409    620.0873    968.9784        -950.4409    628.1684    968.9784
          3    -913.7407    967.8009    700.7923        -913.7407    967.8009    708.8835
          (     642.2433   2881.1330      0.9453 ) (     650.3543   2881.1368      0.9453 )
   43     1    2520.3407     -1.0176      0.0000        2528.5017     -1.0176      0.0000
          2      -1.4587   2517.1463      0.0000          -1.4587   2525.2274      0.0000
          3       0.0000      0.0000   2515.7903           0.0000      0.0000   2523.8815
          (    2517.7591      4.9741      0.6251 ) (    2525.8702      5.0357      0.6305 )
   44     1    2520.3407      1.0176      0.0000        2528.5017      1.0176      0.0000
          2       1.4587   2517.1463      0.0000           1.4587   2525.2274      0.0000
          3       0.0000      0.0000   2515.7903           0.0000      0.0000   2523.8815
          (    2517.7591      4.9741      0.6251 ) (    2525.8702      5.0357      0.6305 )
   45     1    6111.1615      0.0000      0.0000        6119.3225      0.0000      0.0000
          2       0.0000   6103.6796      0.0000           0.0000   6111.7607      0.0000
          3       0.0000      0.0000   6093.8042           0.0000      0.0000   6101.8954
          (    6102.8818     17.3574     -0.1379 ) (    6110.9928     17.4272     -0.1322 )
```

The susceptibility's mean is -612.8. For a cell of 1553.4 Å³ that is -0.655×10⁻⁶ by volume, so the sample's own field adds −(8π/3) × (-0.655) = 5.49 ppm. Atom 1's tensor without that term has the diagonal -1351.71, -1356.57, -1356.24, whose mean is -1354.84. With the term, and averaged over like atoms, Ti1 has -1349.35 ppm. Like atoms differ by at most 0.00 ppm before they are averaged.

| Site | σ₁₁ | σ₂₂ | σ₃₃ | Isotropic |
| --- | --- | --- | --- | --- |
| Ti1 | -1358.9 | -1351.0 | -1338.1 | -1349.4 |
| Ti2 | -1356.9 | -1352.8 | -1341.9 | -1350.5 |
| Br1 | -346.2 | -249.5 | 2483.2 | 629.2 |
| Br2 | -333.3 | -259.1 | 2509.6 | 639.1 |
| Br3 | 1580.5 | 1624.6 | 2640.9 | 1948.7 |
| Br4 | -356.7 | -263.8 | 2541.8 | 640.4 |
| Br5 | -328.6 | -254.8 | 2489.7 | 635.5 |
| Br6 | -350.3 | -268.1 | 2533.8 | 638.5 |
| Br7 | 279.5 | 388.6 | 2674.0 | 1114.0 |
| Br8 | 1580.1 | 1620.0 | 2637.4 | 1945.8 |
| Br9 | -338.9 | -260.1 | 2542.2 | 647.7 |
| Sn1 | 2521.3 | 2522.2 | 2526.3 | 2523.2 |
| Pb1 | 6099.3 | 6109.1 | 6116.7 | 6108.4 |

| Site | Atoms | Isotropic shielding (ppm) | Span (ppm) | Skew |
| --- | --- | --- | --- | --- |
| Ti1 | 4 | -1348.3 ± 1.0 | 20.0 ± 0.8 | +0.31 |
| Ti2 | 2 | -1349.2 ± 1.3 | 14.1 ± 0.8 | +0.53 |
| Br1 | 4 | 629.0 ± 0.1 | 2830.4 ± 1.0 | +0.93 |
| Br2 | 4 | 640.8 ± 1.7 | 2844.1 ± 1.3 | +0.95 |
| Br3 | 4 | 1941.1 ± 7.6 | 1056.5 ± 3.9 | +0.92 |
| Br4 | 4 | 643.9 ± 3.4 | 2895.4 ± 3.1 | +0.94 |
| Br5 | 4 | 634.9 ± 0.6 | 2817.9 ± 0.5 | +0.95 |
| Br6 | 4 | 639.9 ± 1.4 | 2883.6 ± 0.5 | +0.94 |
| Br7 | 4 | 1106.1 ± 8.0 | 2399.1 ± 4.6 | +0.91 |
| Br8 | 4 | 1938.2 ± 7.7 | 1055.1 ± 2.2 | +0.92 |
| Br9 | 4 | 650.5 ± 2.8 | 2880.5 ± 0.6 | +0.94 |
| Sn1 | 2 | 2523.8 ± 0.6 | 3.6 ± 1.4 | +0.55 |
| Pb1 | 1 | 6109.1 ± 0.7 | 10.5 ± 6.9 | -0.93 |

### TiBr4, a competing phase

Within 0.02 Å its space group is C2/c, and its cell of 10 atoms has these vectors in Å, which fix x, y and z: a₁ = (-0.0575, 0.0000, 6.3127); a₂ = (6.1409, -3.7710, 0.0000); a₃ = (6.1409, 3.7710, 0.0000). Each atom's number in VASP's tables for this cell (a supercell has its own), its site and its fractional coordinates are:

```
  1 Ti1   0.75000 0.66178 0.33822
  2 Ti1   0.25000 0.33822 0.66178
  3 Br1   0.92745 0.50424 0.72605
  4 Br1   0.57255 0.27395 0.49576
  5 Br1   0.07255 0.49576 0.27395
  6 Br1   0.42745 0.72605 0.50424
  7 Br2   0.60131 0.73872 0.01302
  8 Br2   0.89869 0.98698 0.26128
  9 Br2   0.39869 0.26128 0.98698
 10 Br2   0.10131 0.01302 0.73872
```

| Site | Atoms in the cell | Neighbours (within 1.2 times either atom's nearest, as they are or scaled by covalent radii, with no atom but hydrogen between; a cation among anions lists only those) |
| --- | --- | --- |
| Ti1 | 2 | 6 Br at 2.34–2.73 Å |
| Br1 | 4 | 2 Ti at 2.52–2.73 Å |
| Br2 | 4 | 1 Ti at 2.34 Å |

The main mesh makes the crystal repeat after at least 36.8 Å, with 180 k-points. On it r²SCAN-L's least direct gap is 1.94 eV. VASP's susceptibility, in 10⁻⁶ cm³ per mole of cells, and its tensors, in ppm, are:

```
Approximate magnetic susceptibility, vGv (10^-6 cm^3/mole)
     1       -103.191792          0.000000         -6.660802
     2          0.000000        -91.391845          0.000000
     3         -6.672901          0.000000        -98.218161

CSA tensor (J. Mason, Solid State Nucl. Magn. Reson. 2, 285 (1993))
  for chemical shielding  (including the isotropic core contribution)
  BDIR labels direction of applied magnetic field (i.e. B0)
  For BDIR==1, B0 along x-axis, etc.
  Induced field listed along cartesian directions for each BDIR
 ------------------------------------------------------------------------------------------
                 EXCLUDING G=0 CONTRIBUTION              INCLUDING G=0 CONTRIBUTION
 ------------------------------------------------------------------------------------------
  ion  BDIR            X           Y           Z                X           Y           Z
          (   iso_shield        span        skew ) (   iso_shield        span        skew )
 ------------------------------------------------------------------------------------------
    1     1   -1123.6158      0.0000    169.6606       -1115.8688      0.0000    169.9609
          2      -0.0000  -1266.9944      0.0000          -0.0000  -1259.7652      0.0000
          3     157.5383      0.0000  -1297.3730         157.8418      0.0000  -1289.8469
          (   -1229.3277    370.4736      0.3050 ) (   -1221.8270    371.1105      0.3067 )
    2     1   -1123.6158      0.0000    169.6606       -1115.8688      0.0000    169.9609
          2      -0.0000  -1266.9944      0.0000          -0.0000  -1259.7652      0.0000
          3     157.5383      0.0000  -1297.3730         157.8418      0.0000  -1289.8469
          (   -1229.3277    370.4736      0.3050 ) (   -1221.8270    371.1105      0.3067 )
    3     1    1272.3048   -577.5647   -220.2835        1280.0518   -577.5647   -219.9833
          2    -452.0862   1207.8726   -265.0941        -452.0862   1215.1018   -265.0941
          3    -198.1128   -196.0313   1672.4864        -197.8093   -196.0313   1680.0125
          (    1384.2213   1136.5815     -0.9752 ) (    1391.7220   1136.5178     -0.9749 )
    4     1    1272.3048    577.5647   -220.2835        1280.0518    577.5647   -219.9833
          2     452.0862   1207.8726    265.0941         452.0862   1215.1018    265.0941
          3    -198.1128    196.0313   1672.4864        -197.8093    196.0313   1680.0125
          (    1384.2213   1136.5815     -0.9752 ) (    1391.7220   1136.5178     -0.9749 )
    5     1    1272.3048   -577.5647   -220.2835        1280.0518   -577.5647   -219.9833
          2    -452.0862   1207.8726   -265.0941        -452.0862   1215.1018   -265.0941
          3    -198.1128   -196.0313   1672.4864        -197.8093   -196.0313   1680.0125
          (    1384.2213   1136.5815     -0.9752 ) (    1391.7220   1136.5178     -0.9749 )
    6     1    1272.3048    577.5647   -220.2835        1280.0518    577.5647   -219.9833
          2     452.0862   1207.8726    265.0941         452.0862   1215.1018    265.0941
          3    -198.1128    196.0313   1672.4864        -197.8093    196.0313   1680.0125
          (    1384.2213   1136.5815     -0.9752 ) (    1391.7220   1136.5178     -0.9749 )
    7     1     422.8104   1341.6545    566.3098         430.5574   1341.6545    566.6100
          2    1357.6100     46.0679    846.4778        1357.6100     53.2971    846.4778
          3     626.1899    941.3764   -109.7532         626.4934    941.3764   -102.2271
          (     119.7084   3326.5521      0.5556 ) (     127.2091   3326.7190      0.5557 )
    8     1     422.8104  -1341.6545    566.3098         430.5574  -1341.6545    566.6100
          2   -1357.6100     46.0679   -846.4778       -1357.6100     53.2971   -846.4778
          3     626.1899   -941.3764   -109.7532         626.4934   -941.3764   -102.2271
          (     119.7084   3326.5521      0.5556 ) (     127.2091   3326.7190      0.5557 )
    9     1     422.8104   1341.6545    566.3098         430.5574   1341.6545    566.6100
          2    1357.6100     46.0679    846.4778        1357.6100     53.2971    846.4778
          3     626.1899    941.3764   -109.7532         626.4934    941.3764   -102.2271
          (     119.7084   3326.5521      0.5556 ) (     127.2091   3326.7190      0.5557 )
   10     1     422.8104  -1341.6545    566.3098         430.5574  -1341.6545    566.6100
          2   -1357.6100     46.0679   -846.4778       -1357.6100     53.2971   -846.4778
          3     626.1899   -941.3764   -109.7532         626.4934   -941.3764   -102.2271
          (     119.7084   3326.5521      0.5556 ) (     127.2091   3326.7190      0.5557 )
```

The susceptibility's mean is -97.6. For a cell of 292.4 Å³ that is -0.554×10⁻⁶ by volume, so the sample's own field adds −(8π/3) × (-0.554) = 4.64 ppm. Atom 1's tensor without that term has the diagonal -1123.62, -1266.99, -1297.37, whose mean is -1229.33. With the term, and averaged over like atoms, Ti1 has -1224.68 ppm. Like atoms differ by at most 0.00 ppm before they are averaged.

| Site | σ₁₁ | σ₂₂ | σ₃₃ | Isotropic |
| --- | --- | --- | --- | --- |
| Ti1 | -1391.3 | -1262.6 | -1020.1 | -1224.7 |
| Br1 | 635.9 | 1758.2 | 1772.5 | 1388.9 |
| Br2 | -1230.9 | -491.9 | 2095.8 | 124.4 |

The coarser mesh makes the crystal repeat after at least 24.6 Å, with 64 k-points. On it r²SCAN-L's least direct gap is 1.95 eV. VASP's susceptibility, in 10⁻⁶ cm³ per mole of cells, and its tensors, in ppm, are:

```
Approximate magnetic susceptibility, vGv (10^-6 cm^3/mole)
     1       -105.295748          0.000000         -7.528234
     2          0.000000        -92.210261          0.000000
     3         -7.319136          0.000000        -99.573387

CSA tensor (J. Mason, Solid State Nucl. Magn. Reson. 2, 285 (1993))
  for chemical shielding  (including the isotropic core contribution)
  BDIR labels direction of applied magnetic field (i.e. B0)
  For BDIR==1, B0 along x-axis, etc.
  Induced field listed along cartesian directions for each BDIR
 ------------------------------------------------------------------------------------------
                 EXCLUDING G=0 CONTRIBUTION              INCLUDING G=0 CONTRIBUTION
 ------------------------------------------------------------------------------------------
  ion  BDIR            X           Y           Z                X           Y           Z
          (   iso_shield        span        skew ) (   iso_shield        span        skew )
 ------------------------------------------------------------------------------------------
    1     1   -1123.7130     -0.0000    169.4124       -1115.8942     -0.0000    169.7519
          2       0.0000  -1268.3165      0.0000           0.0000  -1261.0646      0.0000
          3     157.5747     -0.0000  -1298.2824         157.9054     -0.0000  -1290.7133
          (   -1230.1040    370.6684      0.3093 ) (   -1222.5574    371.3772      0.3111 )
    2     1   -1123.7130     -0.0000    169.4124       -1115.8942     -0.0000    169.7519
          2       0.0000  -1268.3165      0.0000           0.0000  -1261.0646      0.0000
          3     157.5747     -0.0000  -1298.2824         157.9054     -0.0000  -1290.7133
          (   -1230.1040    370.6684      0.3093 ) (   -1222.5574    371.3772      0.3111 )
    3     1    1271.9032   -576.2925   -220.2127        1279.7220   -576.2925   -219.8731
          2    -450.5505   1206.8607   -265.6849        -450.5505   1214.1126   -265.6849
          3    -198.3893   -195.3186   1672.8237        -198.0586   -195.3186   1680.3928
          (    1383.8625   1135.8435     -0.9725 ) (    1391.4091   1135.7475     -0.9723 )
    4     1    1271.9032    576.2925   -220.2127        1279.7220    576.2925   -219.8731
          2     450.5505   1206.8607    265.6849         450.5505   1214.1126    265.6849
          3    -198.3893    195.3186   1672.8237        -198.0586    195.3186   1680.3928
          (    1383.8625   1135.8435     -0.9725 ) (    1391.4091   1135.7475     -0.9723 )
    5     1    1271.9032   -576.2925   -220.2127        1279.7220   -576.2925   -219.8731
          2    -450.5505   1206.8607   -265.6849        -450.5505   1214.1126   -265.6849
          3    -198.3893   -195.3186   1672.8237        -198.0586   -195.3186   1680.3928
          (    1383.8625   1135.8435     -0.9725 ) (    1391.4091   1135.7475     -0.9723 )
    6     1    1271.9032    576.2925   -220.2127        1279.7220    576.2925   -219.8731
          2     450.5505   1206.8607    265.6849         450.5505   1214.1126    265.6849
          3    -198.3893    195.3186   1672.8237        -198.0586    195.3186   1680.3928
          (    1383.8625   1135.8435     -0.9725 ) (    1391.4091   1135.7475     -0.9723 )
    7     1     422.8106   1343.0614    566.3211         430.6293   1343.0614    566.6606
          2    1357.1854     44.2300    846.6650        1357.1854     51.4818    846.6650
          3     626.4746    941.6286   -110.6121         626.8054    941.6286   -103.0430
          (     118.8095   3327.9840      0.5552 ) (     126.3560   3328.1675      0.5553 )
    8     1     422.8106  -1343.0614    566.3211         430.6293  -1343.0614    566.6606
          2   -1357.1854     44.2300   -846.6650       -1357.1854     51.4818   -846.6650
          3     626.4746   -941.6286   -110.6121         626.8054   -941.6286   -103.0430
          (     118.8095   3327.9840      0.5552 ) (     126.3560   3328.1675      0.5553 )
    9     1     422.8106   1343.0614    566.3211         430.6293   1343.0614    566.6606
          2    1357.1854     44.2300    846.6650        1357.1854     51.4818    846.6650
          3     626.4746    941.6286   -110.6121         626.8054    941.6286   -103.0430
          (     118.8095   3327.9840      0.5552 ) (     126.3560   3328.1675      0.5553 )
   10     1     422.8106  -1343.0614    566.3211         430.6293  -1343.0614    566.6606
          2   -1357.1854     44.2300   -846.6650       -1357.1854     51.4818   -846.6650
          3     626.4746   -941.6286   -110.6121         626.8054   -941.6286   -103.0430
          (     118.8095   3327.9840      0.5552 ) (     126.3560   3328.1675      0.5553 )
```

The susceptibility's mean is -99.0. For a cell of 292.4 Å³ that is -0.562×10⁻⁶ by volume, so the sample's own field adds −(8π/3) × (-0.562) = 4.71 ppm. Atom 1's tensor without that term has the diagonal -1123.71, -1268.32, -1298.28, whose mean is -1230.10. With the term, and averaged over like atoms, Ti1 has -1225.39 ppm. Like atoms differ by at most 0.00 ppm before they are averaged.

| Site | σ₁₁ | σ₂₂ | σ₃₃ | Isotropic |
| --- | --- | --- | --- | --- |
| Ti1 | -1391.8 | -1263.9 | -1020.4 | -1225.4 |
| Br1 | 636.6 | 1756.7 | 1772.4 | 1388.6 |
| Br2 | -1232.5 | -492.6 | 2095.6 | 123.5 |

| Site | Atoms | Isotropic shielding (ppm) | Span (ppm) | Skew |
| --- | --- | --- | --- | --- |
| Ti1 | 2 | -1224.7 ± 0.7 | 371.1 ± 0.3 | +0.31 |
| Br1 | 4 | 1388.9 ± 0.3 | 1136.5 ± 0.8 | -0.97 |
| Br2 | 4 | 124.4 ± 0.8 | 3326.7 ± 1.5 | +0.56 |

### SnBr4, a competing phase

Within 0.02 Å its space group is P21/c, and its cell of 20 atoms has these vectors in Å, which fix x, y and z: a₁ = (0.0000, -6.9021, 0.0000); a₂ = (-10.2255, 0.0000, 0.0000); a₃ = (2.1398, 0.0000, -10.1062). Each atom's number in VASP's tables for this cell (a supercell has its own), its site and its fractional coordinates are:

```
  1 Br1   0.90851 0.68735 0.05842
  2 Br1   0.40851 0.31265 0.44158
  3 Br1   0.09149 0.31265 0.94158
  4 Br1   0.59149 0.68735 0.55842
  5 Br2   0.42296 0.55616 0.18205
  6 Br2   0.92296 0.44384 0.31795
  7 Br2   0.57704 0.44384 0.81795
  8 Br2   0.07704 0.55616 0.68205
  9 Br3   0.08532 0.81294 0.43240
 10 Br3   0.58532 0.18706 0.06760
 11 Br3   0.91468 0.18706 0.56760
 12 Br3   0.41468 0.81294 0.93240
 13 Br4   0.58784 0.93662 0.30711
 14 Br4   0.08784 0.06338 0.19289
 15 Br4   0.41216 0.06338 0.69289
 16 Br4   0.91216 0.93662 0.80711
 17 Sn1   0.07961 0.74729 0.87080
 18 Sn1   0.57961 0.25271 0.62920
 19 Sn1   0.92039 0.25271 0.12920
 20 Sn1   0.42039 0.74729 0.37080
```

| Site | Atoms in the cell | Neighbours (within 1.2 times either atom's nearest, as they are or scaled by covalent radii, with no atom but hydrogen between; a cation among anions lists only those) |
| --- | --- | --- |
| Br1 | 4 | 1 Sn at 2.45 Å |
| Br2 | 4 | 1 Sn at 2.46 Å |
| Br3 | 4 | 1 Sn at 2.45 Å |
| Br4 | 4 | 1 Sn at 2.46 Å |
| Sn1 | 4 | 4 Br at 2.45–2.46 Å |

The main mesh makes the crystal repeat after at least 27.6 Å, with 36 k-points. On it r²SCAN-L's least direct gap is 2.77 eV. VASP's susceptibility, in 10⁻⁶ cm³ per mole of cells, and its tensors, in ppm, are:

```
Approximate magnetic susceptibility, vGv (10^-6 cm^3/mole)
     1       -386.770259          0.000000         -0.574453
     2          0.000000       -390.013976          0.000000
     3         -0.586198          0.000000       -385.823862

CSA tensor (J. Mason, Solid State Nucl. Magn. Reson. 2, 285 (1993))
  for chemical shielding  (including the isotropic core contribution)
  BDIR labels direction of applied magnetic field (i.e. B0)
  For BDIR==1, B0 along x-axis, etc.
  Induced field listed along cartesian directions for each BDIR
 ------------------------------------------------------------------------------------------
                 EXCLUDING G=0 CONTRIBUTION              INCLUDING G=0 CONTRIBUTION
 ------------------------------------------------------------------------------------------
  ion  BDIR            X           Y           Z                X           Y           Z
          (   iso_shield        span        skew ) (   iso_shield        span        skew )
 ------------------------------------------------------------------------------------------
    1     1    1702.2347    214.7875   -328.5015        1712.2660    214.7875   -328.4950
          2     202.1045   1788.9957   -414.3319         202.1045   1799.0780   -414.3319
          3    -328.7993   -417.4736   2158.7613        -328.7935   -417.4736   2168.7761
          (    1883.3306   1080.3481      0.9695 ) (    1893.3734   1080.3222      0.9696 )
    2     1    1702.2347   -214.7875   -328.5015        1712.2660   -214.7875   -328.4950
          2    -202.1045   1788.9957    414.3319        -202.1045   1799.0780    414.3319
          3    -328.7993    417.4736   2158.7613        -328.7935    417.4736   2168.7761
          (    1883.3306   1080.3481      0.9695 ) (    1893.3734   1080.3222      0.9696 )
    3     1    1702.2347    214.7875   -328.5015        1712.2660    214.7875   -328.4950
          2     202.1045   1788.9957   -414.3319         202.1045   1799.0780   -414.3319
          3    -328.7993   -417.4736   2158.7613        -328.7935   -417.4736   2168.7761
          (    1883.3306   1080.3481      0.9695 ) (    1893.3734   1080.3222      0.9696 )
    4     1    1702.2347   -214.7875   -328.5015        1712.2660   -214.7875   -328.4950
          2    -202.1045   1788.9957    414.3319        -202.1045   1799.0780    414.3319
          3    -328.7993    417.4736   2158.7613        -328.7935    417.4736   2168.7761
          (    1883.3306   1080.3481      0.9695 ) (    1893.3734   1080.3222      0.9696 )
    5     1    1967.1600      5.6165    510.4023        1977.1913      5.6165    510.4087
          2       5.1048   1546.0707     -4.1121           5.1048   1556.1531     -4.1121
          3     507.5721     -0.9270   2166.5689         507.5778     -0.9270   2176.5837
          (    1893.2665   1044.2295      0.9776 ) (    1903.3094   1044.2007      0.9777 )
    6     1    1967.1600     -5.6165    510.4023        1977.1913     -5.6165    510.4087
          2      -5.1048   1546.0707      4.1121          -5.1048   1556.1531      4.1121
          3     507.5721      0.9270   2166.5689         507.5778      0.9270   2176.5837
          (    1893.2665   1044.2295      0.9776 ) (    1903.3094   1044.2007      0.9777 )
    7     1    1967.1600      5.6165    510.4023        1977.1913      5.6165    510.4087
          2       5.1048   1546.0707     -4.1121           5.1048   1556.1531     -4.1121
          3     507.5721     -0.9270   2166.5689         507.5778     -0.9270   2176.5837
          (    1893.2665   1044.2295      0.9776 ) (    1903.3094   1044.2007      0.9777 )
    8     1    1967.1600     -5.6165    510.4023        1977.1913     -5.6165    510.4087
          2      -5.1048   1546.0707      4.1121          -5.1048   1556.1531      4.1121
          3     507.5721      0.9270   2166.5689         507.5778      0.9270   2176.5837
          (    1893.2665   1044.2295      0.9776 ) (    1903.3094   1044.2007      0.9777 )
    9     1    1584.2261   -216.6235     62.7383        1594.2574   -216.6235     62.7448
          2    -234.9017   2467.1458   -252.8116        -234.9017   2477.2282   -252.8116
          3      56.4119   -255.5768   1588.7964          56.4176   -255.5768   1598.8112
          (    1880.0561   1069.1936      0.9819 ) (    1890.0989   1069.2483      0.9819 )
   10     1    1584.2261    216.6235     62.7383        1594.2574    216.6235     62.7448
          2     234.9017   2467.1458    252.8116         234.9017   2477.2282    252.8116
          3      56.4119    255.5768   1588.7964          56.4176    255.5768   1598.8112
          (    1880.0561   1069.1936      0.9819 ) (    1890.0989   1069.2483      0.9819 )
   11     1    1584.2261   -216.6235     62.7383        1594.2574   -216.6235     62.7448
          2    -234.9017   2467.1458   -252.8116        -234.9017   2477.2282   -252.8116
          3      56.4119   -255.5768   1588.7964          56.4176   -255.5768   1598.8112
          (    1880.0561   1069.1936      0.9819 ) (    1890.0989   1069.2483      0.9819 )
   12     1    1584.2261    216.6235     62.7383        1594.2574    216.6235     62.7448
          2     234.9017   2467.1458    252.8116         234.9017   2477.2282    252.8116
          3      56.4119    255.5768   1588.7964          56.4176    255.5768   1598.8112
          (    1880.0561   1069.1936      0.9819 ) (    1890.0989   1069.2483      0.9819 )
   13     1    2288.0002    424.7055   -247.8753        2298.0315    424.7055   -247.8688
          2     411.5768   1789.2391   -128.5151         411.5768   1799.3215   -128.5151
          3    -246.9377   -124.5374   1597.1635        -246.9319   -124.5374   1607.1783
          (    1891.4676   1085.6068      0.9280 ) (    1901.5105   1085.6228      0.9279 )
   14     1    2288.0002   -424.7055   -247.8753        2298.0315   -424.7055   -247.8688
          2    -411.5768   1789.2391    128.5151        -411.5768   1799.3215    128.5151
          3    -246.9377    124.5374   1597.1635        -246.9319    124.5374   1607.1783
          (    1891.4676   1085.6068      0.9280 ) (    1901.5105   1085.6228      0.9279 )
   15     1    2288.0002    424.7055   -247.8753        2298.0315    424.7055   -247.8688
          2     411.5768   1789.2391   -128.5151         411.5768   1799.3215   -128.5151
          3    -246.9377   -124.5374   1597.1635        -246.9319   -124.5374   1607.1783
          (    1891.4676   1085.6068      0.9280 ) (    1901.5105   1085.6228      0.9279 )
   16     1    2288.0002   -424.7055   -247.8753        2298.0315   -424.7055   -247.8688
          2    -411.5768   1789.2391    128.5151        -411.5768   1799.3215    128.5151
          3    -246.9377    124.5374   1597.1635        -246.9319    124.5374   1607.1783
          (    1891.4676   1085.6068      0.9280 ) (    1901.5105   1085.6228      0.9279 )
   17     1    2513.5033      9.7833     -0.9443        2523.5347      9.7833     -0.9379
          2      12.5060   2533.8521     -1.1078          12.5060   2543.9345     -1.1078
          3       0.2665     -5.4762   2527.9527           0.2723     -5.4762   2537.9675
          (    2525.1027     31.0874     -0.1980 ) (    2535.1456     31.1174     -0.1957 )
   18     1    2513.5033     -9.7833     -0.9443        2523.5347     -9.7833     -0.9379
          2     -12.5060   2533.8521      1.1078         -12.5060   2543.9345      1.1078
          3       0.2665      5.4762   2527.9527           0.2723      5.4762   2537.9675
          (    2525.1027     31.0874     -0.1980 ) (    2535.1456     31.1174     -0.1957 )
   19     1    2513.5033      9.7833     -0.9443        2523.5347      9.7833     -0.9379
          2      12.5060   2533.8521     -1.1078          12.5060   2543.9345     -1.1078
          3       0.2665     -5.4762   2527.9527           0.2723     -5.4762   2537.9675
          (    2525.1027     31.0874     -0.1980 ) (    2535.1456     31.1174     -0.1957 )
   20     1    2513.5033     -9.7833     -0.9443        2523.5347     -9.7833     -0.9379
          2     -12.5060   2533.8521      1.1078         -12.5060   2543.9345      1.1078
          3       0.2665      5.4762   2527.9527           0.2723      5.4762   2537.9675
          (    2525.1027     31.0874     -0.1980 ) (    2535.1456     31.1174     -0.1957 )
```

The susceptibility's mean is -387.5. For a cell of 713.3 Å³ that is -0.902×10⁻⁶ by volume, so the sample's own field adds −(8π/3) × (-0.902) = 7.56 ppm. Atom 1's tensor without that term has the diagonal 1702.23, 1789.00, 2158.76, whose mean is 1883.33. With the term, and averaged over like atoms, Br1 has 1890.89 ppm. Like atoms differ by at most 0.00 ppm before they are averaged.

| Site | σ₁₁ | σ₂₂ | σ₃₃ | Isotropic |
| --- | --- | --- | --- | --- |
| Br1 | 1525.3 | 1541.7 | 2605.6 | 1890.9 |
| Br2 | 1548.9 | 1560.5 | 2593.1 | 1900.8 |
| Br3 | 1528.0 | 1537.6 | 2597.2 | 1887.6 |
| Br4 | 1524.1 | 1563.2 | 2609.7 | 1899.0 |
| Sn1 | 2516.1 | 2534.7 | 2547.2 | 2532.7 |

The coarser mesh makes the crystal repeat after at least 20.5 Å, with 12 k-points. On it r²SCAN-L's least direct gap is 2.86 eV. VASP's susceptibility, in 10⁻⁶ cm³ per mole of cells, and its tensors, in ppm, are:

```
Approximate magnetic susceptibility, vGv (10^-6 cm^3/mole)
     1       -386.288414          0.000000         -0.536559
     2          0.000000       -389.949199          0.000000
     3         -1.708011          0.000000       -385.501396

CSA tensor (J. Mason, Solid State Nucl. Magn. Reson. 2, 285 (1993))
  for chemical shielding  (including the isotropic core contribution)
  BDIR labels direction of applied magnetic field (i.e. B0)
  For BDIR==1, B0 along x-axis, etc.
  Induced field listed along cartesian directions for each BDIR
 ------------------------------------------------------------------------------------------
                 EXCLUDING G=0 CONTRIBUTION              INCLUDING G=0 CONTRIBUTION
 ------------------------------------------------------------------------------------------
  ion  BDIR            X           Y           Z                X           Y           Z
          (   iso_shield        span        skew ) (   iso_shield        span        skew )
 ------------------------------------------------------------------------------------------
    1     1    1712.9329    215.2117   -320.5753        1722.9418    215.2117   -320.5856
          2     203.1645   1799.5065   -412.9637         203.1645   1809.5799   -412.9637
          3    -320.8795   -417.4137   2171.8833        -320.8563   -417.4137   2181.8738
          (    1894.7742   1074.4778      0.9664 ) (    1904.7985   1074.4377      0.9664 )
    2     1    1712.9329   -215.2117   -320.5753        1722.9418   -215.2117   -320.5856
          2    -203.1645   1799.5065    412.9637        -203.1645   1809.5799    412.9637
          3    -320.8795    417.4137   2171.8833        -320.8563    417.4137   2181.8738
          (    1894.7742   1074.4778      0.9664 ) (    1904.7985   1074.4377      0.9664 )
    3     1    1712.9329    215.2117   -320.5753        1722.9418    215.2117   -320.5856
          2     203.1645   1799.5065   -412.9637         203.1645   1809.5799   -412.9637
          3    -320.8795   -417.4137   2171.8833        -320.8563   -417.4137   2181.8738
          (    1894.7742   1074.4778      0.9664 ) (    1904.7985   1074.4377      0.9664 )
    4     1    1712.9329   -215.2117   -320.5753        1722.9418   -215.2117   -320.5856
          2    -203.1645   1799.5065    412.9637        -203.1645   1809.5799    412.9637
          3    -320.8795    417.4137   2171.8833        -320.8563    417.4137   2181.8738
          (    1894.7742   1074.4778      0.9664 ) (    1904.7985   1074.4377      0.9664 )
    5     1    1976.6176      4.4031    517.7272        1986.6265      4.4031    517.7168
          2       5.4121   1556.1148     -2.8007           5.4121   1566.1882     -2.8007
          3     513.2519     -0.6254   2178.5772         513.2751     -0.6254   2188.5676
          (    1903.7699   1053.9113      0.9801 ) (    1913.7941   1053.8955      0.9801 )
    6     1    1976.6176     -4.4031    517.7272        1986.6265     -4.4031    517.7168
          2      -5.4121   1556.1148      2.8007          -5.4121   1566.1882      2.8007
          3     513.2519      0.6254   2178.5772         513.2751      0.6254   2188.5676
          (    1903.7699   1053.9113      0.9801 ) (    1913.7941   1053.8955      0.9801 )
    7     1    1976.6176      4.4031    517.7272        1986.6265      4.4031    517.7168
          2       5.4121   1556.1148     -2.8007           5.4121   1566.1882     -2.8007
          3     513.2519     -0.6254   2178.5772         513.2751     -0.6254   2188.5676
          (    1903.7699   1053.9113      0.9801 ) (    1913.7941   1053.8955      0.9801 )
    8     1    1976.6176     -4.4031    517.7272        1986.6265     -4.4031    517.7168
          2      -5.4121   1556.1148      2.8007          -5.4121   1566.1882      2.8007
          3     513.2519      0.6254   2178.5772         513.2751      0.6254   2188.5676
          (    1903.7699   1053.9113      0.9801 ) (    1913.7941   1053.8955      0.9801 )
    9     1    1595.0164   -217.1919     68.2058        1605.0253   -217.1919     68.1954
          2    -235.2583   2480.8515   -254.7229        -235.2583   2490.9249   -254.7229
          3      63.9368   -255.8371   1601.2043          63.9599   -255.8371   1611.1947
          (    1892.3574   1074.4627      0.9771 ) (    1902.3816   1074.5377      0.9770 )
   10     1    1595.0164    217.1919     68.2058        1605.0253    217.1919     68.1954
          2     235.2583   2480.8515    254.7229         235.2583   2490.9249    254.7229
          3      63.9368    255.8371   1601.2043          63.9599    255.8371   1611.1947
          (    1892.3574   1074.4627      0.9771 ) (    1902.3816   1074.5377      0.9770 )
   11     1    1595.0164   -217.1919     68.2058        1605.0253   -217.1919     68.1954
          2    -235.2583   2480.8515   -254.7229        -235.2583   2490.9249   -254.7229
          3      63.9368   -255.8371   1601.2043          63.9599   -255.8371   1611.1947
          (    1892.3574   1074.4627      0.9771 ) (    1902.3816   1074.5377      0.9770 )
   12     1    1595.0164    217.1919     68.2058        1605.0253    217.1919     68.1954
          2     235.2583   2480.8515    254.7229         235.2583   2490.9249    254.7229
          3      63.9368    255.8371   1601.2043          63.9599    255.8371   1611.1947
          (    1892.3574   1074.4627      0.9771 ) (    1902.3816   1074.5377      0.9770 )
   13     1    2297.7576    424.4907   -242.4237        2307.7665    424.4907   -242.4341
          2     410.6947   1799.3648   -129.9583         410.6947   1809.4382   -129.9583
          3    -239.2962   -125.3900   1610.5595        -239.2730   -125.3900   1620.5499
          (    1902.5606   1075.0688      0.9439 ) (    1912.5849   1075.0903      0.9437 )
   14     1    2297.7576   -424.4907   -242.4237        2307.7665   -424.4907   -242.4341
          2    -410.6947   1799.3648    129.9583        -410.6947   1809.4382    129.9583
          3    -239.2962    125.3900   1610.5595        -239.2730    125.3900   1620.5499
          (    1902.5606   1075.0688      0.9439 ) (    1912.5849   1075.0903      0.9437 )
   15     1    2297.7576    424.4907   -242.4237        2307.7665    424.4907   -242.4341
          2     410.6947   1799.3648   -129.9583         410.6947   1809.4382   -129.9583
          3    -239.2962   -125.3900   1610.5595        -239.2730   -125.3900   1620.5499
          (    1902.5606   1075.0688      0.9439 ) (    1912.5849   1075.0903      0.9437 )
   16     1    2297.7576   -424.4907   -242.4237        2307.7665   -424.4907   -242.4341
          2    -410.6947   1799.3648    129.9583        -410.6947   1809.4382    129.9583
          3    -239.2962    125.3900   1610.5595        -239.2730    125.3900   1620.5499
          (    1902.5606   1075.0688      0.9439 ) (    1912.5849   1075.0903      0.9437 )
   17     1    2514.7260      9.0036     -0.3767        2524.7349      9.0036     -0.3871
          2      12.4542   2535.4149     -0.4578          12.4542   2545.4883     -0.4578
          3       0.2140     -6.7112   2530.9178           0.2372     -6.7112   2540.9082
          (    2527.0196     30.9920     -0.2793 ) (    2537.0438     31.0293     -0.2765 )
   18     1    2514.7260     -9.0036     -0.3767        2524.7349     -9.0036     -0.3871
          2     -12.4542   2535.4149      0.4578         -12.4542   2545.4883      0.4578
          3       0.2140      6.7112   2530.9178           0.2372      6.7112   2540.9082
          (    2527.0196     30.9920     -0.2793 ) (    2537.0438     31.0293     -0.2765 )
   19     1    2514.7260      9.0036     -0.3767        2524.7349      9.0036     -0.3871
          2      12.4542   2535.4149     -0.4578          12.4542   2545.4883     -0.4578
          3       0.2140     -6.7112   2530.9178           0.2372     -6.7112   2540.9082
          (    2527.0196     30.9920     -0.2793 ) (    2537.0438     31.0293     -0.2765 )
   20     1    2514.7260     -9.0036     -0.3767        2524.7349     -9.0036     -0.3871
          2     -12.4542   2535.4149      0.4578         -12.4542   2545.4883      0.4578
          3       0.2140      6.7112   2530.9178           0.2372      6.7112   2540.9082
          (    2527.0196     30.9920     -0.2793 ) (    2537.0438     31.0293     -0.2765 )
```

The susceptibility's mean is -387.2. For a cell of 713.3 Å³ that is -0.902×10⁻⁶ by volume, so the sample's own field adds −(8π/3) × (-0.902) = 7.55 ppm. Atom 1's tensor without that term has the diagonal 1712.93, 1799.51, 2171.88, whose mean is 1894.77. With the term, and averaged over like atoms, Br1 has 1902.33 ppm. Like atoms differ by at most 0.00 ppm before they are averaged.

| Site | σ₁₁ | σ₂₂ | σ₃₃ | Isotropic |
| --- | --- | --- | --- | --- |
| Br1 | 1538.2 | 1556.2 | 2612.6 | 1902.3 |
| Br2 | 1556.5 | 1567.0 | 2610.4 | 1911.3 |
| Br3 | 1537.6 | 1550.0 | 2612.2 | 1899.9 |
| Br4 | 1541.7 | 1571.9 | 2616.8 | 1910.1 |
| Sn1 | 2517.6 | 2537.4 | 2548.7 | 2534.6 |

| Site | Atoms | Isotropic shielding (ppm) | Span (ppm) | Skew |
| --- | --- | --- | --- | --- |
| Br1 | 4 | 1890.9 ± 11.4 | 1080.3 ± 5.9 | +0.97 |
| Br2 | 4 | 1900.8 ± 10.5 | 1044.2 ± 9.7 | +0.98 |
| Br3 | 4 | 1887.6 ± 12.3 | 1069.3 ± 5.3 | +0.98 |
| Br4 | 4 | 1899.0 ± 11.1 | 1085.6 ± 10.5 | +0.93 |
| Sn1 | 4 | 2532.7 ± 1.9 | 31.1 ± 0.1 | -0.20 |

### PbBr2, a competing phase

Within 0.02 Å its space group is Pnma, and its cell of 12 atoms has these vectors in Å, which fix x, y and z: a₁ = (0.0000, -4.7357, 0.0000); a₂ = (-8.0110, 0.0000, 0.0000); a₃ = (0.0000, 0.0000, -9.5830). Each atom's number in VASP's tables for this cell (a supercell has its own), its site and its fractional coordinates are:

```
  1 Br1   0.25000 0.98315 0.33818
  2 Br1   0.75000 0.01685 0.66182
  3 Br1   0.25000 0.48315 0.16182
  4 Br1   0.75000 0.51685 0.83818
  5 Br2   0.75000 0.14194 0.07937
  6 Br2   0.25000 0.85806 0.92064
  7 Br2   0.75000 0.64194 0.42064
  8 Br2   0.25000 0.35806 0.57936
  9 Pb1   0.25000 0.76567 0.58923
 10 Pb1   0.75000 0.23433 0.41077
 11 Pb1   0.25000 0.26567 0.91077
 12 Pb1   0.75000 0.73434 0.08923
```

| Site | Atoms in the cell | Neighbours (within 1.2 times either atom's nearest, as they are or scaled by covalent radii, with no atom but hydrogen between; a cation among anions lists only those) |
| --- | --- | --- |
| Br1 | 4 | 3 Pb at 2.97–3.18 Å |
| Br2 | 4 | 4 Pb at 3.03–3.27 Å; 2 Br at 3.62 Å |
| Pb1 | 4 | 7 Br at 2.97–3.27 Å |

The main mesh makes the crystal repeat after at least 32 Å, with 112 k-points. On it r²SCAN-L's least direct gap is 3.60 eV. VASP's susceptibility, in 10⁻⁶ cm³ per mole of cells, and its tensors, in ppm, are:

```
Approximate magnetic susceptibility, vGv (10^-6 cm^3/mole)
     1       -237.982952         -0.000000          0.000000
     2         -0.000000       -236.239140          0.000000
     3          0.000000          0.000000       -232.013063

CSA tensor (J. Mason, Solid State Nucl. Magn. Reson. 2, 285 (1993))
  for chemical shielding  (including the isotropic core contribution)
  BDIR labels direction of applied magnetic field (i.e. B0)
  For BDIR==1, B0 along x-axis, etc.
  Induced field listed along cartesian directions for each BDIR
 ------------------------------------------------------------------------------------------
                 EXCLUDING G=0 CONTRIBUTION              INCLUDING G=0 CONTRIBUTION
 ------------------------------------------------------------------------------------------
  ion  BDIR            X           Y           Z                X           Y           Z
          (   iso_shield        span        skew ) (   iso_shield        span        skew )
 ------------------------------------------------------------------------------------------
    1     1    2152.6186      0.0000   -104.6152        2166.0943      0.0000   -104.6152
          2       0.0000   2143.8872      0.0000           0.0000   2157.2922      0.0000
          3     -81.3736     -0.0000   2172.2341         -81.3736     -0.0000   2185.5061
          (    2156.2466    187.0204      0.1983 ) (    2169.6308    186.9991      0.1979 )
    2     1    2152.6186      0.0000   -104.6152        2166.0943      0.0000   -104.6152
          2       0.0000   2143.8872      0.0000           0.0000   2157.2922      0.0000
          3     -81.3736     -0.0000   2172.2341         -81.3736     -0.0000   2185.5061
          (    2156.2466    187.0204      0.1983 ) (    2169.6308    186.9991      0.1979 )
    3     1    2152.6186      0.0000    104.6152        2166.0943      0.0000    104.6152
          2      -0.0000   2143.8872      0.0000          -0.0000   2157.2922      0.0000
          3      81.3736      0.0000   2172.2341          81.3736      0.0000   2185.5061
          (    2156.2466    187.0204      0.1983 ) (    2169.6308    186.9991      0.1979 )
    4     1    2152.6186      0.0000    104.6152        2166.0943      0.0000    104.6152
          2      -0.0000   2143.8872      0.0000          -0.0000   2157.2922      0.0000
          3      81.3736      0.0000   2172.2341          81.3736      0.0000   2185.5061
          (    2156.2466    187.0204      0.1983 ) (    2169.6308    186.9991      0.1979 )
    5     1    1943.9344      0.0000    -45.7656        1957.4101      0.0000    -45.7656
          2      -0.0000   2124.4233      0.0000          -0.0000   2137.8283      0.0000
          3       4.3334      0.0000   2013.9771           4.3334      0.0000   2027.2490
          (    2027.4449    186.1573      0.1257 ) (    2040.8291    186.1008      0.1273 )
    6     1    1943.9344      0.0000    -45.7656        1957.4101      0.0000    -45.7656
          2      -0.0000   2124.4233     -0.0000          -0.0000   2137.8283     -0.0000
          3       4.3334      0.0000   2013.9771           4.3334      0.0000   2027.2490
          (    2027.4449    186.1573      0.1257 ) (    2040.8291    186.1008      0.1273 )
    7     1    1943.9344     -0.0000     45.7656        1957.4101     -0.0000     45.7656
          2       0.0000   2124.4233     -0.0000           0.0000   2137.8283     -0.0000
          3      -4.3334     -0.0000   2013.9771          -4.3334     -0.0000   2027.2490
          (    2027.4449    186.1573      0.1257 ) (    2040.8291    186.1008      0.1273 )
    8     1    1943.9344     -0.0000     45.7656        1957.4101     -0.0000     45.7656
          2       0.0000   2124.4233     -0.0000           0.0000   2137.8283     -0.0000
          3      -4.3334      0.0000   2013.9771          -4.3334      0.0000   2027.2490
          (    2027.4449    186.1573      0.1257 ) (    2040.8291    186.1008      0.1273 )
    9     1    8152.4411     -0.0000     78.6172        8165.9168     -0.0000     78.6172
          2       0.0000   8198.4665     -0.0000           0.0000   8211.8715     -0.0000
          3      47.9859      0.0000   8380.9529          47.9859      0.0000   8394.2248
          (    8243.9535    261.2393      0.5224 ) (    8257.3377    261.0611      0.5225 )
   10     1    8152.4411     -0.0000     78.6172        8165.9168     -0.0000     78.6172
          2       0.0000   8198.4665     -0.0000           0.0000   8211.8715     -0.0000
          3      47.9859      0.0000   8380.9529          47.9859      0.0000   8394.2248
          (    8243.9535    261.2393      0.5224 ) (    8257.3377    261.0611      0.5225 )
   11     1    8152.4411      0.0000    -78.6172        8165.9168      0.0000    -78.6172
          2       0.0000   8198.4665      0.0000           0.0000   8211.8715      0.0000
          3     -47.9859     -0.0000   8380.9529         -47.9859     -0.0000   8394.2248
          (    8243.9535    261.2393      0.5224 ) (    8257.3377    261.0611      0.5225 )
   12     1    8152.4411      0.0000    -78.6172        8165.9168      0.0000    -78.6172
          2      -0.0000   8198.4665     -0.0000          -0.0000   8211.8715     -0.0000
          3     -47.9859      0.0000   8380.9529         -47.9859      0.0000   8394.2248
          (    8243.9535    261.2393      0.5224 ) (    8257.3377    261.0611      0.5225 )
```

The susceptibility's mean is -235.4. For a cell of 363.6 Å³ that is -1.075×10⁻⁶ by volume, so the sample's own field adds −(8π/3) × (-1.075) = 9.01 ppm. Atom 1's tensor without that term has the diagonal 2152.62, 2143.89, 2172.23, whose mean is 2156.25. With the term, and averaged over like atoms, Br1 has 2165.25 ppm. Like atoms differ by at most 0.00 ppm before they are averaged.

| Site | σ₁₁ | σ₂₂ | σ₃₃ | Isotropic |
| --- | --- | --- | --- | --- |
| Br1 | 2077.9 | 2152.9 | 2264.9 | 2165.3 |
| Br2 | 1947.4 | 2028.5 | 2133.5 | 2036.5 |
| Pb1 | 8145.2 | 8207.5 | 8406.2 | 8253.0 |

The coarser mesh makes the crystal repeat after at least 23.7 Å, with 45 k-points. On it r²SCAN-L's least direct gap is 3.68 eV. VASP's susceptibility, in 10⁻⁶ cm³ per mole of cells, and its tensors, in ppm, are:

```
Approximate magnetic susceptibility, vGv (10^-6 cm^3/mole)
     1       -238.792950          0.000000          0.000000
     2         -0.000000       -235.169865          0.000000
     3          0.000000          0.000000       -225.767597

CSA tensor (J. Mason, Solid State Nucl. Magn. Reson. 2, 285 (1993))
  for chemical shielding  (including the isotropic core contribution)
  BDIR labels direction of applied magnetic field (i.e. B0)
  For BDIR==1, B0 along x-axis, etc.
  Induced field listed along cartesian directions for each BDIR
 ------------------------------------------------------------------------------------------
                 EXCLUDING G=0 CONTRIBUTION              INCLUDING G=0 CONTRIBUTION
 ------------------------------------------------------------------------------------------
  ion  BDIR            X           Y           Z                X           Y           Z
          (   iso_shield        span        skew ) (   iso_shield        span        skew )
 ------------------------------------------------------------------------------------------
    1     1    2149.7721      0.0000   -107.5675        2163.2799      0.0000   -107.5675
          2      -0.0000   2146.1435     -0.0000          -0.0000   2159.5062     -0.0000
          3     -80.9669      0.0000   2174.7554         -80.9669      0.0000   2187.7719
          (    2156.8903    190.1825      0.1695 ) (    2170.1860    190.1186      0.1685 )
    2     1    2149.7721      0.0000   -107.5675        2163.2799      0.0000   -107.5675
          2      -0.0000   2146.1435     -0.0000          -0.0000   2159.5062     -0.0000
          3     -80.9669      0.0000   2174.7554         -80.9669      0.0000   2187.7719
          (    2156.8903    190.1825      0.1695 ) (    2170.1860    190.1186      0.1685 )
    3     1    2149.7721      0.0000    107.5675        2163.2799      0.0000    107.5675
          2       0.0000   2146.1435     -0.0000           0.0000   2159.5062     -0.0000
          3      80.9669      0.0000   2174.7554          80.9669      0.0000   2187.7719
          (    2156.8903    190.1825      0.1695 ) (    2170.1860    190.1186      0.1685 )
    4     1    2149.7721      0.0000    107.5675        2163.2799      0.0000    107.5675
          2       0.0000   2146.1435     -0.0000           0.0000   2159.5062     -0.0000
          3      80.9669      0.0000   2174.7554          80.9669      0.0000   2187.7719
          (    2156.8903    190.1825      0.1695 ) (    2170.1860    190.1186      0.1685 )
    5     1    1948.1891      0.0000    -46.1780        1961.6969      0.0000    -46.1780
          2       0.0000   2128.5225      0.0000           0.0000   2141.8852      0.0000
          3       6.3648      0.0000   2024.5076           6.3648      0.0000   2037.5241
          (    2033.7397    185.2137      0.0705 ) (    2047.0354    185.0966      0.0746 )
    6     1    1948.1891      0.0000    -46.1780        1961.6969      0.0000    -46.1780
          2       0.0000   2128.5225     -0.0000           0.0000   2141.8852     -0.0000
          3       6.3648      0.0000   2024.5076           6.3648      0.0000   2037.5241
          (    2033.7397    185.2137      0.0705 ) (    2047.0354    185.0966      0.0746 )
    7     1    1948.1891      0.0000     46.1780        1961.6969      0.0000     46.1780
          2       0.0000   2128.5225      0.0000          -0.0000   2141.8852      0.0000
          3      -6.3648      0.0000   2024.5076          -6.3648      0.0000   2037.5241
          (    2033.7397    185.2137      0.0705 ) (    2047.0354    185.0966      0.0746 )
    8     1    1948.1891      0.0000     46.1780        1961.6969      0.0000     46.1780
          2       0.0000   2128.5225      0.0000          -0.0000   2141.8852      0.0000
          3      -6.3648      0.0000   2024.5076          -6.3648      0.0000   2037.5241
          (    2033.7397    185.2137      0.0705 ) (    2047.0354    185.0966      0.0746 )
    9     1    8152.3909     -0.0000     76.7705        8165.8987     -0.0000     76.7705
          2      -0.0000   8197.0314      0.0000          -0.0000   8210.3941      0.0000
          3      44.6703     -0.0000   8382.3179          44.6703     -0.0000   8395.3344
          (    8243.9134    260.0275      0.5409 ) (    8257.2091    259.5931      0.5410 )
   10     1    8152.3909     -0.0000     76.7705        8165.8987     -0.0000     76.7705
          2      -0.0000   8197.0314      0.0000          -0.0000   8210.3941      0.0000
          3      44.6703     -0.0000   8382.3179          44.6703     -0.0000   8395.3344
          (    8243.9134    260.0275      0.5409 ) (    8257.2091    259.5931      0.5410 )
   11     1    8152.3909     -0.0000    -76.7705        8165.8987     -0.0000    -76.7705
          2      -0.0000   8197.0314     -0.0000          -0.0000   8210.3941     -0.0000
          3     -44.6703     -0.0000   8382.3179         -44.6703     -0.0000   8395.3344
          (    8243.9134    260.0275      0.5409 ) (    8257.2091    259.5931      0.5410 )
   12     1    8152.3909     -0.0000    -76.7705        8165.8987     -0.0000    -76.7705
          2       0.0000   8197.0314      0.0000           0.0000   8210.3941      0.0000
          3     -44.6703     -0.0000   8382.3179         -44.6703     -0.0000   8395.3344
          (    8243.9134    260.0275      0.5409 ) (    8257.2091    259.5931      0.5410 )
```

The susceptibility's mean is -233.2. For a cell of 363.6 Å³ that is -1.065×10⁻⁶ by volume, so the sample's own field adds −(8π/3) × (-1.065) = 8.93 ppm. Atom 1's tensor without that term has the diagonal 2149.77, 2146.14, 2174.76, whose mean is 2156.89. With the term, and averaged over like atoms, Br1 has 2165.82 ppm. Like atoms differ by at most 0.00 ppm before they are averaged.

| Site | σ₁₁ | σ₂₂ | σ₃₃ | Isotropic |
| --- | --- | --- | --- | --- |
| Br1 | 2076.1 | 2155.1 | 2266.2 | 2165.8 |
| Br2 | 1952.4 | 2038.1 | 2137.5 | 2042.7 |
| Pb1 | 8146.4 | 8206.0 | 8406.0 | 8252.8 |

| Site | Atoms | Isotropic shielding (ppm) | Span (ppm) | Skew |
| --- | --- | --- | --- | --- |
| Br1 | 4 | 2165.3 ± 0.6 | 187.0 ± 3.1 | +0.20 |
| Br2 | 4 | 2036.5 ± 6.2 | 186.1 ± 1.0 | +0.13 |
| Pb1 | 4 | 8253.0 ± 0.1 | 261.0 ± 1.5 | +0.52 |

### Br2, a competing phase

Within 0.02 Å its space group is Cmce, and its cell of 4 atoms has these vectors in Å, which fix x, y and z: a₁ = (3.3875, -2.0858, 0.0000); a₂ = (3.3875, 2.0858, 0.0000); a₃ = (0.0000, 0.0000, 8.6722). Each atom's number in VASP's tables for this cell (a supercell has its own), its site and its fractional coordinates are:

```
  1 Br1   0.85500 0.14500 0.11668
  2 Br1   0.64500 0.35500 0.61668
  3 Br1   0.14500 0.85500 0.88332
  4 Br1   0.35500 0.64500 0.38332
```

| Site | Atoms in the cell | Neighbours (within 1.2 times either atom's nearest, as they are or scaled by covalent radii, with no atom but hydrogen between; a cation among anions lists only those) |
| --- | --- | --- |
| Br1 | 4 | 1 Br at 2.36 Å |

The main mesh makes the crystal repeat after at least 47.4 Å, with 1008 k-points. On it r²SCAN-L's least direct gap is 1.51 eV. VASP's susceptibility, in 10⁻⁶ cm³ per mole of cells, and its tensors, in ppm, are:

```
Approximate magnetic susceptibility, vGv (10^-6 cm^3/mole)
     1        -45.429165          0.000000          0.000000
     2          0.000000        -68.207052         -0.000000
     3          0.000000          0.000000        -80.223008

CSA tensor (J. Mason, Solid State Nucl. Magn. Reson. 2, 285 (1993))
  for chemical shielding  (including the isotropic core contribution)
  BDIR labels direction of applied magnetic field (i.e. B0)
  For BDIR==1, B0 along x-axis, etc.
  Induced field listed along cartesian directions for each BDIR
 ------------------------------------------------------------------------------------------
                 EXCLUDING G=0 CONTRIBUTION              INCLUDING G=0 CONTRIBUTION
 ------------------------------------------------------------------------------------------
  ion  BDIR            X           Y           Z                X           Y           Z
          (   iso_shield        span        skew ) (   iso_shield        span        skew )
 ------------------------------------------------------------------------------------------
    1     1     593.0209     -0.0000      0.0000         600.9011     -0.0000      0.0000
          2      -0.0000   1103.0732    686.4334          -0.0000   1113.7331    686.4334
          3      -0.0000    639.5679   1883.3291          -0.0000    639.5679   1895.6469
          (    1193.1411   1669.4459      0.8432 ) (    1203.4271   1673.4753      0.8397 )
    2     1     593.0209     -0.0000      0.0000         600.9011     -0.0000      0.0000
          2      -0.0000   1103.0732   -686.4334          -0.0000   1113.7331   -686.4334
          3       0.0000   -639.5679   1883.3291           0.0000   -639.5679   1895.6469
          (    1193.1411   1669.4459      0.8432 ) (    1203.4271   1673.4753      0.8397 )
    3     1     593.0209     -0.0000      0.0000         600.9011     -0.0000      0.0000
          2      -0.0000   1103.0732    686.4334          -0.0000   1113.7331    686.4334
          3      -0.0000    639.5679   1883.3291          -0.0000    639.5679   1895.6469
          (    1193.1411   1669.4459      0.8432 ) (    1203.4271   1673.4753      0.8397 )
    4     1     593.0209     -0.0000      0.0000         600.9011     -0.0000      0.0000
          2      -0.0000   1103.0732   -686.4334          -0.0000   1113.7331   -686.4334
          3       0.0000   -639.5679   1883.3291           0.0000   -639.5679   1895.6469
          (    1193.1411   1669.4459      0.8432 ) (    1203.4271   1673.4753      0.8397 )
```

The susceptibility's mean is -64.6. For a cell of 122.5 Å³ that is -0.876×10⁻⁶ by volume, so the sample's own field adds −(8π/3) × (-0.876) = 7.34 ppm. Atom 1's tensor without that term has the diagonal 593.02, 1103.07, 1883.33, whose mean is 1193.14. With the term, and averaged over like atoms, Br1 has 1200.48 ppm. Like atoms differ by at most 0.00 ppm before they are averaged.

| Site | σ₁₁ | σ₂₂ | σ₃₃ | Isotropic |
| --- | --- | --- | --- | --- |
| Br1 | 598.2 | 732.0 | 2271.2 | 1200.5 |

The coarser mesh makes the crystal repeat after at least 33.9 Å, with 360 k-points. On it r²SCAN-L's least direct gap is 1.54 eV. VASP's susceptibility, in 10⁻⁶ cm³ per mole of cells, and its tensors, in ppm, are:

```
Approximate magnetic susceptibility, vGv (10^-6 cm^3/mole)
     1        -45.043501          0.000000          0.000000
     2          0.000000        -68.198430          0.000000
     3          0.000000          0.000000        -80.221291

CSA tensor (J. Mason, Solid State Nucl. Magn. Reson. 2, 285 (1993))
  for chemical shielding  (including the isotropic core contribution)
  BDIR labels direction of applied magnetic field (i.e. B0)
  For BDIR==1, B0 along x-axis, etc.
  Induced field listed along cartesian directions for each BDIR
 ------------------------------------------------------------------------------------------
                 EXCLUDING G=0 CONTRIBUTION              INCLUDING G=0 CONTRIBUTION
 ------------------------------------------------------------------------------------------
  ion  BDIR            X           Y           Z                X           Y           Z
          (   iso_shield        span        skew ) (   iso_shield        span        skew )
 ------------------------------------------------------------------------------------------
    1     1     592.9735     -0.0000     -0.0000         600.8005     -0.0000     -0.0000
          2      -0.0000   1103.1150    686.5632          -0.0000   1113.7726    686.5632
          3       0.0000    639.5552   1883.3044           0.0000    639.5552   1895.6225
          (    1193.1310   1669.5355      0.8431 ) (    1203.3985   1673.6177      0.8397 )
    2     1     592.9735      0.0000      0.0000         600.8005      0.0000      0.0000
          2      -0.0000   1103.1150   -686.5632          -0.0000   1113.7726   -686.5632
          3      -0.0000   -639.5552   1883.3044          -0.0000   -639.5552   1895.6225
          (    1193.1310   1669.5355      0.8431 ) (    1203.3985   1673.6177      0.8397 )
    3     1     592.9735     -0.0000     -0.0000         600.8005     -0.0000     -0.0000
          2      -0.0000   1103.1150    686.5632          -0.0000   1113.7726    686.5632
          3       0.0000    639.5552   1883.3044           0.0000    639.5552   1895.6225
          (    1193.1310   1669.5355      0.8431 ) (    1203.3985   1673.6177      0.8397 )
    4     1     592.9735      0.0000      0.0000         600.8005      0.0000      0.0000
          2      -0.0000   1103.1150   -686.5632          -0.0000   1113.7726   -686.5632
          3      -0.0000   -639.5552   1883.3044          -0.0000   -639.5552   1895.6225
          (    1193.1310   1669.5355      0.8431 ) (    1203.3985   1673.6177      0.8397 )
```

The susceptibility's mean is -64.5. For a cell of 122.5 Å³ that is -0.874×10⁻⁶ by volume, so the sample's own field adds −(8π/3) × (-0.874) = 7.32 ppm. Atom 1's tensor without that term has the diagonal 592.97, 1103.12, 1883.30, whose mean is 1193.13. With the term, and averaged over like atoms, Br1 has 1200.45 ppm. Like atoms differ by at most 0.00 ppm before they are averaged.

| Site | σ₁₁ | σ₂₂ | σ₃₃ | Isotropic |
| --- | --- | --- | --- | --- |
| Br1 | 598.1 | 732.0 | 2271.3 | 1200.5 |

| Site | Atoms | Isotropic shielding (ppm) | Span (ppm) | Skew |
| --- | --- | --- | --- | --- |
| Br1 | 4 | 1200.5 ± <0.1 | 1673.1 ± 0.1 | +0.84 |

### Shifts

Ti's mean shielding in TiBr4 is -1224.7 ppm, so Ti1 has a shift of -1224.7 − (-1341.8) = +117.1 ppm. The others follow in the same way.

| Element | Reference | Its mean shielding (ppm) |
| --- | --- | --- |
| Ti | TiBr4 | -1224.7 |
| Br | TiBr4 | 756.6 |
| Sn | SnBr4 | 2532.7 |
| Pb | PbBr2 | 8253.0 |

| Phase | Site | Reference | Shift (ppm) |
| --- | --- | --- | --- |
| F1-10 | Ti1 | TiBr4 | +117.1 ± 9.4 |
| F1-10 | Ti2 | TiBr4 | +118.7 ± 7.0 |
| F1-10 | Ti3 | TiBr4 | +117.8 ± 6.1 |
| F1-10 | Ti4 | TiBr4 | +122.4 ± 7.8 |
| F1-10 | Ti5 | TiBr4 | +122.1 ± 9.7 |
| F1-10 | Ti6 | TiBr4 | +113.8 ± 11.3 |
| F1-1 | Ti1 | TiBr4 | +123.6 ± 0.3 |
| F1-1 | Ti2 | TiBr4 | +124.5 ± 0.6 |
| F1-10 | Br1 | TiBr4 | -1136.8 ± 52.7 |
| F1-10 | Br2 | TiBr4 | -1175.8 ± 58.2 |
| F1-10 | Br3 | TiBr4 | +112.6 ± 4.3 |
| F1-10 | Br4 | TiBr4 | +128.4 ± 22.8 |
| F1-10 | Br5 | TiBr4 | +130.1 ± 21.6 |
| F1-10 | Br6 | TiBr4 | +108.8 ± 17.0 |
| F1-10 | Br7 | TiBr4 | +112.3 ± 15.2 |
| F1-10 | Br8 | TiBr4 | -389.9 ± 74.3 |
| F1-10 | Br9 | TiBr4 | +117.0 ± 3.9 |
| F1-10 | Br10 | TiBr4 | +143.9 ± 4.9 |
| F1-10 | Br11 | TiBr4 | +122.8 ± 20.4 |
| F1-10 | Br12 | TiBr4 | -1153.7 ± 43.1 |
| F1-10 | Br13 | TiBr4 | +138.4 ± 18.4 |
| F1-10 | Br14 | TiBr4 | -1129.3 ± 49.0 |
| F1-10 | Br15 | TiBr4 | -417.3 ± 96.2 |
| F1-10 | Br16 | TiBr4 | +113.2 ± 25.3 |
| F1-10 | Br17 | TiBr4 | +91.5 ± 8.8 |
| F1-10 | Br18 | TiBr4 | +132.5 ± 6.0 |
| F1-10 | Br19 | TiBr4 | -1141.2 ± 48.1 |
| F1-10 | Br20 | TiBr4 | +90.1 ± 3.4 |
| F1-10 | Br21 | TiBr4 | -362.1 ± 82.2 |
| F1-10 | Br22 | TiBr4 | +97.8 ± 4.1 |
| F1-10 | Br23 | TiBr4 | +126.3 ± 17.6 |
| F1-10 | Br24 | TiBr4 | -1144.5 ± 34.6 |
| F1-10 | Br25 | TiBr4 | -1201.0 ± 52.8 |
| F1-10 | Br26 | TiBr4 | +126.0 ± 18.4 |
| F1-10 | Br27 | TiBr4 | +109.9 ± 16.0 |
| F1-10 | Br28 | TiBr4 | +122.3 ± 13.7 |
| F1-10 | Br29 | TiBr4 | +126.0 ± 7.8 |
| F1-10 | Br30 | TiBr4 | +90.7 ± 2.4 |
| F1-10 | Br31 | TiBr4 | -1130.3 ± 26.5 |
| F1-10 | Br32 | TiBr4 | +119.8 ± 13.2 |
| F1-10 | Br33 | TiBr4 | +119.5 ± 9.6 |
| F1-10 | Br34 | TiBr4 | -367.4 ± 70.4 |
| F1-10 | Br35 | TiBr4 | +120.4 ± 13.5 |
| F1-10 | Br36 | TiBr4 | +116.8 ± 17.7 |
| F1-1 | Br1 | TiBr4 | +127.6 ± 0.7 |
| F1-1 | Br2 | TiBr4 | +115.8 ± 1.2 |
| F1-1 | Br3 | TiBr4 | -1184.5 ± 8.2 |
| F1-1 | Br4 | TiBr4 | +112.8 ± 2.9 |
| F1-1 | Br5 | TiBr4 | +121.7 ± 1.1 |
| F1-1 | Br6 | TiBr4 | +116.7 ± 0.9 |
| F1-1 | Br7 | TiBr4 | -349.4 ± 8.5 |
| F1-1 | Br8 | TiBr4 | -1181.5 ± 8.2 |
| F1-1 | Br9 | TiBr4 | +106.1 ± 2.2 |
| TiBr4 | Br1 | TiBr4 | -632.3 ± 0.3 |
| TiBr4 | Br2 | TiBr4 | +632.3 ± 0.3 |
| SnBr4 | Br1 | TiBr4 | -1134.3 ± 12.0 |
| SnBr4 | Br2 | TiBr4 | -1144.2 ± 11.1 |
| SnBr4 | Br3 | TiBr4 | -1131.0 ± 12.9 |
| SnBr4 | Br4 | TiBr4 | -1142.4 ± 11.6 |
| PbBr2 | Br1 | TiBr4 | -1408.6 ± 1.1 |
| PbBr2 | Br2 | TiBr4 | -1279.8 ± 6.8 |
| Br2 | Br1 | TiBr4 | -443.9 ± 0.5 |
| F1-10 | Sn1 | SnBr4 | +7.3 ± 17.5 |
| F1-10 | Sn2 | SnBr4 | +7.9 ± 16.9 |
| F1-1 | Sn1 | SnBr4 | +8.8 ± 2.5 |
| F1-10 | Pb1 | PbBr2 | +2142.5 ± 27.1 |
| F1-1 | Pb1 | PbBr2 | +2143.9 ± 0.6 |

### Pictures

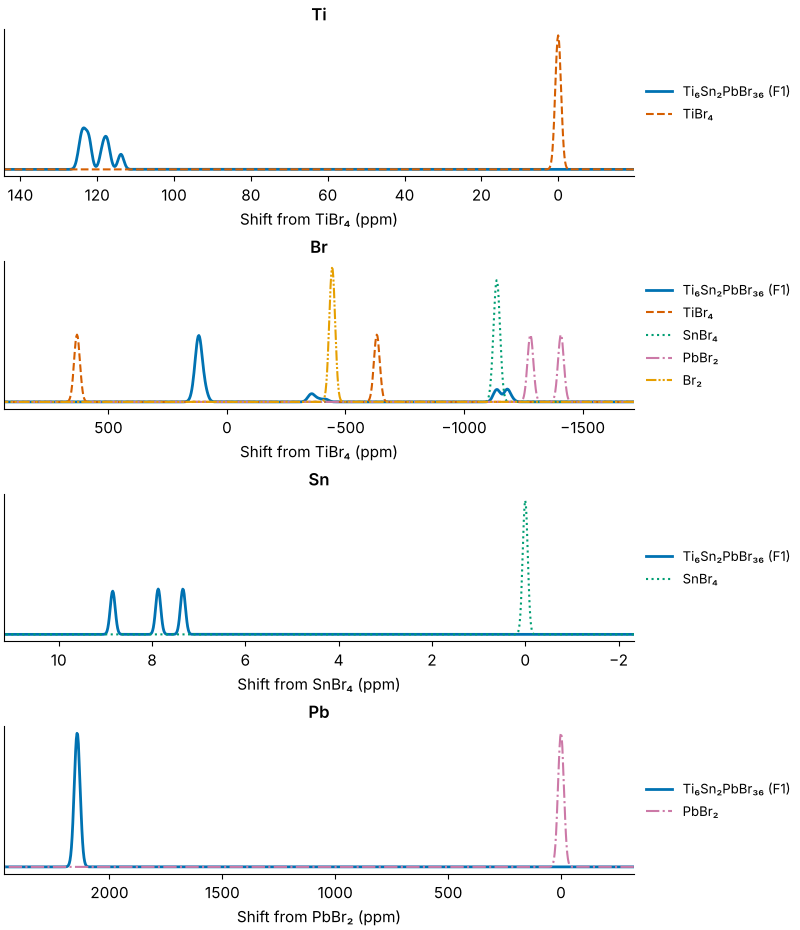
The isotropic NMR lines of Ti6Sn2PbBr36 (F1) and of its competing phases, as fast spinning would leave them, in r²SCAN-L. Areas follow the numbers of atoms. The widths are only for drawing, and quadrupolar shifts and broadening are left out.

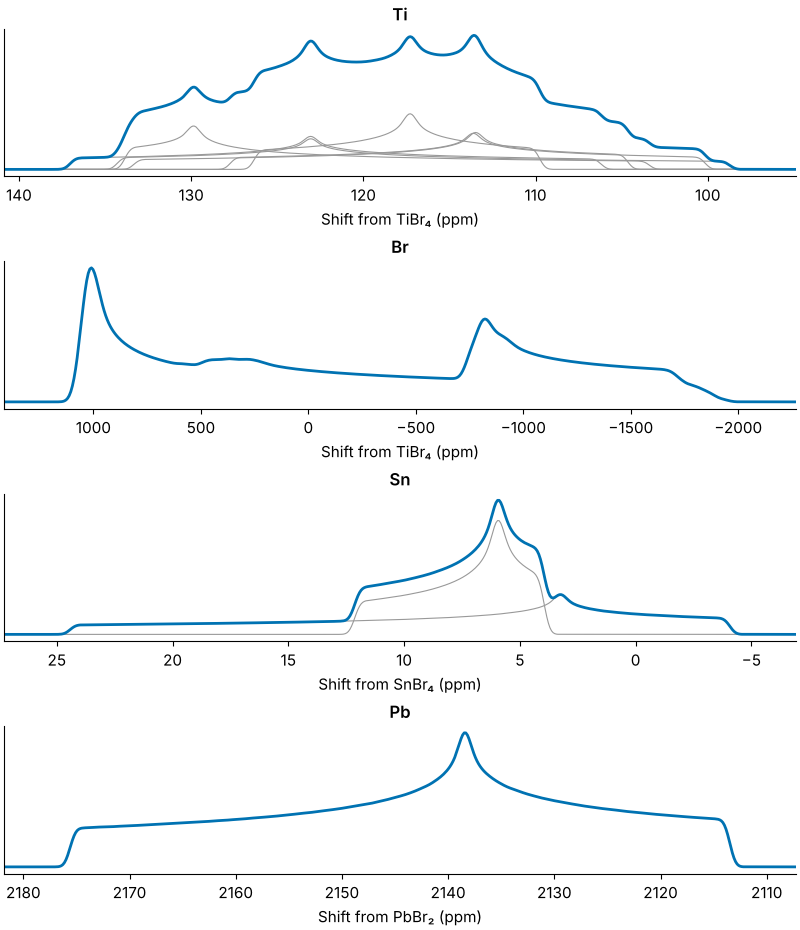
The lines of a powder of Ti6Sn2PbBr36 (F1-10) at rest, from the shieldings' anisotropy alone. Thick lines are the sums, and thin ones single sites. Quadrupolar and dipolar broadening are left out.

Each is the whole time from the start to the converged result. Like runs can differ several times over from one machine to another.

```
```

## Field gradients at the nuclei of Ti6Sn2PbBr36, polymorph F1

A nucleus with a spin above 1/2 isn't spherical, so its energy depends on its direction in the gradient of the electric field at its site. That gradient is a traceless tensor, zero at a cubic site, and comes mostly from the atom's own p and d electrons close to the nucleus. It is therefore a sensitive mark of how a site is bonded. Its principal values are ordered so that |Vxx| ≤ |Vyy| ≤ |Vzz|, and it is described by Vzz and the asymmetry η = |Vxx − Vyy|/|Vzz|. The sign of Vzz means little where η is near 1.

VASP finds the tensor from the all-electron density that the PAW method rebuilds inside each atom. The structures are held as they were relaxed in r²SCAN+rVV10, and the dispersion term, which hardly touches the density, is left out here. Each run is made in r²SCAN and again in LAK, a meta-GGA of another design, and the difference is the error bar. Each functional has its own zero of total energy, so the two energies can't be compared. The bar shows how far a value hangs on the functional, and leaves out the error of the structure, vibrations and spin–orbit coupling. Like atoms' values are averaged. A gradient under 0.005×10²¹ V/m² is within the numerical noise, and gets no η or coupling.

The coupling C_Q = eQVzz/h sets the levels of H = h C_Q [3Iz² − I(I + 1) + η(Ix² − Iy²)]/(4I(2I − 1)), whose transitions in no magnetic field are the lines of quadrupole resonance. Nuclear constants, which are inputs: ⁴⁹Ti, spin 7/2, Q = 247 mb; ⁷⁹Br, spin 3/2, Q = 308.7 mb; ¹¹⁹Sn's excited level, Q = -132 mb, Eγ = 23.87 keV. The usual NMR nuclei of Pb have no quadrupole moment, so their gradients split no NMR line.

Orderings of polymorph F1: F1-10, P1, 45 atoms, standing for orderings with 51% of the polymorph's weight at 300 K; F1-1, I222, 45 atoms, standing for orderings with 25% of the polymorph's weight at 300 K.

For reference, TiBr4, SnBr4, PbBr2 and Br2 are relaxed in the same way and put through the same calculation. They made up the lowest mixture of competing phases at 0 K in the learned potential of the structure search. DFT may favour another mixture, so a sample that split could hold other phases, with other spectra.

### Ti6Sn2PbBr36, polymorph F1, ordering F1-10

Within 0.02 Å its space group is P1, and its cell of 45 atoms has these vectors in Å, which fix x, y and z: a₁ = (11.0404, -0.0040, -0.0087); a₂ = (5.4904, 11.8692, 0.0134); a₃ = (5.5001, 0.0945, 11.8621). Each atom's number in VASP's tables for this cell (a supercell has its own), its site and its fractional coordinates are:

```
  1 Ti1   0.33212 0.33417 0.99994
  2 Ti2   0.16709 0.83262 0.83370
  3 Ti3   0.00130 0.66708 0.33172
  4 Ti4   0.83326 0.16679 0.16686
  5 Ti5   0.66629 0.66575 0.00028
  6 Ti6   0.66665 0.00017 0.66730
  7 Br1   0.78858 0.32811 0.83321
  8 Br2   0.54772 0.83602 0.33925
  9 Br3   0.79078 0.00722 0.16723
 10 Br4   0.71268 0.15833 0.66497
 11 Br5   0.80157 0.66734 0.49284
 12 Br6   0.37961 0.49178 0.99765
 13 Br7   0.62613 0.66523 0.83968
 14 Br8   0.54779 0.49935 0.67515
 15 Br9   0.63268 0.32589 0.16482
 16 Br10  0.36738 0.83472 0.67434
 17 Br11  0.62191 0.00254 0.50841
 18 Br12  0.37393 0.17117 0.33484
 19 Br13  0.46533 0.66267 0.15828
 20 Br14  0.21220 0.16656 0.67045
 21 Br15  0.45201 0.32525 0.50299
 22 Br16  0.53231 0.17312 0.99861
 23 Br17  0.46523 0.00157 0.82732
 24 Br18  0.20300 0.50743 0.32994
 25 Br19  0.29260 0.99650 0.16488
 26 Br20  0.20978 0.83230 0.99325
 27 Br21  0.27973 0.67648 0.49783
 28 Br22  0.03469 0.16728 0.00777
 29 Br23  0.28535 0.33760 0.84189
 30 Br24  0.04083 0.50360 0.66880
 31 Br25  0.11861 0.99657 0.49995
 32 Br26  0.86746 0.50788 0.00342
 33 Br27  0.12428 0.67290 0.83499
 34 Br28  0.04515 0.82646 0.32915
 35 Br29  0.13086 0.33593 0.16025
 36 Br30  0.86673 0.83941 0.66696
 37 Br31  0.95728 0.33247 0.49627
 38 Br32  0.87508 0.16621 0.32686
 39 Br33  0.96567 0.99148 0.83323
 40 Br34  0.71962 0.50184 0.32391
 41 Br35  0.95485 0.66963 0.17349
 42 Br36  0.70603 0.82613 0.00233
 43 Sn1   0.33313 0.00033 0.33491
 44 Sn2   0.00007 0.33355 0.66578
 45 Pb1   0.49953 0.50098 0.50014
```

(This table is printed above, under “NMR shieldings of Ti6Sn2PbBr36, polymorph F1”.)

The main run is in r²SCAN, on a 3×2×2 mesh of k-points. Its settings, its last cycles and its gradients are:

```
ENCUT = 600
LASPH = True
EDIFF = 9e-06
ISMEAR = 0
SIGMA = 0.03
METAGGA = R2SCAN
LEFG = True

       N       E                     dE             d eps       ncg     rms          rms(c)
DAV:  10    -0.725412642652E+03    0.16781E-04   -0.73251E-06  2880   0.401E-02    0.130E-02
DAV:  11    -0.725412652809E+03   -0.10157E-04   -0.10241E-05  2880   0.285E-02    0.487E-03
DAV:  12    -0.725412655369E+03   -0.25602E-05   -0.77366E-06  2880   0.421E-02
   1 F= -.72541266E+03 E0= -.72541266E+03  d E =-.667973E-38

Electric field gradients (V/A^2)
---------------------------------------------------------------------
 ion       V_xx      V_yy      V_zz      V_xy      V_xz      V_yz
---------------------------------------------------------------------
   1      -1.363     0.855     0.508     0.573     0.012    -0.252
   2      -2.108     1.156     0.952    -0.320     0.426    -0.065
   3      -0.489     0.109     0.379     0.731     0.540    -0.327
   4      -1.864     1.177     0.687     0.004    -0.347    -0.621
   5      -1.553     1.163     0.390    -0.344    -0.744     0.020
   6      -0.525     0.079     0.446    -0.125     0.188    -0.080
   7       8.411  -262.619   254.208     9.638  -377.856   -17.105
   8      29.582   235.088  -264.670  -390.319    10.879   -12.491
   9       2.078    63.859   -65.937    96.535     1.684    -1.150
  10       1.421    64.193   -65.614    93.737    -3.267    -1.668
  11      -0.260   -69.780    70.040    -3.737   -94.945    -1.493
  12       2.377    61.274   -63.650    95.229    -3.785    -1.608
  13      -1.332   -65.251    66.583     5.079    96.832     1.995
  14       3.864  -301.289   297.425     0.085   430.947    -8.106
  15       0.591    62.432   -63.022   -97.375    -0.795    -1.491
  16      -1.255   -62.765    64.020     0.592   -97.638    -1.233
  17       0.876   -63.766    62.890    -3.228    93.317    -0.555
  18      -6.325   272.285  -265.960   381.677     6.333    -1.296
  19       0.985   -65.313    64.328     2.512   -96.261    -1.705
  20      11.907   253.193  -265.101  -379.277    11.405   -18.624
  21      -1.749   300.374  -298.625   427.846    -3.476   -15.419
  22      -1.771    69.894   -68.123   -95.033    -2.871    -1.098
  23      -0.576   -68.019    68.595    -4.389   -95.574     0.032
  24       1.180    67.404   -68.585   -97.411    -3.261    -0.457
  25      -1.227  -265.895   267.123    15.527   381.029    15.688
  26       0.772   -64.085    63.313     2.223    96.964     0.301
  27      -5.051   299.578  -294.527  -429.904     1.116   -11.808
  28       0.382   -63.085    62.703    -2.637   -97.674    -0.834
  29       1.888   -64.242    62.355    -2.752    95.354    -2.651
  30      -1.991   272.828  -270.837   382.306    13.084    10.392
  31      26.693  -262.488   235.795    10.486  -387.755    -7.800
  32       1.687    61.000   -62.687   -96.282     4.163    -2.540
  33      -0.099    64.223   -64.125    96.915     1.184    -0.526
  34       2.032    63.184   -65.217    92.669     0.608    -3.079
  35      -1.731   -65.758    67.488    -4.325   -97.619     2.036
  36      -2.092    69.138   -67.046   -95.561    -4.029    -0.663
  37       3.458  -272.204   268.746    11.752   386.010     6.459
  38       1.014   -65.614    64.600     3.216    96.651     1.119
  39       0.226    62.723   -62.949   -98.094     0.544    -1.384
  40      -7.346  -294.377   301.723    -2.404  -425.062    -1.834
  41       3.554   -66.025    62.471     0.827    93.349    -1.546
  42      -1.001    67.900   -66.899    96.867     4.432     1.189
  43      -6.906     2.351     4.555     0.791     0.864     0.410
  44      -2.429     1.379     1.050    -1.451    -2.633     0.813
  45      -3.694     1.371     2.323     0.294    -3.077     2.042
```

For an error bar it is repeated in LAK, on a 3×2×2 mesh of k-points. Its settings, its last cycles and its gradients are:

```
ENCUT = 600
LASPH = True
EDIFF = 9e-06
ISMEAR = 0
SIGMA = 0.03
METAGGA = LAK
LEFG = True

       N       E                     dE             d eps       ncg     rms          rms(c)
DAV:   9     0.667841291370E+03    0.58510E-04   -0.17900E-04  6888   0.865E-02    0.167E-02
DAV:  10     0.667841314972E+03    0.23602E-04   -0.13496E-05  3048   0.411E-02    0.577E-03
DAV:  11     0.667841319752E+03    0.47799E-05   -0.92843E-06  2880   0.423E-02
   1 F= 0.66784132E+03 E0= 0.66784132E+03  d E =-.659016E-33

Electric field gradients (V/A^2)
---------------------------------------------------------------------
 ion       V_xx      V_yy      V_zz      V_xy      V_xz      V_yz
---------------------------------------------------------------------
   1      -1.379     0.796     0.583     0.583     0.022    -0.249
   2      -2.160     1.175     0.985    -0.279     0.388    -0.047
   3      -0.484     0.204     0.279     0.764     0.546    -0.320
   4      -1.977     1.235     0.742    -0.021    -0.298    -0.625
   5      -1.571     1.137     0.435    -0.349    -0.751     0.017
   6      -0.576     0.112     0.464    -0.089     0.263    -0.081
   7       7.630  -253.866   246.237    10.535  -366.165   -16.030
   8      28.406   227.178  -255.584  -377.256    10.662   -12.233
   9       2.211    63.465   -65.676    96.912     2.348    -1.172
  10       1.469    64.095   -65.564    93.941    -3.161    -1.998
  11      -0.274   -70.069    70.343    -3.978   -95.787    -1.297
  12       2.916    61.586   -64.502    95.351    -3.482    -1.773
  13      -1.391   -65.564    66.955     5.191    97.061     1.779
  14       3.789  -292.793   289.005     1.145   419.794    -7.829
  15       0.564    62.456   -63.020   -98.074    -1.034    -1.263
  16      -1.153   -62.795    63.948     0.032   -98.104    -1.324
  17       1.464   -64.673    63.209    -3.002    93.437    -0.813
  18      -6.213   264.123  -257.910   369.719     6.323    -1.301
  19       0.948   -65.229    64.281     2.829   -96.320    -1.543
  20      10.954   245.220  -256.174  -367.510    12.451   -17.311
  21      -1.802   292.226  -290.424   416.685    -2.481   -14.829
  22      -1.748    70.124   -68.376   -95.787    -3.186    -1.047
  23      -0.491   -68.164    68.656    -4.662   -96.191     0.197
  24       1.416    67.388   -68.804   -97.875    -3.879    -0.678
  25      -1.076  -257.683   258.758    15.517   369.269    15.050
  26       0.740   -63.741    63.001     2.697    97.245     0.176
  27      -4.965   291.060  -286.095  -419.376     0.354   -11.560
  28       0.199   -62.761    62.562    -2.985   -98.255    -0.776
  29       2.038   -64.266    62.229    -2.882    95.307    -2.658
  30      -1.691   264.219  -262.528   370.447    13.414    10.211
  31      26.670  -255.249   228.579    10.325  -375.032    -7.397
  32       2.337    61.431   -63.768   -96.292     4.231    -2.455
  33      -0.114    63.844   -63.730    97.199     1.454    -0.540
  34       1.851    63.323   -65.174    93.107    -0.334    -2.539
  35      -1.693   -66.032    67.725    -4.693   -97.905     1.694
  36      -2.042    69.333   -67.291   -96.032    -4.017    -0.599
  37       3.637  -263.858   260.221    12.153   373.976     6.459
  38       1.099   -65.374    64.275     3.532    96.905     1.079
  39       0.381    62.625   -63.006   -98.487    -0.216    -1.552
  40      -7.119  -286.535   293.654    -2.985  -414.850    -1.561
  41       3.272   -65.893    62.621     0.145    94.039    -1.292
  42      -0.989    68.128   -67.139    97.321     4.784     1.235
  43      -6.870     2.366     4.504     0.727     0.907     0.443
  44      -2.389     1.348     1.041    -1.421    -2.539     0.826
  45      -3.858     1.363     2.494     0.208    -3.204     1.948
```

At Br8, atom 14 of the table, the tensor's principal values are -297.91, -308.03 and 605.95 V/Å². As 1 V/Å² is 10²⁰ V/m², Vzz = 60.595×10²¹ V/m², and η = |-29.791 − (-30.803)|/60.595 = 0.02. Its coupling is C_Q = eQVzz/h = 0.02418 × (308.7) × (60.595) = 452.301 MHz. At Sn1 the Mössbauer line splits by (e|QVzz|/2)√(1 + η²/3) c/Eγ = (132×10⁻³¹ × 0.703×10²¹/2) × 1.019 × c/(23.87×10³) = 0.06 mm/s.

| Site | Atoms | Vzz (10²¹ V/m²) | η |
| --- | --- | --- | --- |
| Ti1 | 1 | -0.150 ± 0.002 | 0.45 ± 0.07 |
| Ti2 | 1 | -0.219 ± 0.003 | 0.13 ± 0.02 |
| Ti3 | 1 | -0.123 ± 0.001 | 0.05 ± 0.08 |
| Ti4 | 1 | -0.191 ± 0.010 | 0.68 ± 0.03 |
| Ti5 | 1 | -0.184 ± 0.002 | 0.33 ± 0.04 |
| Ti6 | 1 | -0.058 ± 0.007 | 0.75 ± 0.05 |
| Br1 | 1 | +52.913 ± 1.661 | 0.01 ± <0.01 |
| Br2 | 1 | +53.629 ± 1.804 | 0.01 ± <0.01 |
| Br3 | 1 | +13.433 ± 0.015 | 0.04 ± 0.01 |
| Br4 | 1 | +13.171 ± 0.015 | 0.03 ± <0.01 |
| Br5 | 1 | +13.614 ± 0.099 | 0.06 ± <0.01 |
| Br6 | 1 | +13.157 ± 0.051 | 0.04 ± 0.01 |
| Br7 | 1 | +13.534 ± 0.044 | 0.06 ± <0.01 |
| Br8 | 1 | +60.595 ± 1.616 | 0.02 ± <0.01 |
| Br9 | 1 | +13.368 ± 0.067 | 0.06 ± <0.01 |
| Br10 | 1 | +13.434 ± 0.043 | 0.07 ± <0.01 |
| Br11 | 1 | +13.024 ± 0.053 | 0.04 ± 0.01 |
| Br12 | 1 | +53.929 ± 1.668 | 0.03 ± <0.01 |
| Br13 | 1 | +13.403 ± 0.001 | 0.03 ± <0.01 |
| Br14 | 1 | +53.115 ± 1.675 | 0.01 ± <0.01 |
| Br15 | 1 | +60.328 ± 1.600 | 0.02 ± <0.01 |
| Br16 | 1 | +13.563 ± 0.087 | 0.04 ± <0.01 |
| Br17 | 1 | +13.568 ± 0.066 | 0.05 ± <0.01 |
| Br18 | 1 | +13.719 ± 0.051 | 0.04 ± 0.01 |
| Br19 | 1 | +53.750 ± 1.662 | 0.02 ± <0.01 |
| Br20 | 1 | +13.394 ± 0.006 | 0.05 ± 0.01 |
| Br21 | 1 | +60.347 ± 1.559 | 0.03 ± <0.01 |
| Br22 | 1 | +13.407 ± 0.040 | 0.07 ± 0.01 |
| Br23 | 1 | +13.223 ± 0.007 | 0.03 ± <0.01 |
| Br24 | 1 | +54.198 ± 1.681 | 0.02 ± <0.01 |
| Br25 | 1 | +53.305 ± 1.685 | 0.02 ± <0.01 |
| Br26 | 1 | +13.219 ± 0.052 | 0.06 ± 0.01 |
| Br27 | 1 | +13.417 ± 0.002 | 0.05 ± 0.01 |
| Br28 | 1 | +13.021 ± 0.045 | 0.04 ± 0.02 |
| Br29 | 1 | +13.654 ± 0.044 | 0.05 ± <0.01 |
| Br30 | 1 | +13.552 ± 0.059 | 0.06 ± <0.01 |
| Br31 | 1 | +54.445 ± 1.696 | 0.02 ± <0.01 |
| Br32 | 1 | +13.459 ± 0.006 | 0.04 ± 0.01 |
| Br33 | 1 | +13.444 ± 0.036 | 0.06 ± <0.01 |
| Br34 | 1 | +59.947 ± 1.494 | 0.02 ± <0.01 |
| Br35 | 1 | +13.090 ± 0.066 | 0.03 ± 0.01 |
| Br36 | 1 | +13.632 ± 0.059 | 0.05 ± <0.01 |
| Sn1 | 1 | -0.703 ± 0.004 | 0.34 ± <0.01 |
| Sn2 | 1 | -0.400 ± 0.011 | 0.73 ± 0.01 |
| Pb1 | 1 | -0.517 ± 0.016 | 0.79 ± 0.01 |

| Site | Nucleus | C_Q (MHz) | Lines with no applied or hyperfine field (MHz) |
| --- | --- | --- | --- |
| Ti1 | ⁴⁹Ti | -0.899 ± 0.014 | 0.100, 0.120, 0.188 |
| Ti2 | ⁴⁹Ti | -1.31 ± 0.02 | 0.10, 0.19, 0.28 |
| Ti3 | ⁴⁹Ti | -0.733 ± 0.008 | 0.053, 0.105, 0.157 |
| Ti4 | ⁴⁹Ti | -1.14 ± 0.06 | 0.17, 0.15, 0.23 |
| Ti5 | ⁴⁹Ti | -1.10 ± 0.01 | 0.10, 0.15, 0.23 |
| Ti6 | ⁴⁹Ti | -0.345 ± 0.040 | 0.054, 0.045, 0.070 |
| Br1 | ⁷⁹Br | +395.0 ± 12.4 | 197.5 |
| Br2 | ⁷⁹Br | +400.3 ± 13.5 | 200.2 |
| Br3 | ⁷⁹Br | +100.3 ± 0.1 | 50.1 |
| Br4 | ⁷⁹Br | +98.3 ± 0.1 | 49.2 |
| Br5 | ⁷⁹Br | +101.6 ± 0.7 | 50.8 |
| Br6 | ⁷⁹Br | +98.2 ± 0.4 | 49.1 |
| Br7 | ⁷⁹Br | +101.0 ± 0.3 | 50.5 |
| Br8 | ⁷⁹Br | +452.3 ± 12.1 | 226.2 |
| Br9 | ⁷⁹Br | +99.8 ± 0.5 | 49.9 |
| Br10 | ⁷⁹Br | +100.3 ± 0.3 | 50.2 |
| Br11 | ⁷⁹Br | +97.2 ± 0.4 | 48.6 |
| Br12 | ⁷⁹Br | +402.5 ± 12.4 | 201.3 |
| Br13 | ⁷⁹Br | +100.0 ± <0.1 | 50.0 |
| Br14 | ⁷⁹Br | +396.5 ± 12.5 | 198.2 |
| Br15 | ⁷⁹Br | +450.3 ± 11.9 | 225.2 |
| Br16 | ⁷⁹Br | +101.2 ± 0.6 | 50.6 |
| Br17 | ⁷⁹Br | +101.3 ± 0.5 | 50.7 |
| Br18 | ⁷⁹Br | +102.4 ± 0.4 | 51.2 |
| Br19 | ⁷⁹Br | +401.2 ± 12.4 | 200.6 |
| Br20 | ⁷⁹Br | +100.0 ± <0.1 | 50.0 |
| Br21 | ⁷⁹Br | +450.5 ± 11.6 | 225.3 |
| Br22 | ⁷⁹Br | +100.1 ± 0.3 | 50.1 |
| Br23 | ⁷⁹Br | +98.7 ± 0.1 | 49.4 |
| Br24 | ⁷⁹Br | +404.6 ± 12.5 | 202.3 |
| Br25 | ⁷⁹Br | +397.9 ± 12.6 | 199.0 |
| Br26 | ⁷⁹Br | +98.7 ± 0.4 | 49.4 |
| Br27 | ⁷⁹Br | +100.2 ± <0.1 | 50.1 |
| Br28 | ⁷⁹Br | +97.2 ± 0.3 | 48.6 |
| Br29 | ⁷⁹Br | +101.9 ± 0.3 | 51.0 |
| Br30 | ⁷⁹Br | +101.2 ± 0.4 | 50.6 |
| Br31 | ⁷⁹Br | +406.4 ± 12.7 | 203.2 |
| Br32 | ⁷⁹Br | +100.5 ± <0.1 | 50.2 |
| Br33 | ⁷⁹Br | +100.3 ± 0.3 | 50.2 |
| Br34 | ⁷⁹Br | +447.5 ± 11.1 | 223.7 |
| Br35 | ⁷⁹Br | +97.7 ± 0.5 | 48.9 |
| Br36 | ⁷⁹Br | +101.8 ± 0.4 | 50.9 |

| Site | Nucleus | Quadrupole splitting (mm/s) |
| --- | --- | --- |
| Sn1 | ¹¹⁹Sn | 0.06 ± <0.01 |
| Sn2 | ¹¹⁹Sn | 0.04 ± <0.01 |

### Ti6Sn2PbBr36, polymorph F1, ordering F1-1

Within 0.02 Å its space group is I222, and its cell of 45 atoms has these vectors in Å, which fix x, y and z: a₁ = (11.0453, 0.0000, 0.0000); a₂ = (-5.5227, 8.3667, 8.4044); a₃ = (5.5227, -8.3667, 8.4044). Each atom's number in VASP's tables for this cell (a supercell has its own), its site and its fractional coordinates are:

```
  1 Ti1   0.66720 0.00077 0.66602
  2 Ti1   0.33280 0.66602 0.00077
  3 Ti2   0.66744 0.66744 0.33256
  4 Ti2   0.33256 0.33256 0.66744
  5 Ti1   0.66755 0.33398 0.99923
  6 Ti1   0.33245 0.99923 0.33398
  7 Br1   0.62388 0.67062 0.17450
  8 Br2   0.87226 0.15845 0.66294
  9 Br3   0.95571 0.00129 0.83123
 10 Br2   0.37674 0.84155 0.33706
 11 Br4   0.29303 0.33077 0.50616
 12 Br5   0.37704 0.50821 0.00356
 13 Br6   0.46863 0.33570 0.16061
 14 Br7   0.22342 0.50247 0.32505
 15 Br8   0.78527 0.66436 0.83464
 16 Br8   0.04445 0.16536 0.33564
 17 Br5   0.12761 0.99644 0.49179
 18 Br6   0.70646 0.83939 0.66430
 19 Br2   0.62326 0.33706 0.84155
 20 Br1   0.87224 0.82550 0.32938
 21 Br7   0.95399 0.67494 0.49753
 22 Br9   0.53171 0.82736 0.00265
 23 Br9   0.29300 0.99735 0.17265
 24 Br4   0.53158 0.49384 0.66923
 25 Br9   0.46829 0.00265 0.82736
 26 Br3   0.21436 0.16878 0.99871
 27 Br7   0.77658 0.32505 0.50247
 28 Br3   0.04429 0.83122 0.00129
 29 Br2   0.12774 0.66294 0.15845
 30 Br4   0.70697 0.50616 0.33077
 31 Br5   0.62296 0.00356 0.50821
 32 Br5   0.87239 0.49179 0.99644
 33 Br8   0.95555 0.33564 0.16536
 34 Br1   0.37612 0.17450 0.67062
 35 Br6   0.29354 0.66430 0.83939
 36 Br6   0.53137 0.16061 0.33570
 37 Br4   0.46842 0.66923 0.49384
 38 Br8   0.21473 0.83464 0.66436
 39 Br3   0.78564 0.99871 0.16877
 40 Br7   0.04601 0.49753 0.67495
 41 Br1   0.12776 0.32938 0.82550
 42 Br9   0.70700 0.17265 0.99735
 43 Sn1   0.00000 0.16727 0.16727
 44 Sn1   0.00000 0.83273 0.83273
 45 Pb1   0.00000 0.50000 0.50000
```

(This table is printed above, under “NMR shieldings of Ti6Sn2PbBr36, polymorph F1”.)

The main run is in r²SCAN, on a 3×2×2 mesh of k-points. Its settings, its last cycles and its gradients are:

```
ENCUT = 600
LASPH = True
EDIFF = 9e-06
ISMEAR = 0
SIGMA = 0.03
METAGGA = R2SCAN
LEFG = True

       N       E                     dE             d eps       ncg     rms          rms(c)
DAV:   8    -0.725416513718E+03    0.28715E-03   -0.53259E-04  5304   0.293E-01    0.288E-02
DAV:   9    -0.725416490363E+03    0.23354E-04   -0.27456E-04  4856   0.552E-02    0.189E-02
DAV:  10    -0.725416493275E+03   -0.29121E-05   -0.92328E-06  2160   0.303E-02
   1 F= -.72541649E+03 E0= -.72541649E+03  d E =-.725275E-48

Electric field gradients (V/A^2)
---------------------------------------------------------------------
 ion       V_xx      V_yy      V_zz      V_xy      V_xz      V_yz
---------------------------------------------------------------------
   1      -1.282     0.525     0.758    -0.117     0.559    -0.048
   2      -1.282     0.525     0.758    -0.117    -0.558     0.046
   3      -1.019     0.247     0.772     0.001     1.037    -0.002
   4      -1.019     0.247     0.772     0.001    -1.036    -0.000
   5      -1.283     0.525     0.758     0.128     0.554     0.047
   6      -1.283     0.525     0.758     0.128    -0.553    -0.049
   7       2.613     3.452    -6.064   -68.237    66.746   -61.866
   8       2.034     2.920    -4.954    70.306    66.285    61.797
   9       3.290     4.477    -7.767  -271.961  -269.628   262.340
  10       2.035     2.920    -4.954   -70.306   -66.286    61.797
  11       0.053    -0.388     0.335   -65.026    71.458   -67.683
  12       1.555     2.803    -4.357   -70.447   -66.238    60.365
  13      -0.845    -0.570     1.414    64.652   -72.023   -67.230
  14       3.999    10.359   -14.359   309.334  -301.032  -295.559
  15       4.471     5.119    -9.590   274.354   269.007   261.674
  16       4.471     5.119    -9.590  -274.353   269.007  -261.674
  17       1.554     2.803    -4.357    70.447   -66.238   -60.365
  18      -0.844    -0.570     1.414   -64.651   -72.023    67.230
  19       2.034     2.920    -4.954   -70.306    66.286   -61.797
  20       2.613     3.451    -6.064    68.237    66.745    61.866
  21       3.999    10.359   -14.358  -309.333  -301.032   295.559
  22      -0.628    -0.300     0.927    64.856    71.456    67.763
  23      -0.628    -0.300     0.927   -64.855    71.456   -67.763
  24       0.053    -0.388     0.335    65.027    71.458    67.683
  25      -0.628    -0.300     0.927    64.856   -71.456   -67.763
  26       3.290     4.477    -7.767   271.961  -269.628  -262.340
  27       3.999    10.359   -14.359   309.334   301.032   295.559
  28       3.290     4.477    -7.767  -271.961   269.628  -262.340
  29       2.034     2.920    -4.954    70.306   -66.285   -61.797
  30       0.053    -0.388     0.335   -65.026   -71.458    67.683
  31       1.554     2.803    -4.357   -70.447    66.238   -60.365
  32       1.554     2.803    -4.357    70.447    66.238    60.365
  33       4.471     5.119    -9.590  -274.353  -269.007   261.674
  34       2.613     3.451    -6.064   -68.237   -66.745    61.866
  35      -0.844    -0.570     1.414   -64.651    72.023   -67.230
  36      -0.845    -0.570     1.414    64.651    72.023    67.230
  37       0.053    -0.388     0.335    65.027   -71.458   -67.683
  38       4.471     5.119    -9.590   274.354  -269.007  -261.674
  39       3.290     4.477    -7.767   271.961   269.628   262.340
  40       3.999    10.359   -14.358  -309.333   301.032  -295.559
  41       2.613     3.451    -6.064    68.237   -66.745   -61.866
  42      -0.627    -0.300     0.927   -64.855   -71.455    67.763
  43      -4.464     0.142     4.322     0.429     0.000    -0.000
  44      -4.464     0.142     4.322    -0.426     0.000    -0.000
  45     -11.596    -2.224    13.819     0.000     0.000    -0.000
```

For an error bar it is repeated in LAK, on a 3×2×2 mesh of k-points. Its settings, its last cycles and its gradients are:

```
ENCUT = 600
LASPH = True
EDIFF = 9e-06
ISMEAR = 0
SIGMA = 0.03
METAGGA = LAK
LEFG = True

       N       E                     dE             d eps       ncg     rms          rms(c)
DAV:  10     0.667826035272E+03    0.14961E-04   -0.11651E-04  4480   0.466E-02    0.807E-03
DAV:  11     0.667826046267E+03    0.10995E-04   -0.51041E-06  2160   0.322E-02    0.424E-03
DAV:  12     0.667826051234E+03    0.49670E-05   -0.56936E-06  2160   0.245E-02
   1 F= 0.66782605E+03 E0= 0.66782605E+03  d E =-.305893E-25

Electric field gradients (V/A^2)
---------------------------------------------------------------------
 ion       V_xx      V_yy      V_zz      V_xy      V_xz      V_yz
---------------------------------------------------------------------
   1      -1.285     0.486     0.799    -0.115     0.608    -0.040
   2      -1.285     0.486     0.799    -0.115    -0.607     0.037
   3      -1.008     0.181     0.826     0.002     1.076    -0.003
   4      -1.008     0.181     0.826     0.002    -1.075    -0.000
   5      -1.286     0.486     0.800     0.128     0.603     0.038
   6      -1.286     0.486     0.800     0.128    -0.602    -0.042
   7       2.522     3.030    -5.552   -69.257    66.413   -62.307
   8       2.145     2.668    -4.814    70.770    66.103    62.160
   9       2.931     4.362    -7.293  -262.953  -261.664   253.288
  10       2.146     2.668    -4.814   -70.769   -66.104    62.159
  11       0.187    -0.173    -0.014   -65.007    72.079   -67.984
  12       1.960     2.377    -4.338   -70.811   -66.101    61.153
  13      -0.749    -0.273     1.022    64.701   -72.509   -67.631
  14       3.738    10.031   -13.768   300.855  -293.997  -287.129
  15       4.143     4.936    -9.079   265.302   261.013   252.584
  16       4.143     4.936    -9.080  -265.301   261.014  -252.584
  17       1.960     2.378    -4.338    70.812   -66.101   -61.153
  18      -0.748    -0.274     1.022   -64.699   -72.509    67.630
  19       2.146     2.668    -4.814   -70.769    66.104   -62.159
  20       2.522     3.030    -5.552    69.258    66.413    62.307
  21       3.738    10.030   -13.768  -300.853  -293.996   287.129
  22      -0.475    -0.119     0.595    64.852    72.039    68.080
  23      -0.475    -0.119     0.595   -64.850    72.039   -68.080
  24       0.186    -0.172    -0.014    65.009    72.079    67.984
  25      -0.476    -0.119     0.595    64.852   -72.039   -68.080
  26       2.931     4.361    -7.292   262.954  -261.664  -253.289
  27       3.738    10.031   -13.768   300.855   293.997   287.129
  28       2.931     4.362    -7.293  -262.953   261.664  -253.289
  29       2.145     2.669    -4.814    70.770   -66.103   -62.160
  30       0.187    -0.173    -0.014   -65.007   -72.079    67.984
  31       1.960     2.377    -4.338   -70.811    66.101   -61.153
  32       1.960     2.378    -4.338    70.811    66.101    61.153
  33       4.143     4.936    -9.080  -265.301  -261.014   252.584
  34       2.522     3.030    -5.552   -69.257   -66.413    62.307
  35      -0.748    -0.274     1.022   -64.699    72.509   -67.630
  36      -0.749    -0.273     1.022    64.701    72.509    67.631
  37       0.186    -0.172    -0.014    65.009   -72.079   -67.984
  38       4.143     4.936    -9.079   265.302  -261.013  -252.584
  39       2.931     4.361    -7.292   262.954   261.664   253.289
  40       3.738    10.030   -13.768  -300.853   293.997  -287.129
  41       2.522     3.030    -5.552    69.259   -66.413   -62.307
  42      -0.475    -0.120     0.595   -64.850   -72.039    68.080
  43      -4.370     0.120     4.249     0.403     0.000    -0.000
  44      -4.370     0.120     4.249    -0.399     0.000    -0.000
  45     -11.656    -1.851    13.506     0.002     0.000    -0.000
```

At Br7, atom 14 of the table, the tensor's principal values are -297.12, -307.09 and 604.21 V/Å². As 1 V/Å² is 10²⁰ V/m², Vzz = 60.421×10²¹ V/m², and η = |-29.712 − (-30.709)|/60.421 = 0.02. Its coupling is C_Q = eQVzz/h = 0.02418 × (308.7) × (60.421) = 451.002 MHz. At Sn1 the Mössbauer line splits by (e|QVzz|/2)√(1 + η²/3) c/Eγ = (132×10⁻³¹ × 0.450×10²¹/2) × 1.132 × c/(23.87×10³) = 0.04 mm/s.

| Site | Atoms | Vzz (10²¹ V/m²) | η |
| --- | --- | --- | --- |
| Ti1 | 4 | -0.143 ± 0.002 | 0.28 ± 0.06 |
| Ti2 | 2 | -0.149 ± 0.001 | 0.67 ± 0.09 |
| Br1 | 4 | +13.144 ± 0.076 | 0.05 ± 0.01 |
| Br2 | 4 | +13.248 ± 0.043 | 0.05 ± <0.01 |
| Br3 | 4 | +53.605 ± 1.735 | 0.02 ± <0.01 |
| Br4 | 4 | +13.615 ± 0.060 | 0.05 ± 0.01 |
| Br5 | 4 | +13.160 ± 0.068 | 0.07 ± 0.01 |
| Br6 | 4 | +13.601 ± 0.062 | 0.06 ± 0.01 |
| Br7 | 4 | +60.421 ± 1.598 | 0.02 ± <0.01 |
| Br8 | 4 | +53.685 ± 1.743 | 0.02 ± <0.01 |
| Br9 | 4 | +13.610 ± 0.060 | 0.05 ± 0.01 |
| Sn1 | 2 | -0.450 ± 0.010 | 0.92 ± 0.01 |
| Pb1 | 1 | +1.382 ± 0.031 | 0.68 ± 0.05 |

| Site | Nucleus | C_Q (MHz) | Lines with no applied or hyperfine field (MHz) |
| --- | --- | --- | --- |
| Ti1 | ⁴⁹Ti | -0.854 ± 0.014 | 0.076, 0.118, 0.182 |
| Ti2 | ⁴⁹Ti | -0.892 ± 0.007 | 0.128, 0.116, 0.182 |
| Br1 | ⁷⁹Br | +98.1 ± 0.6 | 49.1 |
| Br2 | ⁷⁹Br | +98.9 ± 0.3 | 49.5 |
| Br3 | ⁷⁹Br | +400.1 ± 13.0 | 200.1 |
| Br4 | ⁷⁹Br | +101.6 ± 0.5 | 50.8 |
| Br5 | ⁷⁹Br | +98.2 ± 0.5 | 49.2 |
| Br6 | ⁷⁹Br | +101.5 ± 0.5 | 50.8 |
| Br7 | ⁷⁹Br | +451.0 ± 11.9 | 225.5 |
| Br8 | ⁷⁹Br | +400.7 ± 13.0 | 200.4 |
| Br9 | ⁷⁹Br | +101.6 ± 0.4 | 50.8 |

| Site | Nucleus | Quadrupole splitting (mm/s) |
| --- | --- | --- |
| Sn1 | ¹¹⁹Sn | 0.04 ± <0.01 |

### TiBr4, a competing phase

Within 0.02 Å its space group is C2/c, and its cell of 10 atoms has these vectors in Å, which fix x, y and z: a₁ = (-0.0550, 0.0000, 6.3127); a₂ = (6.1409, -3.7710, -0.0024); a₃ = (6.1409, 3.7710, -0.0024). Each atom's number in VASP's tables for this cell (a supercell has its own), its site and its fractional coordinates are:

(This output is printed above, under “NMR shieldings of Ti6Sn2PbBr36, polymorph F1”.)

(This table is printed above, under “NMR shieldings of Ti6Sn2PbBr36, polymorph F1”.)

The main run is in r²SCAN, on a 4×4×4 mesh of k-points. Its settings, its last cycles and its gradients are:

```
ENCUT = 600
LASPH = True
EDIFF = 2e-06
ISMEAR = 0
SIGMA = 0.03
METAGGA = R2SCAN
LEFG = True

       N       E                     dE             d eps       ncg     rms          rms(c)
DAV:  11    -0.149955576368E+03   -0.79476E-05   -0.10119E-04  3912   0.574E-02    0.210E-02
DAV:  12    -0.149955566921E+03    0.94470E-05   -0.32604E-06  2048   0.561E-02    0.769E-03
DAV:  13    -0.149955567299E+03   -0.37792E-06   -0.78235E-06  2378   0.350E-02
   1 F= -.14995557E+03 E0= -.14995557E+03  d E =-.613084E-15

Electric field gradients (V/A^2)
---------------------------------------------------------------------
 ion       V_xx      V_yy      V_zz      V_xy      V_xz      V_yz
---------------------------------------------------------------------
   1     -11.818     6.773     5.045    -0.000    -5.273    -0.000
   2     -11.818     6.773     5.045    -0.000    -5.273    -0.000
   3     -22.898   -56.117    79.015    78.425   -86.697    99.833
   4     -22.898   -56.117    79.015   -78.425   -86.697   -99.833
   5     -22.898   -56.117    79.015    78.425   -86.697    99.833
   6     -22.898   -56.117    79.015   -78.425   -86.697   -99.833
   7       3.741    11.046   -14.787    97.549    29.766    64.918
   8       3.741    11.046   -14.787   -97.549    29.766   -64.918
   9       3.741    11.046   -14.787    97.549    29.766    64.918
  10       3.741    11.046   -14.787   -97.549    29.766   -64.918
```

For an error bar it is repeated in LAK, on a 4×4×4 mesh of k-points. Its settings, its last cycles and its gradients are:

```
ENCUT = 600
LASPH = True
EDIFF = 2e-06
ISMEAR = 0
SIGMA = 0.03
METAGGA = LAK
LEFG = True

       N       E                     dE             d eps       ncg     rms          rms(c)
DAV:  11     0.119716231212E+03   -0.11783E-04   -0.27006E-05  3768   0.506E-02    0.138E-02
DAV:  12     0.119716235492E+03    0.42804E-05   -0.18071E-06  1918   0.618E-02    0.304E-03
DAV:  13     0.119716235759E+03    0.26684E-06   -0.31909E-06  1818   0.202E-02
   1 F= 0.11971624E+03 E0= 0.11971624E+03  d E =-.408676E-22

Electric field gradients (V/A^2)
---------------------------------------------------------------------
 ion       V_xx      V_yy      V_zz      V_xy      V_xz      V_yz
---------------------------------------------------------------------
   1     -11.807     7.268     4.539     0.000    -4.347    -0.000
   2     -11.807     7.268     4.539     0.000    -4.347    -0.000
   3     -21.892   -56.330    78.222    76.649   -87.668    99.898
   4     -21.892   -56.330    78.222   -76.649   -87.668   -99.898
   5     -21.892   -56.330    78.222    76.649   -87.668    99.898
   6     -21.892   -56.330    78.222   -76.649   -87.668   -99.898
   7       4.638    11.887   -16.525   100.946    32.067    66.452
   8       4.638    11.887   -16.525  -100.946    32.067   -66.452
   9       4.638    11.887   -16.525   100.946    32.067    66.452
  10       4.638    11.887   -16.525  -100.946    32.067   -66.452
```

At Br1, atom 3 of the table, the tensor's principal values are 40.52, 145.15 and -185.67 V/Å². As 1 V/Å² is 10²⁰ V/m², Vzz = -18.567×10²¹ V/m², and η = |4.052 − (14.515)|/18.567 = 0.56. Its coupling is C_Q = eQVzz/h = 0.02418 × (308.7) × (-18.567) = -138.590 MHz.

| Site | Atoms | Vzz (10²¹ V/m²) | η |
| --- | --- | --- | --- |
| Ti1 | 2 | -1.333 ± 0.044 | 0.02 ± 0.11 |
| Br1 | 4 | -18.567 ± 0.092 | 0.56 ± 0.01 |
| Br2 | 4 | +13.570 ± 0.523 | 0.46 ± 0.02 |

| Site | Nucleus | C_Q (MHz) | Lines with no applied or hyperfine field (MHz) |
| --- | --- | --- | --- |
| Ti1 | ⁴⁹Ti | -7.96 ± 0.26 | 0.57, 1.14, 1.71 |
| Br1 | ⁷⁹Br | -138.6 ± 0.7 | 72.9 |
| Br2 | ⁷⁹Br | +101.3 ± 3.9 | 52.4 |

### SnBr4, a competing phase

Within 0.02 Å its space group is P21/c, and its cell of 20 atoms has these vectors in Å, which fix x, y and z: a₁ = (0.0000, -6.9021, 0.0000); a₂ = (-10.2255, 0.0000, -0.0161); a₃ = (2.1557, 0.0000, -10.1028). Each atom's number in VASP's tables for this cell (a supercell has its own), its site and its fractional coordinates are:

(This output is printed above, under “NMR shieldings of Ti6Sn2PbBr36, polymorph F1”.)

(This table is printed above, under “NMR shieldings of Ti6Sn2PbBr36, polymorph F1”.)

The main run is in r²SCAN, on a 4×3×3 mesh of k-points. Its settings, its last cycles and its gradients are:

```
ENCUT = 600
LASPH = True
EDIFF = 4e-06
ISMEAR = 0
SIGMA = 0.03
METAGGA = R2SCAN
LEFG = True

       N       E                     dE             d eps       ncg     rms          rms(c)
DAV:   8    -0.326562537514E+03    0.26189E-03   -0.52664E-04  5192   0.178E-01    0.398E-01
DAV:   9    -0.326562437166E+03    0.10035E-03   -0.60119E-04  5656   0.228E-01    0.995E-02
DAV:  10    -0.326562435102E+03    0.20640E-05   -0.22460E-05  3024   0.744E-02
   1 F= -.32656244E+03 E0= -.32656244E+03  d E =-.280063E-14

Electric field gradients (V/A^2)
---------------------------------------------------------------------
 ion       V_xx      V_yy      V_zz      V_xy      V_xz      V_yz
---------------------------------------------------------------------
   1    -140.565   -71.877   212.442   163.202  -257.965  -297.655
   2    -140.565   -71.877   212.442  -163.202  -257.965   297.655
   3    -140.565   -71.877   212.442   163.202  -257.965  -297.655
   4    -140.565   -71.877   212.442  -163.202  -257.965   297.655
   5      50.835  -269.106   218.270     0.264   391.290   -10.565
   6      50.835  -269.106   218.270    -0.264   391.290    10.565
   7      50.835  -269.106   218.270     0.264   391.290   -10.565
   8      50.835  -269.106   218.270    -0.264   391.290    10.565
   9    -226.021   442.880  -216.859  -170.868    43.790  -192.888
  10    -226.021   442.880  -216.859   170.868    43.790   192.888
  11    -226.021   442.880  -216.859  -170.868    43.790  -192.888
  12    -226.021   442.880  -216.859   170.868    43.790   192.888
  13     300.690   -89.335  -211.355   312.826  -169.236   -93.182
  14     300.690   -89.335  -211.355  -312.826  -169.236    93.182
  15     300.690   -89.335  -211.355   312.826  -169.236   -93.182
  16     300.690   -89.335  -211.355  -312.826  -169.236    93.182
  17       3.101    -3.455     0.353    -4.611     0.703     1.614
  18       3.101    -3.455     0.353     4.611     0.703    -1.614
  19       3.101    -3.455     0.353    -4.611     0.703     1.614
  20       3.101    -3.455     0.353     4.611     0.703    -1.614
```

For an error bar it is repeated in LAK, on a 4×3×3 mesh of k-points. Its settings, its last cycles and its gradients are:

```
ENCUT = 600
LASPH = True
EDIFF = 4e-06
ISMEAR = 0
SIGMA = 0.03
METAGGA = LAK
LEFG = True

       N       E                     dE             d eps       ncg     rms          rms(c)
DAV:   6     0.376350927435E+03    0.28928E-02   -0.32042E-03  5544   0.441E-01    0.114E-01
DAV:   7     0.376351089337E+03    0.16190E-03   -0.51827E-04  5592   0.161E-01    0.146E-02
DAV:   8     0.376351090670E+03    0.13328E-05   -0.18025E-05  2824   0.790E-02
   1 F= 0.37635109E+03 E0= 0.37635109E+03  d E =-.254427E-15

Electric field gradients (V/A^2)
---------------------------------------------------------------------
 ion       V_xx      V_yy      V_zz      V_xy      V_xz      V_yz
---------------------------------------------------------------------
   1    -136.350   -69.140   205.490   157.549  -250.075  -288.027
   2    -136.350   -69.140   205.490  -157.549  -250.075   288.027
   3    -136.350   -69.140   205.490   157.549  -250.075  -288.027
   4    -136.350   -69.140   205.490  -157.549  -250.075   288.027
   5      49.310  -260.620   211.310    -0.049   378.417   -10.227
   6      49.310  -260.620   211.310     0.049   378.417    10.227
   7      49.310  -260.620   211.310    -0.049   378.417   -10.227
   8      49.310  -260.620   211.310     0.049   378.417    10.227
   9    -219.048   428.688  -209.641  -165.855    42.100  -186.999
  10    -219.048   428.688  -209.641   165.855    42.100   186.999
  11    -219.048   428.688  -209.641  -165.855    42.100  -186.999
  12    -219.048   428.688  -209.641   165.855    42.100   186.999
  13     291.002   -86.049  -204.953   302.701  -164.009   -89.517
  14     291.002   -86.049  -204.953  -302.701  -164.009    89.517
  15     291.002   -86.049  -204.953   302.701  -164.009   -89.517
  16     291.002   -86.049  -204.953  -302.701  -164.009    89.517
  17       3.078    -3.507     0.429    -4.672     0.401     1.588
  18       3.078    -3.507     0.429     4.672     0.401    -1.588
  19       3.078    -3.507     0.429    -4.672     0.401     1.588
  20       3.078    -3.507     0.429     4.672     0.401    -1.588
```

At Br1, atom 1 of the table, the tensor's principal values are -259.57, -277.98 and 537.55 V/Å². As 1 V/Å² is 10²⁰ V/m², Vzz = 53.755×10²¹ V/m², and η = |-25.957 − (-27.798)|/53.755 = 0.03. Its coupling is C_Q = eQVzz/h = 0.02418 × (308.7) × (53.755) = 401.248 MHz. At Sn1 the Mössbauer line splits by (e|QVzz|/2)√(1 + η²/3) c/Eγ = (132×10⁻³¹ × 0.630×10²¹/2) × 1.088 × c/(23.87×10³) = 0.06 mm/s.

| Site | Atoms | Vzz (10²¹ V/m²) | η |
| --- | --- | --- | --- |
| Br1 | 4 | +53.755 ± 1.726 | 0.03 ± <0.01 |
| Br2 | 4 | +53.478 ± 1.740 | 0.03 ± <0.01 |
| Br3 | 4 | +53.596 ± 1.687 | 0.01 ± <0.01 |
| Br4 | 4 | +52.500 ± 1.695 | 0.00 ± <0.01 |
| Sn1 | 4 | -0.630 ± 0.001 | 0.74 ± 0.01 |

| Site | Nucleus | C_Q (MHz) | Lines with no applied or hyperfine field (MHz) |
| --- | --- | --- | --- |
| Br1 | ⁷⁹Br | +401.2 ± 12.9 | 200.7 |
| Br2 | ⁷⁹Br | +399.2 ± 13.0 | 199.6 |
| Br3 | ⁷⁹Br | +400.1 ± 12.6 | 200.0 |
| Br4 | ⁷⁹Br | +391.9 ± 12.7 | 195.9 |

| Site | Nucleus | Quadrupole splitting (mm/s) |
| --- | --- | --- |
| Sn1 | ¹¹⁹Sn | 0.06 ± <0.01 |

### PbBr2, a competing phase

Within 0.02 Å its space group is Pnma, and its cell of 12 atoms has these vectors in Å, which fix x, y and z: a₁ = (0.0000, -4.7357, 0.0000); a₂ = (-8.0110, 0.0000, 0.0000); a₃ = (0.0000, 0.0000, -9.5830). Each atom's number in VASP's tables for this cell (a supercell has its own), its site and its fractional coordinates are:

(This output is printed above, under “NMR shieldings of Ti6Sn2PbBr36, polymorph F1”.)

(This table is printed above, under “NMR shieldings of Ti6Sn2PbBr36, polymorph F1”.)

The main run is in r²SCAN, on a 5×3×3 mesh of k-points. Its settings, its last cycles and its gradients are:

```
ENCUT = 600
LASPH = True
EDIFF = 2.4e-06
ISMEAR = 0
SIGMA = 0.03
METAGGA = R2SCAN
LEFG = True

       N       E                     dE             d eps       ncg     rms          rms(c)
DAV:   7    -0.343019458862E+03    0.28122E-05   -0.17330E-05  1832   0.416E-02    0.356E-03
DAV:   8    -0.343019462159E+03   -0.32975E-05   -0.54796E-06  1072   0.109E-02    0.174E-03
DAV:   9    -0.343019463204E+03   -0.10448E-05   -0.72761E-07   864   0.142E-02
   1 F= -.34301946E+03 E0= -.34301946E+03  d E =-.205269E-52

Electric field gradients (V/A^2)
---------------------------------------------------------------------
 ion       V_xx      V_yy      V_zz      V_xy      V_xz      V_yz
---------------------------------------------------------------------
   1      10.498   -12.380     1.882     0.000   -48.035     0.000
   2      10.498   -12.380     1.882     0.000   -48.035    -0.000
   3      10.498   -12.380     1.882     0.000    48.035     0.000
   4      10.498   -12.380     1.882    -0.000    48.035    -0.000
   5     -50.884    34.839    16.045    -0.000   -51.878     0.000
   6     -50.884    34.839    16.045     0.000   -51.878    -0.000
   7     -50.884    34.839    16.045     0.000    51.878    -0.000
   8     -50.884    34.839    16.045     0.000    51.878     0.000
   9      38.571    -2.775   -35.795     0.000    24.750    -0.000
  10      38.571    -2.775   -35.795     0.000    24.750     0.000
  11      38.571    -2.775   -35.795     0.000   -24.750     0.000
  12      38.571    -2.775   -35.795    -0.000   -24.750     0.000
```

For an error bar it is repeated in LAK, on a 5×3×3 mesh of k-points. Its settings, its last cycles and its gradients are:

```
ENCUT = 600
LASPH = True
EDIFF = 2.4e-06
ISMEAR = 0
SIGMA = 0.03
METAGGA = LAK
LEFG = True

       N       E                     dE             d eps       ncg     rms          rms(c)
DAV:   6     0.343829672200E+03   -0.64207E-05   -0.36211E-04  2432   0.161E-01    0.228E-02
DAV:   7     0.343829686504E+03    0.14305E-04   -0.70210E-05  2376   0.629E-02    0.103E-02
DAV:   8     0.343829686995E+03    0.49034E-06   -0.19552E-05  1640   0.225E-02
   1 F= 0.34382969E+03 E0= 0.34382969E+03  d E =-.177885-114

Electric field gradients (V/A^2)
---------------------------------------------------------------------
 ion       V_xx      V_yy      V_zz      V_xy      V_xz      V_yz
---------------------------------------------------------------------
   1       9.511   -13.582     4.071     0.000   -45.194     0.000
   2       9.511   -13.582     4.071     0.000   -45.194    -0.000
   3       9.511   -13.582     4.071     0.000    45.194     0.000
   4       9.511   -13.582     4.071     0.000    45.194    -0.000
   5     -48.541    35.056    13.485    -0.000   -48.751     0.000
   6     -48.541    35.056    13.485     0.000   -48.751    -0.000
   7     -48.541    35.056    13.485     0.000    48.751    -0.000
   8     -48.541    35.056    13.485     0.000    48.751     0.000
   9      39.018    -0.054   -38.964    -0.000    26.959    -0.000
  10      39.018    -0.054   -38.964     0.000    26.959    -0.000
  11      39.018    -0.054   -38.964    -0.000   -26.959    -0.000
  12      39.018    -0.054   -38.964    -0.000   -26.959     0.000
```

At Br2, atom 5 of the table, the tensor's principal values are 34.84, 44.32 and -79.15 V/Å². As 1 V/Å² is 10²⁰ V/m², Vzz = -7.915×10²¹ V/m², and η = |3.484 − (4.432)|/7.915 = 0.12. Its coupling is C_Q = eQVzz/h = 0.02418 × (308.7) × (-7.915) = -59.083 MHz.

| Site | Atoms | Vzz (10²¹ V/m²) | η |
| --- | --- | --- | --- |
| Br1 | 4 | +5.442 ± 0.235 | 0.55 ± 0.07 |
| Br2 | 4 | -7.915 ± 0.385 | 0.12 ± 0.05 |
| Pb1 | 4 | +4.605 ± 0.138 | 0.88 ± 0.12 |

| Site | Nucleus | C_Q (MHz) | Lines with no applied or hyperfine field (MHz) |
| --- | --- | --- | --- |
| Br1 | ⁷⁹Br | +40.6 ± 1.8 | 21.3 |
| Br2 | ⁷⁹Br | -59.1 ± 2.9 | 29.6 |

### Br2, a competing phase

Within 0.02 Å its space group is Cmce, and its cell of 4 atoms has these vectors in Å, which fix x, y and z: a₁ = (3.3875, -2.0858, 0.0000); a₂ = (3.3875, 2.0858, 0.0000); a₃ = (0.0000, 0.0000, 8.6722). Each atom's number in VASP's tables for this cell (a supercell has its own), its site and its fractional coordinates are:

```
  1 Br1   0.85500 0.14500 0.11668
  2 Br1   0.64500 0.35500 0.61668
  3 Br1   0.14500 0.85500 0.88332
  4 Br1   0.35500 0.64500 0.38332
```

| Site | Atoms in the cell | Neighbours (within 1.2 times either atom's nearest, as they are or scaled by covalent radii, with no atom but hydrogen between; a cation among anions lists only those) |
| --- | --- | --- |
| Br1 | 4 | 1 Br at 2.36 Å |

The main run is in r²SCAN, on a 7×7×3 mesh of k-points. Its settings, its last cycles and its gradients are:

```
ENCUT = 600
LASPH = True
EDIFF = 8e-07
ISMEAR = 0
SIGMA = 0.03
METAGGA = R2SCAN
LEFG = True

       N       E                     dE             d eps       ncg     rms          rms(c)
DAV:   4    -0.530257741307E+02   -0.12210E-04   -0.54371E-04  1928   0.122E-01    0.261E-02
DAV:   5    -0.530257964201E+02   -0.22289E-04   -0.51594E-05  1896   0.501E-02    0.688E-03
DAV:   6    -0.530257963253E+02    0.94804E-07   -0.20185E-06  1960   0.770E-03
   1 F= -.53025796E+02 E0= -.53025796E+02  d E =-.226206E-12

Electric field gradients (V/A^2)
---------------------------------------------------------------------
 ion       V_xx      V_yy      V_zz      V_xy      V_xz      V_yz
---------------------------------------------------------------------
   1    -572.840   -33.226   606.065     0.000     0.000   569.658
   2    -572.840   -33.226   606.065     0.000     0.000  -569.658
   3    -572.840   -33.226   606.065     0.000     0.000   569.658
   4    -572.840   -33.226   606.065     0.000     0.000  -569.658
```

For an error bar it is repeated in LAK, on a 7×7×3 mesh of k-points. Its settings, its last cycles and its gradients are:

```
ENCUT = 600
LASPH = True
EDIFF = 8e-07
ISMEAR = 0
SIGMA = 0.03
METAGGA = LAK
LEFG = True

       N       E                     dE             d eps       ncg     rms          rms(c)
DAV:   6     0.699669487984E+02   -0.10988E-04   -0.12929E-05  1960   0.249E-02    0.481E-03
DAV:   7     0.699669449992E+02   -0.37991E-05   -0.29241E-06  1808   0.115E-02    0.139E-03
DAV:   8     0.699669453950E+02    0.39575E-06   -0.12003E-07  1176   0.237E-03
   1 F= 0.69966945E+02 E0= 0.69966945E+02  d E =-.861419E-19

Electric field gradients (V/A^2)
---------------------------------------------------------------------
 ion       V_xx      V_yy      V_zz      V_xy      V_xz      V_yz
---------------------------------------------------------------------
   1    -554.854   -48.854   603.708    -0.000    -0.000   582.371
   2    -554.854   -48.854   603.708     0.000     0.000  -582.371
   3    -554.854   -48.854   603.708     0.000     0.000   582.371
   4    -554.854   -48.854   603.708     0.000    -0.000  -582.371
```

At Br1, atom 1 of the table, the tensor's principal values are -366.79, -572.84 and 939.63 V/Å². As 1 V/Å² is 10²⁰ V/m², Vzz = 93.963×10²¹ V/m², and η = |-36.679 − (-57.284)|/93.963 = 0.22. Its coupling is C_Q = eQVzz/h = 0.02418 × (308.7) × (93.963) = 701.371 MHz.

| Site | Atoms | Vzz (10²¹ V/m²) | η |
| --- | --- | --- | --- |
| Br1 | 4 | +93.963 ± 0.534 | 0.22 ± 0.04 |

| Site | Nucleus | C_Q (MHz) | Lines with no applied or hyperfine field (MHz) |
| --- | --- | --- | --- |
| Br1 | ⁷⁹Br | +701.4 ± 4.0 | 353.5 |

### Mössbauer parameters from our DFT code

A Mössbauer spectrum senses three things at a nucleus. The electrons' density there moves the centre of the lines, which is the isomer shift. An electric field gradient splits them through the nucleus's quadrupole moment, and a magnetic field splits them through its magnetic moment.

The VASP runs don't give the electrons' total density at a nucleus, so a second plane-wave program, our DFT code, was given the same cell and atomic positions for F1-10, F1-1 and SnBr4. It was set to use r²SCAN and HSE06, a cutoff of 500 eV, Gaussian smearing and no spin–orbit coupling, with the atoms held still. Its PAW datasets are its own defaults, not VASP's. It was given no Hubbard U.

Our DFT code returns values at every nucleus. Those at Sn, which this study treats as a Mössbauer element, are listed below, rounded and with the atoms numbered as in VASP's tables. The column 'density' is the electrons' density at the nucleus in e/Å³. The last six columns are the Cartesian components of the electric field gradient in 10²¹ V/m².

```
F1-10, r²SCAN, 2×2×2 k-points, smearing of 0.03 eV
warnings on these values: gradients_without_spin_orbit
atom site       density       xx       yy       zz       xy       xz       yz
  43 Sn1    1235524.200   -0.733    0.251    0.481    0.074    0.077    0.040
  44 Sn2    1235524.130   -0.258    0.146    0.112   -0.161   -0.281    0.083

F1-10, HSE06, 2×2×2 k-points, smearing of 0.03 eV
warnings on these values: gradients_without_spin_orbit
atom site       density       xx       yy       zz       xy       xz       yz
  43 Sn1    1234413.886   -0.832    0.303    0.529    0.071    0.093    0.048
  44 Sn2    1234413.814   -0.292    0.163    0.130   -0.168   -0.304    0.117
```

```
F1-1, r²SCAN, 2×2×2 k-points, smearing of 0.03 eV
warnings on these values: gradients_without_spin_orbit
atom site       density       xx       yy       zz       xy       xz       yz
  43 Sn1    1235524.266   -0.480    0.026    0.455    0.042    0.000    0.000
  44 Sn1    1235524.266   -0.480    0.026    0.455   -0.042    0.000    0.000

F1-1, HSE06, 2×2×2 k-points, smearing of 0.03 eV
warnings on these values: gradients_without_spin_orbit
atom site       density       xx       yy       zz       xy       xz       yz
  43 Sn1    1234413.952   -0.524   -0.010    0.535    0.041    0.000    0.000
  44 Sn1    1234413.952   -0.524   -0.010    0.535   -0.041    0.000    0.000
```

```
SnBr4, r²SCAN, 3×2×2 k-points, smearing of 0.03 eV
warnings on these values: gradients_without_spin_orbit
atom site       density       xx       yy       zz       xy       xz       yz
  17 Sn1    1235524.302    0.308   -0.345    0.038   -0.477    0.055    0.175
  18 Sn1    1235524.302    0.308   -0.345    0.038    0.477    0.055   -0.175
  19 Sn1    1235524.302    0.308   -0.345    0.038   -0.477    0.055    0.175
  20 Sn1    1235524.302    0.308   -0.345    0.038    0.477    0.055   -0.175

SnBr4, HSE06, 3×2×2 k-points, smearing of 0.03 eV
warnings on these values: gradients_without_spin_orbit
atom site       density       xx       yy       zz       xy       xz       yz
  17 Sn1    1234413.868    0.356   -0.383    0.027   -0.535    0.043    0.194
  18 Sn1    1234413.868    0.356   -0.383    0.027    0.535    0.043   -0.194
  19 Sn1    1234413.868    0.356   -0.383    0.027   -0.535    0.043    0.194
  20 Sn1    1234413.868    0.356   -0.383    0.027    0.535    0.043   -0.194
```

The warning gradients_without_spin_orbit means that spin–orbit coupling, which was left out, can change the field gradients at and near heavy atoms.

Where a site has several atoms, its value is their mean. Where r²SCAN gives a and HSE06 gives b, the result is (a + b)/2 ± |a − b|/2. That ± shows how much the choice of functional matters. It leaves out any error that both runs share, such as from the structure or from the atoms' vibrations.

The isomer shift between two sites of one isotope is δ = α Δρ, where Δρ is the difference between the electrons' densities at their nuclei. The factor α depends on how the nucleus's size changes when it is excited, and can have either sign. These runs don't give α, so no shift is stated in mm/s, and whether a spectrometer would resolve two sites is left open. The ratios between one element's differences in density are still those between its differences in isomer shift. A measured line also moves with the atoms' vibrations (the second-order Doppler shift), which isn't included.

Nearly all of the density at a nucleus comes from the innermost shells, which bonding hardly changes, and its total depends on the functional. So a difference is only taken within one functional, from a calculated site that serves as the element's zero. The zero for Sn is Sn1 of SnBr4. There r²SCAN's total minus HSE06's is 1235524.302 − 1234413.868 = +1110.434 e/Å³.

| Phase | Site | Atoms | r²SCAN | HSE06 | Density difference Δρ (e/Å³) |
| --- | --- | --- | --- | --- | --- |
| F1-10 | Sn1 | 1 | 1235524.200 − 1235524.302 = -0.102 | 1234413.886 − 1234413.868 = +0.018 | -0.04 ± 0.06 |
| F1-10 | Sn2 | 1 | 1235524.130 − 1235524.302 = -0.172 | 1234413.814 − 1234413.868 = -0.054 | -0.11 ± 0.06 |
| F1-1 | Sn1 | 2 | 1235524.266 − 1235524.302 = -0.036 | 1234413.952 − 1234413.868 = +0.084 | +0.02 ± 0.06 |
| SnBr4 | Sn1 | 4 | 1235524.302 − 1235524.302 = +0.000 | 1234413.868 − 1234413.868 = +0.000 | 0 (by definition) |

Between F1-10 and a competing phase, the two sites of Sn in the table that an isomer shift would separate least are Sn1 of F1-10 and Sn1 of SnBr4. Their difference is 1235524.200 − 1235524.302 = -0.102 e/Å³ in r²SCAN and 1234413.886 − 1234413.868 = +0.018 e/Å³ in HSE06, or -0.04 ± 0.06 e/Å³, so the runs disagree about which is the higher.

The field gradient sets the quadrupole splitting, and our DFT code's is a second program's value to set beside VASP's. Each atom's tensor above is diagonalised by itself, and the site's eigenvalues are named so that |Vzz| ≥ |Vyy| ≥ |Vxx|. The asymmetry is η = (Vxx − Vyy)/Vzz. The eigenvalues are in 10²¹ V/m².

| Phase | Site | Functional | Vxx | Vyy | Vzz | η |
| --- | --- | --- | --- | --- | --- | --- |
| F1-10 | Sn1 | r²SCAN | +0.248 | +0.494 | -0.743 | (0.248 − 0.494)/(-0.743) = 0.331 |
| F1-10 | Sn1 | HSE06 | +0.295 | +0.547 | -0.842 | (0.295 − 0.547)/(-0.842) = 0.299 |
| F1-10 | Sn2 | r²SCAN | +0.059 | +0.370 | -0.429 | (0.059 − 0.370)/(-0.429) = 0.725 |
| F1-10 | Sn2 | HSE06 | +0.046 | +0.422 | -0.466 | (0.046 − 0.422)/(-0.466) = 0.807 |
| F1-1 | Sn1 | r²SCAN | +0.029 | +0.455 | -0.483 | (0.029 − 0.455)/(-0.483) = 0.882 |
| F1-1 | Sn1 | HSE06 | -0.007 | -0.527 | +0.535 | (-0.007 − (-0.527))/0.535 = 0.972 |
| SnBr4 | Sn1 | r²SCAN | +0.084 | +0.562 | -0.644 | (0.084 − 0.562)/(-0.644) = 0.742 |
| SnBr4 | Sn1 | HSE06 | +0.072 | +0.641 | -0.713 | (0.072 − 0.641)/(-0.713) = 0.798 |

At Sn1 of F1-1 the two runs give Vzz opposite signs, so both values are kept in place of a mean. Taken together, the runs give these gradients.

| Phase | Site | Atoms | Vzz (10²¹ V/m²) | η |
| --- | --- | --- | --- | --- |
| F1-10 | Sn1 | 1 | -0.79 ± 0.05 | 0.32 ± 0.02 |
| F1-10 | Sn2 | 1 | -0.45 ± 0.02 | 0.77 ± 0.04 |
| F1-1 | Sn1 | 2 | -0.48 (r²SCAN), +0.54 (HSE06) | 0.88 (r²SCAN), 0.97 (HSE06) |
| SnBr4 | Sn1 | 4 | -0.68 ± 0.03 | 0.77 ± 0.03 |

The DFT code runs printed above had no spin, so they give no magnetic field at a nucleus.

### Pictures

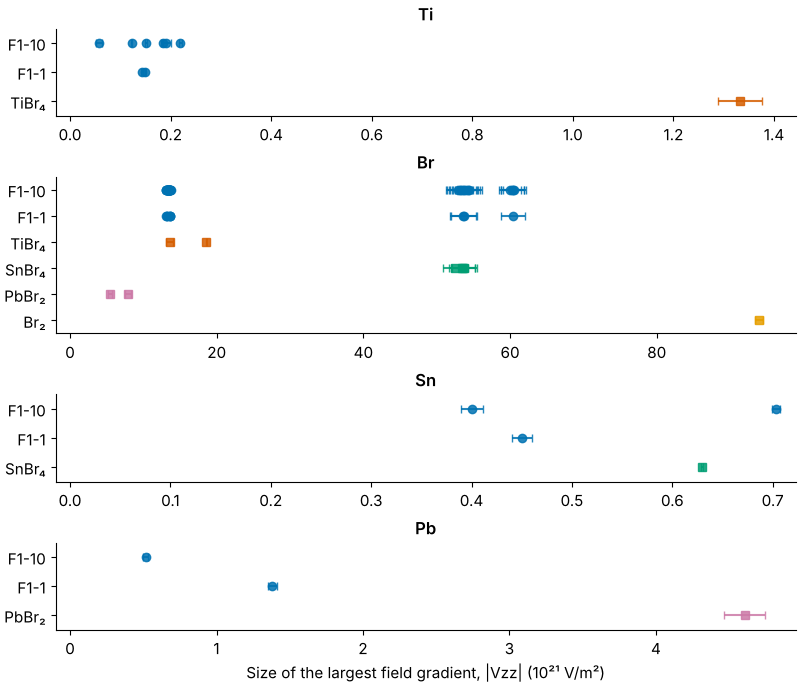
The size of the largest principal field gradient, |Vzz|, at each site of Ti6Sn2PbBr36 (F1), as circles, and of its competing phases, as squares, in VASP's r²SCAN. A bar is the change to LAK. Each element has its own scale.

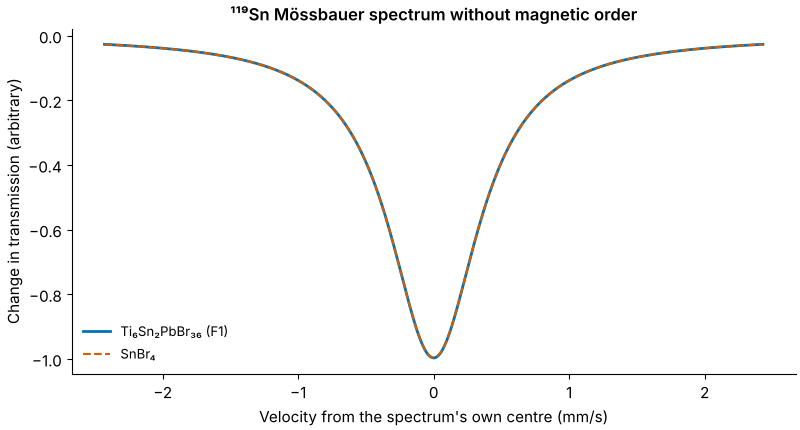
The ¹¹⁹Sn Mössbauer spectrum of a powder with no static magnetic field, from VASP's gradients in r²SCAN. Lines are drawn 0.8 mm/s wide. Isomer shifts aren't drawn, so every site is centred on zero.

Each is the whole time from the start to the converged result. Like runs can differ several times over from one machine to another.

```
Our DFT code, r²SCAN, densities at the nuclei, Ti6Sn2PbBr36 (F1-10), 45 atoms, 500 eV, 2×2×2 k-points: 0.82 min on 16 virtual CPU cores (Intel(R) Xeon(R) Processor)
Our DFT code, HSE06, densities at the nuclei, Ti6Sn2PbBr36 (F1-10), 45 atoms, 500 eV, 2×2×2 k-points: 18.8 min on 16 virtual CPU cores (Intel(R) Xeon(R) Processor)
Our DFT code, r²SCAN, densities at the nuclei, Ti6Sn2PbBr36 (F1-1), 45 atoms, 500 eV, 2×2×2 k-points: 0.33 min on 16 virtual CPU cores (Intel(R) Xeon(R) Processor)
Our DFT code, HSE06, densities at the nuclei, Ti6Sn2PbBr36 (F1-1), 45 atoms, 500 eV, 2×2×2 k-points: 12.9 min on 16 virtual CPU cores (Intel(R) Xeon(R) Processor)
Our DFT code, r²SCAN, densities at the nuclei, SnBr4, 20 atoms, 500 eV, 3×2×2 k-points: 0.12 min on 16 virtual CPU cores (Intel(R) Xeon(R) Processor)
Our DFT code, HSE06, densities at the nuclei, SnBr4, 20 atoms, 500 eV, 3×2×2 k-points: 1.1 min on 16 virtual CPU cores (Intel(R) Xeon(R) Processor)
```

Further known sources of error: the PAW files or their frozen cores.

## Core-level photoemission of Ti6Sn2PbBr36, polymorph F1

A core electron's binding energy is the cost of taking it out, and has two parts. The first is the depth of its level in the ground state, which follows the electrostatic potential at the atom. The second is the energy that the other electrons gain as they screen the hole. The second's change between crystals can outweigh the first's, so both are calculated. What the hole adds to the depth is E(hole) − E(ground) + the level in that supercell + the images' correction, or in a metal less the Fermi level in place of that correction. Softer PAW files move the zero of all levels, so a supercell's level differs from that in the crystal's own cell.

The depths come from the crystal's own cell, in r²SCAN at a cutoff of 500 eV, on the structure that r²SCAN+rVV10 relaxed. They are repeated in LAK, a meta-GGA of another design, for an error bar. A level includes exchange and correlation, and feels the potential over its own shell, so its shifts differ from shell to shell, and from those of the electrostatic potential at the core. The holes are made one at a time in supercells, in the same functional at 450 eV with the atoms held, and with softer PAW files for the atoms that only screen. They are made on sites that are picked to differ in depth and in neighbours, and each other site takes the screening of the one that is most like it in both.

Every energy with a hole holds a constant of that atom's PAW file, so the sums below aren't binding energies, and only their differences between crystals or sites have meaning. Each crystal's energies are counted from its own valence top, or from its Fermi level if it has no gap. A spectrometer counts from the Fermi level, whose place in a gap depends on the sample, so a measurement would shift all of one insulator's lines together, and their spacings are the safer test. Spin–orbit partners, multiplets and satellites aren't calculated.

Orderings of polymorph F1: F1-10, P1, 45 atoms, standing for orderings with 51% of the polymorph's weight at 300 K; F1-1, I222, 45 atoms, standing for orderings with 25% of the polymorph's weight at 300 K.

For reference, TiBr4, SnBr4, PbBr2 and Br2 are relaxed in the same way and put through the same calculation. They made up the lowest mixture of competing phases at 0 K in the learned potential of the structure search. DFT may favour another mixture, so a sample that split could hold other phases, with other spectra.

### Ti6Sn2PbBr36, polymorph F1, ordering F1-10

Within 0.02 Å its space group is P1, and its cell of 45 atoms has these vectors in Å, which fix x, y and z: a₁ = (11.0404, -0.0040, -0.0087); a₂ = (5.4904, 11.8692, 0.0134); a₃ = (5.5001, 0.0945, 11.8621). Each atom's number in VASP's tables for this cell (a supercell has its own), its site and its fractional coordinates are:

(This output is printed above, under “Field gradients at the nuclei of Ti6Sn2PbBr36, polymorph F1”.)

(This table is printed above, under “NMR shieldings of Ti6Sn2PbBr36, polymorph F1”.)

The ground state in r²SCAN, on a 3×2×2 mesh, where the highest filled level is at -1.2093 and the lowest empty one at 0.7465 eV. Its core levels, by atom, are:

```
       N       E                     dE             d eps       ncg     rms          rms(c)
DAV:  10    -0.725315779158E+03   -0.41426E-05   -0.14105E-05  3048   0.373E-02
   1 F= -.72531578E+03 E0= -.72531578E+03  d E =-.236122E-44

the core state eigenenergies are
   1-  1s  -4909.4185  2s   -546.7682  2p   -454.6581
   2-  1s  -4909.4167  2s   -546.7666  2p   -454.6565
   3-  1s  -4909.4180  2s   -546.7674  2p   -454.6574
   4-  1s  -4909.4068  2s   -546.7566  2p   -454.6465
   5-  1s  -4909.4107  2s   -546.7601  2p   -454.6501
   6-  1s  -4909.4283  2s   -546.7780  2p   -454.6679
   7-  1s -13387.3864  2s  -1752.8861  2p  -1549.8955  3s   -243.0066  3p   -177.6555
       3d    -69.0703
   8-  1s -13387.3833  2s  -1752.8827  2p  -1549.8921  3s   -243.0027  3p   -177.6516
       3d    -69.0663
   9-  1s -13387.2409  2s  -1752.7543  2p  -1549.7618  3s   -242.8968  3p   -177.5465
       3d    -68.9636
  10-  1s -13387.2679  2s  -1752.7814  2p  -1549.7888  3s   -242.9243  3p   -177.5740
       3d    -68.9912
  11-  1s -13387.2467  2s  -1752.7606  2p  -1549.7680  3s   -242.9038  3p   -177.5535
       3d    -68.9708
  12-  1s -13387.2709  2s  -1752.7843  2p  -1549.7917  3s   -242.9268  3p   -177.5765
       3d    -68.9937
  13-  1s -13387.2470  2s  -1752.7607  2p  -1549.7681  3s   -242.9036  3p   -177.5532
       3d    -68.9705
  14-  1s -13387.3803  2s  -1752.8744  2p  -1549.8846  3s   -242.9819  3p   -177.6305
       3d    -69.0441
  15-  1s -13387.2484  2s  -1752.7620  2p  -1549.7694  3s   -242.9047  3p   -177.5544
       3d    -68.9716
  16-  1s -13387.2475  2s  -1752.7610  2p  -1549.7684  3s   -242.9034  3p   -177.5531
       3d    -68.9703
  17-  1s -13387.2798  2s  -1752.7933  2p  -1549.8007  3s   -242.9361  3p   -177.5858
       3d    -69.0030
  18-  1s -13387.3819  2s  -1752.8818  2p  -1549.8912  3s   -243.0025  3p   -177.6514
       3d    -69.0662
  19-  1s -13387.2430  2s  -1752.7564  2p  -1549.7639  3s   -242.8990  3p   -177.5487
       3d    -68.9658
  20-  1s -13387.3908  2s  -1752.8905  2p  -1549.8999  3s   -243.0110  3p   -177.6599
       3d    -69.0747
  21-  1s -13387.3845  2s  -1752.8786  2p  -1549.8888  3s   -242.9862  3p   -177.6347
       3d    -69.0484
  22-  1s -13387.2509  2s  -1752.7646  2p  -1549.7720  3s   -242.9074  3p   -177.5570
       3d    -68.9743
  23-  1s -13387.2694  2s  -1752.7832  2p  -1549.7906  3s   -242.9262  3p   -177.5759
       3d    -68.9931
  24-  1s -13387.2442  2s  -1752.7582  2p  -1549.7656  3s   -242.9014  3p   -177.5511
       3d    -68.9684
  25-  1s -13387.3689  2s  -1752.8688  2p  -1549.8781  3s   -242.9891  3p   -177.6380
       3d    -69.0527
  26-  1s -13387.2574  2s  -1752.7707  2p  -1549.7782  3s   -242.9129  3p   -177.5625
       3d    -68.9797
  27-  1s -13387.3867  2s  -1752.8809  2p  -1549.8911  3s   -242.9887  3p   -177.6372
       3d    -69.0509
  28-  1s -13387.2457  2s  -1752.7591  2p  -1549.7666  3s   -242.9016  3p   -177.5512
       3d    -68.9684
  29-  1s -13387.2537  2s  -1752.7670  2p  -1549.7745  3s   -242.9097  3p   -177.5593
       3d    -68.9765
  30-  1s -13387.3784  2s  -1752.8783  2p  -1549.8876  3s   -242.9987  3p   -177.6476
       3d    -69.0624
  31-  1s -13387.4028  2s  -1752.9023  2p  -1549.9117  3s   -243.0225  3p   -177.6714
       3d    -69.0861
  32-  1s -13387.2571  2s  -1752.7704  2p  -1549.7779  3s   -242.9127  3p   -177.5623
       3d    -68.9795
  33-  1s -13387.2523  2s  -1752.7657  2p  -1549.7732  3s   -242.9080  3p   -177.5576
       3d    -68.9748
  34-  1s -13387.2686  2s  -1752.7821  2p  -1549.7895  3s   -242.9248  3p   -177.5745
       3d    -68.9917
  35-  1s -13387.2555  2s  -1752.7693  2p  -1549.7767  3s   -242.9123  3p   -177.5620
       3d    -68.9793
  36-  1s -13387.2746  2s  -1752.7884  2p  -1549.7958  3s   -242.9315  3p   -177.5812
       3d    -68.9984
  37-  1s -13387.3761  2s  -1752.8760  2p  -1549.8853  3s   -242.9966  3p   -177.6455
       3d    -69.0603
  38-  1s -13387.2395  2s  -1752.7532  2p  -1549.7606  3s   -242.8960  3p   -177.5457
       3d    -68.9629
  39-  1s -13387.2511  2s  -1752.7644  2p  -1549.7719  3s   -242.9067  3p   -177.5563
       3d    -68.9735
  40-  1s -13387.3840  2s  -1752.8783  2p  -1549.8885  3s   -242.9864  3p   -177.6349
       3d    -69.0486
  41-  1s -13387.2739  2s  -1752.7873  2p  -1549.7948  3s   -242.9300  3p   -177.5796
       3d    -68.9968
  42-  1s -13387.2389  2s  -1752.7525  2p  -1549.7600  3s   -242.8950  3p   -177.5447
       3d    -68.9619
  43-  1s -29121.7009  2s  -4418.3616  2p  -3972.1717  3s   -860.5810  3p   -713.5566
       3d   -487.2853  4s   -137.8440  4p    -92.9258
  44-  1s -29121.7028  2s  -4418.3634  2p  -3972.1735  3s   -860.5827  3p   -713.5583
       3d   -487.2870  4s   -137.8456  4p    -92.9274
  45-  1s -88311.5350  2s -15836.7770  2p -13591.5493  3s  -3819.7394  3p  -3174.2999
       3d  -2518.1483  4s   -874.4829  4p   -661.8860  4d   -415.6589  4f   -143.7910
       5p    -88.4075  5p    -88.4075
```

The ground state in LAK, on a 3×2×2 mesh, where the highest filled level is at -1.1774 and the lowest empty one at 0.9627 eV. Its core levels, by atom, are:

```
       N       E                     dE             d eps       ncg     rms          rms(c)
DAV:  11     0.668102606519E+03    0.81009E-05   -0.10705E-05  2816   0.471E-02
   1 F= 0.66810261E+03 E0= 0.66810261E+03  d E =-.441246E-40

the core state eigenenergies are
   1-  1s  -4917.6885  2s   -550.6987  2p   -458.9265
   2-  1s  -4917.6864  2s   -550.6970  2p   -458.9248
   3-  1s  -4917.6871  2s   -550.6972  2p   -458.9250
   4-  1s  -4917.6775  2s   -550.6878  2p   -458.9156
   5-  1s  -4917.6803  2s   -550.6907  2p   -458.9185
   6-  1s  -4917.6956  2s   -550.7056  2p   -458.9334
   7-  1s -13402.4169  2s  -1760.6624  2p  -1558.5090  3s   -246.7493  3p   -181.1150
       3d    -71.8323
   8-  1s -13402.4203  2s  -1760.6654  2p  -1558.5119  3s   -246.7515  3p   -181.1172
       3d    -71.8344
   9-  1s -13402.3059  2s  -1760.5623  2p  -1558.4074  3s   -246.6669  3p   -181.0331
       3d    -71.7527
  10-  1s -13402.3282  2s  -1760.5850  2p  -1558.4300  3s   -246.6904  3p   -181.0566
       3d    -71.7763
  11-  1s -13402.3074  2s  -1760.5645  2p  -1558.4096  3s   -246.6701  3p   -181.0364
       3d    -71.7560
  12-  1s -13402.3294  2s  -1760.5860  2p  -1558.4311  3s   -246.6911  3p   -181.0574
       3d    -71.7770
  13-  1s -13402.3091  2s  -1760.5660  2p  -1558.4111  3s   -246.6712  3p   -181.0375
       3d    -71.7571
  14-  1s -13402.4069  2s  -1760.6487  2p  -1558.4959  3s   -246.7263  3p   -181.0921
       3d    -71.8086
  15-  1s -13402.3108  2s  -1760.5674  2p  -1558.4126  3s   -246.6723  3p   -181.0386
       3d    -71.7582
  16-  1s -13402.3106  2s  -1760.5673  2p  -1558.4124  3s   -246.6722  3p   -181.0384
       3d    -71.7580
  17-  1s -13402.3368  2s  -1760.5936  2p  -1558.4387  3s   -246.6992  3p   -181.0655
       3d    -71.7851
  18-  1s -13402.4159  2s  -1760.6616  2p  -1558.5081  3s   -246.7486  3p   -181.1143
       3d    -71.8316
  19-  1s -13402.3072  2s  -1760.5638  2p  -1558.4089  3s   -246.6687  3p   -181.0349
       3d    -71.7545
  20-  1s -13402.4215  2s  -1760.6670  2p  -1558.5136  3s   -246.7541  3p   -181.1198
       3d    -71.8371
  21-  1s -13402.4095  2s  -1760.6513  2p  -1558.4985  3s   -246.7291  3p   -181.0948
       3d    -71.8114
  22-  1s -13402.3125  2s  -1760.5693  2p  -1558.4144  3s   -246.6743  3p   -181.0405
       3d    -71.7601
  23-  1s -13402.3293  2s  -1760.5861  2p  -1558.4312  3s   -246.6911  3p   -181.0574
       3d    -71.7770
  24-  1s -13402.3064  2s  -1760.5635  2p  -1558.4085  3s   -246.6690  3p   -181.0353
       3d    -71.7550
  25-  1s -13402.4056  2s  -1760.6509  2p  -1558.4975  3s   -246.7370  3p   -181.1027
       3d    -71.8199
  26-  1s -13402.3217  2s  -1760.5780  2p  -1558.4232  3s   -246.6822  3p   -181.0485
       3d    -71.7680
  27-  1s -13402.4118  2s  -1760.6537  2p  -1558.5009  3s   -246.7315  3p   -181.0973
       3d    -71.8138
  28-  1s -13402.3092  2s  -1760.5657  2p  -1558.4108  3s   -246.6702  3p   -181.0364
       3d    -71.7560
  29-  1s -13402.3177  2s  -1760.5742  2p  -1558.4193  3s   -246.6792  3p   -181.0454
       3d    -71.7650
  30-  1s -13402.4162  2s  -1760.6615  2p  -1558.5081  3s   -246.7480  3p   -181.1137
       3d    -71.8308
  31-  1s -13402.4334  2s  -1760.6788  2p  -1558.5254  3s   -246.7656  3p   -181.1314
       3d    -71.8486
  32-  1s -13402.3176  2s  -1760.5741  2p  -1558.4192  3s   -246.6789  3p   -181.0451
       3d    -71.7647
  33-  1s -13402.3168  2s  -1760.5732  2p  -1558.4184  3s   -246.6777  3p   -181.0439
       3d    -71.7634
  34-  1s -13402.3285  2s  -1760.5851  2p  -1558.4302  3s   -246.6903  3p   -181.0566
       3d    -71.7762
  35-  1s -13402.3159  2s  -1760.5729  2p  -1558.4180  3s   -246.6784  3p   -181.0447
       3d    -71.7643
  36-  1s -13402.3328  2s  -1760.5897  2p  -1558.4348  3s   -246.6952  3p   -181.0614
       3d    -71.7811
  37-  1s -13402.4129  2s  -1760.6585  2p  -1558.5050  3s   -246.7453  3p   -181.1111
       3d    -71.8283
  38-  1s -13402.3043  2s  -1760.5610  2p  -1558.4061  3s   -246.6660  3p   -181.0322
       3d    -71.7518
  39-  1s -13402.3142  2s  -1760.5706  2p  -1558.4158  3s   -246.6751  3p   -181.0413
       3d    -71.7609
  40-  1s -13402.4058  2s  -1760.6479  2p  -1558.4950  3s   -246.7260  3p   -181.0918
       3d    -71.8084
  41-  1s -13402.3321  2s  -1760.5888  2p  -1558.4339  3s   -246.6938  3p   -181.0601
       3d    -71.7797
  42-  1s -13402.3035  2s  -1760.5600  2p  -1558.4052  3s   -246.6646  3p   -181.0308
       3d    -71.7504
  43-  1s -29143.6096  2s  -4430.4107  2p  -3985.2532  3s   -865.1532  3p   -718.2149
       3d   -492.4300  4s   -139.8160  4p    -94.7880
  44-  1s -29143.6103  2s  -4430.4115  2p  -3985.2539  3s   -865.1543  3p   -718.2159
       3d   -492.4310  4s   -139.8177  4p    -94.7897
  45-  1s -88346.1037  2s -15859.1039  2p -13616.1148  3s  -3829.8897  3p  -3185.0476
       3d  -2530.2310  4s   -879.2834  4p   -666.6203  4d   -420.5061  4f   -148.1624
       5p    -90.0084  5p    -90.0084
```

A level's depth is the highest filled level less its own energy:

| Site | Shell | Depth in r²SCAN (eV) | Depth in LAK (eV) |
| --- | --- | --- | --- |
| Ti1 | 2p | 453.449 | 457.749 |
| Ti2 | 2p | 453.447 | 457.747 |
| Ti3 | 2p | 453.448 | 457.748 |
| Ti4 | 2p | 453.437 | 457.738 |
| Ti5 | 2p | 453.441 | 457.741 |
| Ti6 | 2p | 453.459 | 457.756 |
| Br1 | 3d | 67.861 | 70.655 |
| Br2 | 3d | 67.857 | 70.657 |
| Br3 | 3d | 67.754 | 70.575 |
| Br4 | 3d | 67.782 | 70.599 |
| Br5 | 3d | 67.761 | 70.579 |
| Br6 | 3d | 67.784 | 70.600 |
| Br7 | 3d | 67.761 | 70.580 |
| Br8 | 3d | 67.835 | 70.631 |
| Br9 | 3d | 67.762 | 70.581 |
| Br10 | 3d | 67.761 | 70.581 |
| Br11 | 3d | 67.794 | 70.608 |
| Br12 | 3d | 67.857 | 70.654 |
| Br13 | 3d | 67.757 | 70.577 |
| Br14 | 3d | 67.865 | 70.660 |
| Br15 | 3d | 67.839 | 70.634 |
| Br16 | 3d | 67.765 | 70.583 |
| Br17 | 3d | 67.784 | 70.600 |
| Br18 | 3d | 67.759 | 70.578 |
| Br19 | 3d | 67.843 | 70.642 |
| Br20 | 3d | 67.770 | 70.591 |
| Br21 | 3d | 67.842 | 70.636 |
| Br22 | 3d | 67.759 | 70.579 |
| Br23 | 3d | 67.767 | 70.588 |
| Br24 | 3d | 67.853 | 70.653 |
| Br25 | 3d | 67.877 | 70.671 |
| Br26 | 3d | 67.770 | 70.587 |
| Br27 | 3d | 67.766 | 70.586 |
| Br28 | 3d | 67.782 | 70.599 |
| Br29 | 3d | 67.770 | 70.587 |
| Br30 | 3d | 67.789 | 70.604 |
| Br31 | 3d | 67.851 | 70.651 |
| Br32 | 3d | 67.754 | 70.574 |
| Br33 | 3d | 67.764 | 70.584 |
| Br34 | 3d | 67.839 | 70.631 |
| Br35 | 3d | 67.787 | 70.602 |
| Br36 | 3d | 67.753 | 70.573 |
| Sn1 | 3d | 486.076 | 491.253 |
| Sn2 | 3d | 486.078 | 491.254 |
| Pb1 | 4f | 142.582 | 146.985 |

Its holes are made in a supercell of 45 atoms, in which a hole's images lie at least 11.0 Å away. The electron leaves the cell, whose charge a uniform background cancels.

The charge's images are screened by the electrons' permittivity, which r²SCAN gives, for independent particles and at zero frequency, as:

```
  frequency dependent      REAL DIELECTRIC FUNCTION (independent particle, no local field effects) density-density
     E(ev)        X           Y           Z
  ------------------------------------------------
    0.000000    4.309352    4.277199    4.272690
```

Only the diagonal is shown and used.

With it, Ewald's sum for a point charge in this supercell gives 0.413 eV, which the images have taken off the hole's energy and is added back.

A hole in Ti2's 2p shell, on a 3×2×2 mesh. The settings with the hole are below, and then the last cycles without it and with it.

```
ENCUT = 450
LREAL = Auto
NBANDS = 171
ISMEAR = 0
SIGMA = 0.03
NELECT = 326.0
METAGGA = R2SCAN
ICORELEVEL = 2
CLNT = 1
CLN = 2
CLL = 1
CLZ = 1

       N       E                     dE             d eps       ncg     rms          rms(c)
DAV:   9    -0.714098490965E+03    0.54765E-04   -0.84589E-04  4176   0.109E-01    0.559E-02
DAV:  10    -0.714098455442E+03    0.35523E-04   -0.59587E-05  1668   0.509E-02
   1 F= -.71409846E+03 E0= -.71409846E+03  d E =-.186968E-51
the core state eigenenergies are
   1-  1s  -4909.4744  2s   -546.8502  2p   -454.7370

       N       E                     dE             d eps       ncg     rms          rms(c)
DAV:  44    -0.955854740015E+03   -0.10585E-03   -0.20616E-03  3164   0.919E-02    0.378E-01
DAV:  45    -0.955854759892E+03   -0.19878E-04   -0.12068E-04  1972   0.405E-02
   1 F= -.95585476E+03 E0= -.95585476E+03  d E =-.120585E-30
```

VASP's list of core levels for the supercell without the hole has it at -454.7370 eV. So the hole adds (-955.855) − (-714.098) + (-454.737) + 0.413 = -696.080 eV to the level's depth.

A hole in Br8's 3d shell, on a 3×2×2 mesh. The settings with the hole are below, and then the last cycles without it and with it.

```
ENCUT = 450
LREAL = Auto
NBANDS = 170
ISMEAR = 0
SIGMA = 0.03
METAGGA = R2SCAN
ICORELEVEL = 2
CLNT = 2
CLN = 3
CLL = 2
CLZ = 1
NELECT = 324.0

       N       E                     dE             d eps       ncg     rms          rms(c)
DAV:   7    -0.711821811634E+03    0.52546E-05   -0.93834E-04  3518   0.815E-02    0.633E-02
DAV:   8    -0.711821780235E+03    0.31399E-04   -0.35983E-04  2744   0.549E-02
   1 F= -.71182178E+03 E0= -.71182178E+03  d E =-.315738E-22
the core state eigenenergies are
   7-  1s -13387.5205  2s  -1753.0157  2p  -1550.0259  3s   -243.1236  3p   -177.7722
       3d    -69.1861

       N       E                     dE             d eps       ncg     rms          rms(c)
DAV:  13    -0.777393909024E+03   -0.65119E-04   -0.84217E-04  3040   0.804E-02    0.482E-02
DAV:  14    -0.777393925040E+03   -0.16016E-04   -0.26946E-04  2664   0.383E-02
   1 F= -.77739393E+03 E0= -.77739393E+03  d E =-.876911E-18
```

VASP's list of core levels for the supercell without the hole has it at -69.1861 eV. So the hole adds (-777.394) − (-711.822) + (-69.186) + 0.413 = -134.345 eV to the level's depth.

A hole in Br25's 3d shell, on a 3×2×2 mesh. The settings with the hole are below, and then the last cycles without it and with it.

```
ENCUT = 450
LREAL = Auto
NBANDS = 170
ISMEAR = 0
SIGMA = 0.03
METAGGA = R2SCAN
ICORELEVEL = 2
CLNT = 2
CLN = 3
CLL = 2
CLZ = 1
NELECT = 324.0

       N       E                     dE             d eps       ncg     rms          rms(c)
DAV:   7    -0.711822387180E+03    0.42274E-05   -0.96906E-04  3486   0.823E-02    0.670E-02
DAV:   8    -0.711822354084E+03    0.33096E-04   -0.35815E-04  2664   0.545E-02
   1 F= -.71182235E+03 E0= -.71182235E+03  d E =-.119879E-21
the core state eigenenergies are
   7-  1s -13387.5505  2s  -1753.0498  2p  -1550.0593  3s   -243.1687  3p   -177.8176
       3d    -69.2324

       N       E                     dE             d eps       ncg     rms          rms(c)
DAV:  14    -0.777057146001E+03   -0.83579E-04   -0.10919E-03  3376   0.849E-02    0.515E-02
DAV:  15    -0.777057165742E+03   -0.19741E-04   -0.32327E-04  2736   0.431E-02
   1 F= -.77705717E+03 E0= -.77705717E+03  d E =-.128730E-13
```

VASP's list of core levels for the supercell without the hole has it at -69.2324 eV. So the hole adds (-777.057) − (-711.822) + (-69.232) + 0.413 = -134.054 eV to the level's depth.

A hole in Br36's 3d shell, on a 3×2×2 mesh. The settings with the hole are below, and then the last cycles without it and with it.

```
ENCUT = 450
LREAL = Auto
NBANDS = 170
ISMEAR = 0
SIGMA = 0.03
METAGGA = R2SCAN
ICORELEVEL = 2
CLNT = 2
CLN = 3
CLL = 2
CLZ = 1
NELECT = 324.0

       N       E                     dE             d eps       ncg     rms          rms(c)
DAV:   7    -0.711821469938E+03    0.36996E-05   -0.99225E-04  3526   0.821E-02    0.671E-02
DAV:   8    -0.711821434890E+03    0.35049E-04   -0.38265E-04  2696   0.569E-02
   1 F= -.71182143E+03 E0= -.71182143E+03  d E =-.546271E-22
the core state eigenenergies are
   7-  1s -13387.3919  2s  -1752.9048  2p  -1549.9124  3s   -243.0461  3p   -177.6957
       3d    -69.1128

       N       E                     dE             d eps       ncg     rms          rms(c)
DAV:  14    -0.777262417463E+03    0.19592E-03   -0.79583E-04  3224   0.809E-02    0.113E-01
DAV:  15    -0.777262461457E+03   -0.43994E-04   -0.31743E-04  2728   0.541E-02
   1 F= -.77726246E+03 E0= -.77726246E+03  d E =-.437050E-24
```

VASP's list of core levels for the supercell without the hole has it at -69.1128 eV. So the hole adds (-777.262) − (-711.821) + (-69.113) + 0.413 = -134.141 eV to the level's depth.

A hole in Sn2's 3d shell, on a 3×2×2 mesh. The settings with the hole are below, and then the last cycles without it and with it.

```
ENCUT = 450
LREAL = Auto
NBANDS = 175
ISMEAR = 0
SIGMA = 0.03
NELECT = 334.0
METAGGA = R2SCAN
ICORELEVEL = 2
CLNT = 3
CLN = 3
CLL = 2
CLZ = 1

       N       E                     dE             d eps       ncg     rms          rms(c)
DAV:   8    -0.711771807967E+03    0.48699E-04   -0.38798E-04  3232   0.734E-02    0.319E-02
DAV:   9    -0.711771792667E+03    0.15301E-04   -0.44013E-05  1760   0.534E-02
   1 F= -.71177179E+03 E0= -.71177179E+03  d E =-.156896E-21
the core state eigenenergies are
  43-  1s -29121.8429  2s  -4418.5037  2p  -3972.3138  3s   -860.7236  3p   -713.6992
       3d   -487.4278  4s   -137.9872  4p    -93.0692

       N       E                     dE             d eps       ncg     rms          rms(c)
DAV:  13    -0.958248802285E+03   -0.17342E-03   -0.19093E-03  3992   0.102E-01    0.678E-02
DAV:  14    -0.958248841687E+03   -0.39401E-04   -0.21300E-04  2552   0.441E-02
   1 F= -.95824884E+03 E0= -.95824884E+03  d E =-.439757E-23
```

VASP's list of core levels for the supercell without the hole has it at -487.4278 eV. So the hole adds (-958.249) − (-711.772) + (-487.428) + 0.413 = -733.492 eV to the level's depth.

A hole in Pb1's 4f shell, on a 3×2×2 mesh. The settings with the hole are below, and then the last cycles without it and with it.

```
ENCUT = 450
LREAL = Auto
NBANDS = 176
ISMEAR = 0
SIGMA = 0.03
NELECT = 336.0
METAGGA = R2SCAN
ICORELEVEL = 2
CLNT = 4
CLN = 4
CLL = 3
CLZ = 1

       N       E                     dE             d eps       ncg     rms          rms(c)
DAV:   7    -0.711534082353E+03    0.21193E-05   -0.58356E-04  2600   0.636E-02    0.917E-02
DAV:   8    -0.711534056493E+03    0.25861E-04   -0.27089E-04  2688   0.592E-02
   1 F= -.71153406E+03 E0= -.71153406E+03  d E =-.216428E-65
the core state eigenenergies are
  45-  1s -88311.6823  2s -15836.9276  2p -13591.6996  3s  -3819.8945  3p  -3174.4550
       3d  -2518.3028  4s   -874.6447  4p   -662.0486  4d   -415.8221  4f   -143.9547
       5p    -88.5813  5p    -88.5813

       N       E                     dE             d eps       ncg     rms          rms(c)
DAV:  14    -0.979613353849E+03   -0.11562E-03   -0.47568E-04  3480   0.670E-02    0.309E-02
DAV:  15    -0.979613335298E+03    0.18551E-04   -0.71636E-05  1592   0.359E-02
   1 F= -.97961334E+03 E0= -.97961334E+03  d E =-.184073E-14
```

VASP's list of core levels for the supercell without the hole has it at -143.9547 eV. So the hole adds (-979.613) − (-711.534) + (-143.955) + 0.413 = -411.621 eV to the level's depth.

| Site | Depth (eV) | Hole taken from | What it adds (eV) | Sum (eV) |
| --- | --- | --- | --- | --- |
| Ti1 | 453.449 | Ti2 | -696.080 | -242.631 |
| Ti2 | 453.447 | Ti2 | -696.080 | -242.633 |
| Ti3 | 453.448 | Ti2 | -696.080 | -242.632 |
| Ti4 | 453.437 | Ti2 | -696.080 | -242.643 |
| Ti5 | 453.441 | Ti2 | -696.080 | -242.639 |
| Ti6 | 453.459 | Ti2 | -696.080 | -242.622 |
| Br1 | 67.861 | Br25 | -134.054 | -66.193 |
| Br2 | 67.857 | Br25 | -134.054 | -66.197 |
| Br3 | 67.754 | Br36 | -134.141 | -66.386 |
| Br4 | 67.782 | Br36 | -134.141 | -66.359 |
| Br5 | 67.761 | Br36 | -134.141 | -66.379 |
| Br6 | 67.784 | Br36 | -134.141 | -66.356 |
| Br7 | 67.761 | Br36 | -134.141 | -66.379 |
| Br8 | 67.835 | Br8 | -134.345 | -66.510 |
| Br9 | 67.762 | Br36 | -134.141 | -66.378 |
| Br10 | 67.761 | Br36 | -134.141 | -66.380 |
| Br11 | 67.794 | Br36 | -134.141 | -66.347 |
| Br12 | 67.857 | Br25 | -134.054 | -66.197 |
| Br13 | 67.757 | Br36 | -134.141 | -66.384 |
| Br14 | 67.865 | Br25 | -134.054 | -66.189 |
| Br15 | 67.839 | Br8 | -134.345 | -66.506 |
| Br16 | 67.765 | Br36 | -134.141 | -66.376 |
| Br17 | 67.784 | Br36 | -134.141 | -66.357 |
| Br18 | 67.759 | Br36 | -134.141 | -66.382 |
| Br19 | 67.843 | Br25 | -134.054 | -66.211 |
| Br20 | 67.770 | Br36 | -134.141 | -66.370 |
| Br21 | 67.842 | Br8 | -134.345 | -66.503 |
| Br22 | 67.759 | Br36 | -134.141 | -66.382 |
| Br23 | 67.767 | Br36 | -134.141 | -66.373 |
| Br24 | 67.853 | Br25 | -134.054 | -66.201 |
| Br25 | 67.877 | Br25 | -134.054 | -66.177 |
| Br26 | 67.770 | Br36 | -134.141 | -66.370 |
| Br27 | 67.766 | Br36 | -134.141 | -66.375 |
| Br28 | 67.782 | Br36 | -134.141 | -66.358 |
| Br29 | 67.770 | Br36 | -134.141 | -66.371 |
| Br30 | 67.789 | Br36 | -134.141 | -66.352 |
| Br31 | 67.851 | Br25 | -134.054 | -66.203 |
| Br32 | 67.754 | Br36 | -134.141 | -66.387 |
| Br33 | 67.764 | Br36 | -134.141 | -66.376 |
| Br34 | 67.839 | Br8 | -134.345 | -66.506 |
| Br35 | 67.787 | Br36 | -134.141 | -66.353 |
| Br36 | 67.753 | Br36 | -134.141 | -66.388 |
| Sn1 | 486.076 | Sn2 | -733.492 | -247.416 |
| Sn2 | 486.078 | Sn2 | -733.492 | -247.414 |
| Pb1 | 142.582 | Pb1 | -411.621 | -269.039 |

### Ti6Sn2PbBr36, polymorph F1, ordering F1-1

Within 0.02 Å its space group is I222, and its cell of 45 atoms has these vectors in Å, which fix x, y and z: a₁ = (11.0453, 0.0000, 0.0000); a₂ = (-5.5227, 8.3667, 8.4044); a₃ = (5.5227, -8.3667, 8.4044). Each atom's number in VASP's tables for this cell (a supercell has its own), its site and its fractional coordinates are:

(This output is printed above, under “Field gradients at the nuclei of Ti6Sn2PbBr36, polymorph F1”.)

(This table is printed above, under “NMR shieldings of Ti6Sn2PbBr36, polymorph F1”.)

The ground state in r²SCAN, on a 3×2×2 mesh, where the highest filled level is at -1.2132 and the lowest empty one at 0.7493 eV. Its core levels, by atom, are:

```
       N       E                     dE             d eps       ncg     rms          rms(c)
DAV:  10    -0.725320041817E+03   -0.73638E-05   -0.62599E-06  2112   0.440E-02
   1 F= -.72532004E+03 E0= -.72532004E+03  d E =-.107761-122

the core state eigenenergies are
   1-  1s  -4909.4176  2s   -546.7664  2p   -454.6564
   2-  1s  -4909.4176  2s   -546.7664  2p   -454.6564
   3-  1s  -4909.4202  2s   -546.7690  2p   -454.6590
   4-  1s  -4909.4202  2s   -546.7690  2p   -454.6590
   5-  1s  -4909.4176  2s   -546.7664  2p   -454.6564
   6-  1s  -4909.4176  2s   -546.7664  2p   -454.6564
   7-  1s -13387.2709  2s  -1752.7842  2p  -1549.7917  3s   -242.9267  3p   -177.5764
       3d    -68.9936
   8-  1s -13387.2613  2s  -1752.7747  2p  -1549.7822  3s   -242.9173  3p   -177.5670
       3d    -68.9842
   9-  1s -13387.3551  2s  -1752.8550  2p  -1549.8643  3s   -242.9754  3p   -177.6243
       3d    -69.0391
  10-  1s -13387.2611  2s  -1752.7745  2p  -1549.7820  3s   -242.9171  3p   -177.5668
       3d    -68.9839
  11-  1s -13387.2459  2s  -1752.7595  2p  -1549.7670  3s   -242.9024  3p   -177.5520
       3d    -68.9693
  12-  1s -13387.2676  2s  -1752.7809  2p  -1549.7884  3s   -242.9235  3p   -177.5731
       3d    -68.9903
  13-  1s -13387.2484  2s  -1752.7620  2p  -1549.7695  3s   -242.9049  3p   -177.5545
       3d    -68.9717
  14-  1s -13387.3617  2s  -1752.8561  2p  -1549.8663  3s   -242.9643  3p   -177.6129
       3d    -69.0266
  15-  1s -13387.3586  2s  -1752.8584  2p  -1549.8677  3s   -242.9788  3p   -177.6277
       3d    -69.0425
  16-  1s -13387.3585  2s  -1752.8583  2p  -1549.8677  3s   -242.9788  3p   -177.6277
       3d    -69.0424
  17-  1s -13387.2676  2s  -1752.7809  2p  -1549.7884  3s   -242.9235  3p   -177.5731
       3d    -68.9903
  18-  1s -13387.2484  2s  -1752.7620  2p  -1549.7694  3s   -242.9048  3p   -177.5545
       3d    -68.9717
  19-  1s -13387.2611  2s  -1752.7745  2p  -1549.7820  3s   -242.9171  3p   -177.5668
       3d    -68.9839
  20-  1s -13387.2710  2s  -1752.7843  2p  -1549.7918  3s   -242.9268  3p   -177.5765
       3d    -68.9937
  21-  1s -13387.3619  2s  -1752.8563  2p  -1549.8665  3s   -242.9645  3p   -177.6131
       3d    -69.0267
  22-  1s -13387.2464  2s  -1752.7601  2p  -1549.7675  3s   -242.9029  3p   -177.5525
       3d    -68.9697
  23-  1s -13387.2464  2s  -1752.7601  2p  -1549.7675  3s   -242.9029  3p   -177.5526
       3d    -68.9698
  24-  1s -13387.2458  2s  -1752.7595  2p  -1549.7669  3s   -242.9023  3p   -177.5520
       3d    -68.9692
  25-  1s -13387.2464  2s  -1752.7601  2p  -1549.7675  3s   -242.9029  3p   -177.5525
       3d    -68.9698
  26-  1s -13387.3555  2s  -1752.8554  2p  -1549.8647  3s   -242.9758  3p   -177.6247
       3d    -69.0395
  27-  1s -13387.3617  2s  -1752.8561  2p  -1549.8663  3s   -242.9643  3p   -177.6129
       3d    -69.0266
  28-  1s -13387.3551  2s  -1752.8550  2p  -1549.8643  3s   -242.9754  3p   -177.6243
       3d    -69.0391
  29-  1s -13387.2613  2s  -1752.7747  2p  -1549.7822  3s   -242.9173  3p   -177.5670
       3d    -68.9842
  30-  1s -13387.2459  2s  -1752.7595  2p  -1549.7670  3s   -242.9024  3p   -177.5520
       3d    -68.9693
  31-  1s -13387.2676  2s  -1752.7809  2p  -1549.7884  3s   -242.9234  3p   -177.5731
       3d    -68.9903
  32-  1s -13387.2676  2s  -1752.7809  2p  -1549.7884  3s   -242.9235  3p   -177.5731
       3d    -68.9903
  33-  1s -13387.3586  2s  -1752.8583  2p  -1549.8677  3s   -242.9788  3p   -177.6277
       3d    -69.0424
  34-  1s -13387.2709  2s  -1752.7842  2p  -1549.7917  3s   -242.9267  3p   -177.5764
       3d    -68.9936
  35-  1s -13387.2484  2s  -1752.7620  2p  -1549.7694  3s   -242.9048  3p   -177.5545
       3d    -68.9717
  36-  1s -13387.2484  2s  -1752.7620  2p  -1549.7695  3s   -242.9049  3p   -177.5545
       3d    -68.9717
  37-  1s -13387.2458  2s  -1752.7595  2p  -1549.7669  3s   -242.9023  3p   -177.5520
       3d    -68.9692
  38-  1s -13387.3586  2s  -1752.8584  2p  -1549.8677  3s   -242.9788  3p   -177.6277
       3d    -69.0425
  39-  1s -13387.3555  2s  -1752.8554  2p  -1549.8647  3s   -242.9758  3p   -177.6247
       3d    -69.0395
  40-  1s -13387.3619  2s  -1752.8563  2p  -1549.8665  3s   -242.9645  3p   -177.6131
       3d    -69.0267
  41-  1s -13387.2710  2s  -1752.7843  2p  -1549.7918  3s   -242.9268  3p   -177.5765
       3d    -68.9937
  42-  1s -13387.2464  2s  -1752.7601  2p  -1549.7675  3s   -242.9029  3p   -177.5526
       3d    -68.9698
  43-  1s -29121.6745  2s  -4418.3351  2p  -3972.1452  3s   -860.5544  3p   -713.5300
       3d   -487.2586  4s   -137.8171  4p    -92.8990
  44-  1s -29121.6745  2s  -4418.3351  2p  -3972.1452  3s   -860.5544  3p   -713.5300
       3d   -487.2587  4s   -137.8171  4p    -92.8990
  45-  1s -88311.5195  2s -15836.7614  2p -13591.5337  3s  -3819.7238  3p  -3174.2843
       3d  -2518.1327  4s   -874.4673  4p   -661.8704  4d   -415.6433  4f   -143.7754
       5p    -88.3921  5p    -88.3921
```

The ground state in LAK, on a 3×2×2 mesh, where the highest filled level is at -1.1790 and the lowest empty one at 0.9629 eV. Its core levels, by atom, are:

```
       N       E                     dE             d eps       ncg     rms          rms(c)
DAV:  10     0.668087871916E+03    0.80773E-05   -0.86953E-06  2152   0.456E-02
   1 F= 0.66808787E+03 E0= 0.66808787E+03  d E =-.155803E-16

the core state eigenenergies are
   1-  1s  -4917.6856  2s   -550.6955  2p   -458.9233
   2-  1s  -4917.6856  2s   -550.6955  2p   -458.9233
   3-  1s  -4917.6877  2s   -550.6976  2p   -458.9254
   4-  1s  -4917.6877  2s   -550.6976  2p   -458.9254
   5-  1s  -4917.6856  2s   -550.6955  2p   -458.9233
   6-  1s  -4917.6856  2s   -550.6955  2p   -458.9233
   7-  1s -13402.3278  2s  -1760.5845  2p  -1558.4296  3s   -246.6896  3p   -181.0559
       3d    -71.7755
   8-  1s -13402.3203  2s  -1760.5770  2p  -1558.4221  3s   -246.6821  3p   -181.0483
       3d    -71.7679
   9-  1s -13402.3949  2s  -1760.6400  2p  -1558.4866  3s   -246.7261  3p   -181.0918
       3d    -71.8089
  10-  1s -13402.3203  2s  -1760.5769  2p  -1558.4221  3s   -246.6820  3p   -181.0483
       3d    -71.7679
  11-  1s -13402.3067  2s  -1760.5634  2p  -1558.4085  3s   -246.6684  3p   -181.0347
       3d    -71.7543
  12-  1s -13402.3245  2s  -1760.5812  2p  -1558.4263  3s   -246.6864  3p   -181.0526
       3d    -71.7723
  13-  1s -13402.3087  2s  -1760.5654  2p  -1558.4105  3s   -246.6706  3p   -181.0369
       3d    -71.7565
  14-  1s -13402.3909  2s  -1760.6326  2p  -1558.4798  3s   -246.7101  3p   -181.0758
       3d    -71.7924
  15-  1s -13402.3983  2s  -1760.6434  2p  -1558.4900  3s   -246.7295  3p   -181.0952
       3d    -71.8123
  16-  1s -13402.3983  2s  -1760.6434  2p  -1558.4900  3s   -246.7295  3p   -181.0952
       3d    -71.8123
  17-  1s -13402.3245  2s  -1760.5812  2p  -1558.4263  3s   -246.6864  3p   -181.0526
       3d    -71.7723
  18-  1s -13402.3086  2s  -1760.5654  2p  -1558.4105  3s   -246.6706  3p   -181.0368
       3d    -71.7565
  19-  1s -13402.3203  2s  -1760.5769  2p  -1558.4221  3s   -246.6820  3p   -181.0483
       3d    -71.7679
  20-  1s -13402.3278  2s  -1760.5845  2p  -1558.4296  3s   -246.6896  3p   -181.0559
       3d    -71.7755
  21-  1s -13402.3909  2s  -1760.6326  2p  -1558.4798  3s   -246.7101  3p   -181.0758
       3d    -71.7924
  22-  1s -13402.3075  2s  -1760.5642  2p  -1558.4093  3s   -246.6692  3p   -181.0354
       3d    -71.7550
  23-  1s -13402.3075  2s  -1760.5642  2p  -1558.4093  3s   -246.6692  3p   -181.0354
       3d    -71.7550
  24-  1s -13402.3067  2s  -1760.5634  2p  -1558.4085  3s   -246.6684  3p   -181.0347
       3d    -71.7543
  25-  1s -13402.3075  2s  -1760.5642  2p  -1558.4093  3s   -246.6692  3p   -181.0354
       3d    -71.7550
  26-  1s -13402.3950  2s  -1760.6401  2p  -1558.4867  3s   -246.7261  3p   -181.0918
       3d    -71.8089
  27-  1s -13402.3909  2s  -1760.6326  2p  -1558.4798  3s   -246.7101  3p   -181.0758
       3d    -71.7924
  28-  1s -13402.3949  2s  -1760.6400  2p  -1558.4866  3s   -246.7261  3p   -181.0918
       3d    -71.8089
  29-  1s -13402.3203  2s  -1760.5770  2p  -1558.4221  3s   -246.6821  3p   -181.0483
       3d    -71.7679
  30-  1s -13402.3067  2s  -1760.5634  2p  -1558.4085  3s   -246.6684  3p   -181.0347
       3d    -71.7543
  31-  1s -13402.3245  2s  -1760.5812  2p  -1558.4263  3s   -246.6864  3p   -181.0526
       3d    -71.7723
  32-  1s -13402.3245  2s  -1760.5812  2p  -1558.4263  3s   -246.6864  3p   -181.0526
       3d    -71.7723
  33-  1s -13402.3983  2s  -1760.6434  2p  -1558.4900  3s   -246.7295  3p   -181.0952
       3d    -71.8123
  34-  1s -13402.3278  2s  -1760.5845  2p  -1558.4296  3s   -246.6896  3p   -181.0559
       3d    -71.7755
  35-  1s -13402.3086  2s  -1760.5654  2p  -1558.4105  3s   -246.6706  3p   -181.0368
       3d    -71.7565
  36-  1s -13402.3087  2s  -1760.5654  2p  -1558.4105  3s   -246.6706  3p   -181.0369
       3d    -71.7565
  37-  1s -13402.3067  2s  -1760.5634  2p  -1558.4085  3s   -246.6684  3p   -181.0347
       3d    -71.7543
  38-  1s -13402.3983  2s  -1760.6434  2p  -1558.4900  3s   -246.7295  3p   -181.0952
       3d    -71.8123
  39-  1s -13402.3950  2s  -1760.6401  2p  -1558.4867  3s   -246.7261  3p   -181.0918
       3d    -71.8089
  40-  1s -13402.3909  2s  -1760.6326  2p  -1558.4798  3s   -246.7101  3p   -181.0758
       3d    -71.7924
  41-  1s -13402.3278  2s  -1760.5845  2p  -1558.4296  3s   -246.6896  3p   -181.0559
       3d    -71.7755
  42-  1s -13402.3075  2s  -1760.5642  2p  -1558.4093  3s   -246.6692  3p   -181.0354
       3d    -71.7550
  43-  1s -29143.5841  2s  -4430.3852  2p  -3985.2276  3s   -865.1277  3p   -718.1894
       3d   -492.4045  4s   -139.7907  4p    -94.7626
  44-  1s -29143.5846  2s  -4430.3857  2p  -3985.2281  3s   -865.1282  3p   -718.1899
       3d   -492.4050  4s   -139.7911  4p    -94.7631
  45-  1s -88346.0884  2s -15859.0886  2p -13616.0994  3s  -3829.8745  3p  -3185.0323
       3d  -2530.2158  4s   -879.2683  4p   -666.6052  4d   -420.4910  4f   -148.1473
       5p    -89.9936  5p    -89.9936
```

A level's depth is the highest filled level less its own energy:

| Site | Shell | Depth in r²SCAN (eV) | Depth in LAK (eV) |
| --- | --- | --- | --- |
| Ti1 | 2p | 453.443 | 457.744 |
| Ti2 | 2p | 453.446 | 457.746 |
| Br1 | 3d | 67.780 | 70.596 |
| Br2 | 3d | 67.771 | 70.589 |
| Br3 | 3d | 67.826 | 70.630 |
| Br4 | 3d | 67.756 | 70.575 |
| Br5 | 3d | 67.777 | 70.593 |
| Br6 | 3d | 67.758 | 70.578 |
| Br7 | 3d | 67.813 | 70.613 |
| Br8 | 3d | 67.829 | 70.633 |
| Br9 | 3d | 67.757 | 70.576 |
| Sn1 | 3d | 486.045 | 491.226 |
| Pb1 | 4f | 142.562 | 146.968 |

Its holes are made in a supercell of 45 atoms, in which a hole's images lie at least 11.0 Å away. The electron leaves the cell, whose charge a uniform background cancels.

The charge's images are screened by the electrons' permittivity, which r²SCAN gives, for independent particles and at zero frequency, as:

```
  frequency dependent      REAL DIELECTRIC FUNCTION (independent particle, no local field effects) density-density
     E(ev)        X           Y           Z
  ------------------------------------------------
    0.000000    4.310519    4.317884    4.235264
```

Only the diagonal is shown and used.

With it, Ewald's sum for a point charge in this supercell gives 0.413 eV, which the images have taken off the hole's energy and is added back.

A hole in Ti2's 2p shell, on a 3×2×2 mesh. The settings with the hole are below, and then the last cycles without it and with it.

```
ENCUT = 450
LREAL = Auto
NBANDS = 171
ISMEAR = 0
SIGMA = 0.03
NELECT = 326.0
METAGGA = R2SCAN
ICORELEVEL = 2
CLNT = 1
CLN = 2
CLL = 1
CLZ = 1

       N       E                     dE             d eps       ncg     rms          rms(c)
DAV:  11    -0.714103041020E+03   -0.70477E-05   -0.48038E-04  2744   0.547E-02    0.256E-02
DAV:  12    -0.714103036837E+03    0.41830E-05   -0.26945E-05  1444   0.390E-02
   1 F= -.71410304E+03 E0= -.71410304E+03  d E =-.115823E-50
the core state eigenenergies are
   1-  1s  -4909.4874  2s   -546.8618  2p   -454.7487

       N       E                     dE             d eps       ncg     rms          rms(c)
DAV:  45    -0.955872781931E+03    0.14828E-02   -0.91940E-04  3648   0.140E-01    0.277E-01
DAV:  46    -0.955872806593E+03   -0.24661E-04   -0.35267E-04  2328   0.469E-02
   1 F= -.95587281E+03 E0= -.95587281E+03  d E =-.321499E-12
```

VASP's list of core levels for the supercell without the hole has it at -454.7487 eV. So the hole adds (-955.873) − (-714.103) + (-454.749) + 0.413 = -696.105 eV to the level's depth.

A hole in Br5's 3d shell, on a 3×2×2 mesh. The settings with the hole are below, and then the last cycles without it and with it.

```
ENCUT = 450
LREAL = Auto
NBANDS = 170
ISMEAR = 0
SIGMA = 0.03
METAGGA = R2SCAN
ICORELEVEL = 2
CLNT = 2
CLN = 3
CLL = 2
CLZ = 1
NELECT = 324.0

       N       E                     dE             d eps       ncg     rms          rms(c)
DAV:   7    -0.711826264200E+03    0.54595E-04   -0.11071E-03  3540   0.886E-02    0.703E-02
DAV:   8    -0.711826249975E+03    0.14226E-04   -0.22729E-04  2544   0.441E-02
   1 F= -.71182625E+03 E0= -.71182625E+03  d E =-.237364E-21
the core state eigenenergies are
   7-  1s -13387.4210  2s  -1752.9338  2p  -1549.9414  3s   -243.0751  3p   -177.7248
       3d    -69.1418

       N       E                     dE             d eps       ncg     rms          rms(c)
DAV:  16    -0.777262310779E+03    0.18082E-03   -0.72364E-04  3504   0.105E-01    0.477E-02
DAV:  17    -0.777262331655E+03   -0.20877E-04   -0.28488E-04  2656   0.380E-02
   1 F= -.77726233E+03 E0= -.77726233E+03  d E =-.822805E-13
```

VASP's list of core levels for the supercell without the hole has it at -69.1418 eV. So the hole adds (-777.262) − (-711.826) + (-69.142) + 0.413 = -134.165 eV to the level's depth.

A hole in Br7's 3d shell, on a 3×2×2 mesh. The settings with the hole are below, and then the last cycles without it and with it.

```
ENCUT = 450
LREAL = Auto
NBANDS = 170
ISMEAR = 0
SIGMA = 0.03
METAGGA = R2SCAN
ICORELEVEL = 2
CLNT = 2
CLN = 3
CLL = 2
CLZ = 1
NELECT = 324.0

       N       E                     dE             d eps       ncg     rms          rms(c)
DAV:   7    -0.711826006577E+03    0.22776E-04   -0.99218E-04  3526   0.847E-02    0.666E-02
DAV:   8    -0.711825984797E+03    0.21780E-04   -0.25062E-04  2536   0.467E-02
   1 F= -.71182598E+03 E0= -.71182598E+03  d E =-.277639E-21
the core state eigenenergies are
   7-  1s -13387.5039  2s  -1752.9991  2p  -1550.0093  3s   -243.1070  3p   -177.7557
       3d    -69.1695

       N       E                     dE             d eps       ncg     rms          rms(c)
DAV:  13    -0.777408043357E+03   -0.95390E-04   -0.86589E-04  3320   0.768E-02    0.500E-02
DAV:  14    -0.777408051978E+03   -0.86215E-05   -0.12658E-04  1896   0.271E-02
   1 F= -.77740805E+03 E0= -.77740805E+03  d E =-.390408E-18
```

VASP's list of core levels for the supercell without the hole has it at -69.1695 eV. So the hole adds (-777.408) − (-711.826) + (-69.169) + 0.413 = -134.338 eV to the level's depth.

A hole in Br8's 3d shell, on a 3×2×2 mesh. The settings with the hole are below, and then the last cycles without it and with it.

```
ENCUT = 450
LREAL = Auto
NBANDS = 170
ISMEAR = 0
SIGMA = 0.03
METAGGA = R2SCAN
ICORELEVEL = 2
CLNT = 2
CLN = 3
CLL = 2
CLZ = 1
NELECT = 324.0

       N       E                     dE             d eps       ncg     rms          rms(c)
DAV:   7    -0.711827122843E+03    0.54113E-04   -0.11230E-03  3534   0.888E-02    0.699E-02
DAV:   8    -0.711827109925E+03    0.12918E-04   -0.23870E-04  2560   0.453E-02
   1 F= -.71182711E+03 E0= -.71182711E+03  d E =-.221551E-21
the core state eigenenergies are
   7-  1s -13387.5067  2s  -1753.0063  2p  -1550.0157  3s   -243.1256  3p   -177.7745
       3d    -69.1892

       N       E                     dE             d eps       ncg     rms          rms(c)
DAV:  14    -0.777078719092E+03   -0.10339E-03   -0.11121E-03  3440   0.911E-02    0.594E-02
DAV:  15    -0.777078726994E+03   -0.79021E-05   -0.39964E-04  2744   0.503E-02
   1 F= -.77707873E+03 E0= -.77707873E+03  d E =-.555184E-15
```

VASP's list of core levels for the supercell without the hole has it at -69.1892 eV. So the hole adds (-777.079) − (-711.827) + (-69.189) + 0.413 = -134.028 eV to the level's depth.

A hole in Sn1's 3d shell, on a 3×2×2 mesh. The settings with the hole are below, and then the last cycles without it and with it.

```
ENCUT = 450
LREAL = Auto
NBANDS = 175
ISMEAR = 0
SIGMA = 0.03
NELECT = 334.0
METAGGA = R2SCAN
ICORELEVEL = 2
CLNT = 3
CLN = 3
CLL = 2
CLZ = 1

       N       E                     dE             d eps       ncg     rms          rms(c)
DAV:   7    -0.711776583698E+03    0.19590E-03   -0.18830E-03  3256   0.136E-01    0.777E-02
DAV:   8    -0.711776553686E+03    0.30011E-04   -0.31002E-04  2376   0.745E-02
   1 F= -.71177655E+03 E0= -.71177655E+03  d E =-.581019E-24
the core state eigenenergies are
  43-  1s -29121.8149  2s  -4418.4756  2p  -3972.2857  3s   -860.6956  3p   -713.6712
       3d   -487.3998  4s   -137.9594  4p    -93.0414

       N       E                     dE             d eps       ncg     rms          rms(c)
DAV:  13    -0.958275084636E+03   -0.15412E-03   -0.19490E-03  2680   0.985E-02    0.774E-02
DAV:  14    -0.958275101400E+03   -0.16765E-04   -0.16005E-04  1744   0.418E-02
   1 F= -.95827510E+03 E0= -.95827510E+03  d E =-.234260E-19
```

VASP's list of core levels for the supercell without the hole has it at -487.3998 eV. So the hole adds (-958.275) − (-711.777) + (-487.400) + 0.413 = -733.485 eV to the level's depth.

A hole in Pb1's 4f shell, on a 3×2×2 mesh. The settings with the hole are below, and then the last cycles without it and with it.

```
ENCUT = 450
LREAL = Auto
NBANDS = 176
ISMEAR = 0
SIGMA = 0.03
NELECT = 336.0
METAGGA = R2SCAN
ICORELEVEL = 2
CLNT = 4
CLN = 4
CLL = 3
CLZ = 1

       N       E                     dE             d eps       ncg     rms          rms(c)
DAV:   7    -0.711538623122E+03   -0.12554E-04   -0.45027E-04  2016   0.598E-02    0.758E-02
DAV:   8    -0.711538616291E+03    0.68313E-05   -0.10476E-04  1440   0.487E-02
   1 F= -.71153862E+03 E0= -.71153862E+03  d E =-.445870E-66
the core state eigenenergies are
  45-  1s -88311.6652  2s -15836.9104  2p -13591.6824  3s  -3819.8774  3p  -3174.4380
       3d  -2518.2858  4s   -874.6279  4p   -662.0318  4d   -415.8053  4f   -143.9379
       5p    -88.5649  5p    -88.5649

       N       E                     dE             d eps       ncg     rms          rms(c)
DAV:  13    -0.979625740389E+03   -0.14318E-03   -0.50077E-04  2584   0.802E-02    0.455E-02
DAV:  14    -0.979625747191E+03   -0.68025E-05   -0.10892E-04  1360   0.386E-02
   1 F= -.97962575E+03 E0= -.97962575E+03  d E =-.300231E-13
```

VASP's list of core levels for the supercell without the hole has it at -143.9379 eV. So the hole adds (-979.626) − (-711.539) + (-143.938) + 0.413 = -411.612 eV to the level's depth.

| Site | Depth (eV) | Hole taken from | What it adds (eV) | Sum (eV) |
| --- | --- | --- | --- | --- |
| Ti1 | 453.443 | Ti2 | -696.105 | -242.662 |
| Ti2 | 453.446 | Ti2 | -696.105 | -242.659 |
| Br1 | 67.780 | Br5 | -134.165 | -66.384 |
| Br2 | 67.771 | Br5 | -134.165 | -66.394 |
| Br3 | 67.826 | Br8 | -134.028 | -66.201 |
| Br4 | 67.756 | Br5 | -134.165 | -66.409 |
| Br5 | 67.777 | Br5 | -134.165 | -66.388 |
| Br6 | 67.758 | Br5 | -134.165 | -66.406 |
| Br7 | 67.813 | Br7 | -134.338 | -66.525 |
| Br8 | 67.829 | Br8 | -134.028 | -66.198 |
| Br9 | 67.757 | Br5 | -134.165 | -66.408 |
| Sn1 | 486.045 | Sn1 | -733.485 | -247.440 |
| Pb1 | 142.562 | Pb1 | -411.612 | -269.050 |

### TiBr4, a competing phase

Within 0.02 Å its space group is C2/c, and its cell of 10 atoms has these vectors in Å, which fix x, y and z: a₁ = (-0.0550, 0.0000, 6.3127); a₂ = (6.1409, -3.7710, -0.0024); a₃ = (6.1409, 3.7710, -0.0024). Each atom's number in VASP's tables for this cell (a supercell has its own), its site and its fractional coordinates are:

(This output is printed above, under “NMR shieldings of Ti6Sn2PbBr36, polymorph F1”.)

(This table is printed above, under “NMR shieldings of Ti6Sn2PbBr36, polymorph F1”.)

The ground state in r²SCAN, on a 4×4×4 mesh, where the highest filled level is at 0.2585 and the lowest empty one at 2.1896 eV. Its core levels, by atom, are:

```
       N       E                     dE             d eps       ncg     rms          rms(c)
DAV:  13    -0.149927369280E+03    0.60048E-07   -0.26883E-06  1871   0.314E-02
   1 F= -.14992737E+03 E0= -.14992737E+03  d E =-.555344E-15

the core state eigenenergies are
   1-  1s  -4908.8895  2s   -546.2599  2p   -454.1488
   2-  1s  -4908.8895  2s   -546.2599  2p   -454.1488
   3-  1s -13386.3226  2s  -1751.8351  2p  -1548.8426  3s   -241.9786  3p   -176.6281
       3d    -68.0450
   4-  1s -13386.3226  2s  -1751.8351  2p  -1548.8426  3s   -241.9786  3p   -176.6281
       3d    -68.0450
   5-  1s -13386.3226  2s  -1751.8351  2p  -1548.8426  3s   -241.9786  3p   -176.6281
       3d    -68.0450
   6-  1s -13386.3226  2s  -1751.8351  2p  -1548.8426  3s   -241.9786  3p   -176.6281
       3d    -68.0450
   7-  1s -13386.1107  2s  -1751.6258  2p  -1548.6330  3s   -241.7724  3p   -176.4223
       3d    -67.8396
   8-  1s -13386.1107  2s  -1751.6258  2p  -1548.6330  3s   -241.7724  3p   -176.4223
       3d    -67.8396
   9-  1s -13386.1107  2s  -1751.6258  2p  -1548.6330  3s   -241.7724  3p   -176.4223
       3d    -67.8396
  10-  1s -13386.1107  2s  -1751.6258  2p  -1548.6330  3s   -241.7724  3p   -176.4223
       3d    -67.8396
```

The ground state in LAK, on a 4×4×4 mesh, where the highest filled level is at 0.3260 and the lowest empty one at 2.3600 eV. Its core levels, by atom, are:

```
       N       E                     dE             d eps       ncg     rms          rms(c)
DAV:  13     0.119790166730E+03    0.12277E-06   -0.39879E-06  1802   0.208E-02
   1 F= 0.11979017E+03 E0= 0.11979017E+03  d E =-.177243E-22

the core state eigenenergies are
   1-  1s  -4917.1509  2s   -550.1766  2p   -458.4042
   2-  1s  -4917.1509  2s   -550.1766  2p   -458.4042
   3-  1s -13401.3163  2s  -1759.5757  2p  -1557.4203  3s   -245.6872  3p   -180.0534
       3d    -70.7730
   4-  1s -13401.3163  2s  -1759.5757  2p  -1557.4203  3s   -245.6872  3p   -180.0534
       3d    -70.7730
   5-  1s -13401.3163  2s  -1759.5757  2p  -1557.4203  3s   -245.6872  3p   -180.0534
       3d    -70.7730
   6-  1s -13401.3163  2s  -1759.5757  2p  -1557.4203  3s   -245.6872  3p   -180.0534
       3d    -70.7730
   7-  1s -13401.1047  2s  -1759.3651  2p  -1557.2097  3s   -245.4782  3p   -179.8448
       3d    -70.5652
   8-  1s -13401.1047  2s  -1759.3651  2p  -1557.2097  3s   -245.4782  3p   -179.8448
       3d    -70.5652
   9-  1s -13401.1047  2s  -1759.3651  2p  -1557.2097  3s   -245.4782  3p   -179.8448
       3d    -70.5652
  10-  1s -13401.1047  2s  -1759.3651  2p  -1557.2097  3s   -245.4782  3p   -179.8448
       3d    -70.5652
```

A level's depth is the highest filled level less its own energy:

| Site | Shell | Depth in r²SCAN (eV) | Depth in LAK (eV) |
| --- | --- | --- | --- |
| Ti1 | 2p | 454.407 | 458.730 |
| Br1 | 3d | 68.303 | 71.099 |
| Br2 | 3d | 68.098 | 70.891 |

Its holes are made in a supercell of 40 atoms, in which a hole's images lie at least 9.8 Å away. The electron leaves the cell, whose charge a uniform background cancels.

The charge's images are screened by the electrons' permittivity, which r²SCAN gives, for independent particles and at zero frequency, as:

```
  frequency dependent      REAL DIELECTRIC FUNCTION (independent particle, no local field effects) density-density
     E(ev)        X           Y           Z          XY          YZ          ZX
  --------------------------------------------------------------------------------------------------------------
    0.000000    6.118897    5.713007    5.967967    0.000000    0.000000    0.352781
```

With it, Ewald's sum for a point charge in this supercell gives 0.323 eV, which the images have taken off the hole's energy and is added back.

A hole in Ti1's 2p shell, on a 2×2×2 mesh. The settings with the hole are below, and then the last cycles without it and with it.

```
ENCUT = 450
LREAL = Auto
NBANDS = 161
ISMEAR = 0
SIGMA = 0.03
NELECT = 306.0
METAGGA = R2SCAN
ICORELEVEL = 2
CLNT = 1
CLN = 2
CLL = 1
CLZ = 1

       N       E                     dE             d eps       ncg     rms          rms(c)
DAV:   8    -0.583649634868E+03    0.16022E-03   -0.15282E-03  2888   0.124E-01    0.664E-02
DAV:   9    -0.583649624667E+03    0.10200E-04   -0.11815E-04  1480   0.800E-02
   1 F= -.58364962E+03 E0= -.58364962E+03  d E =-.112164E-15
the core state eigenenergies are
   1-  1s  -4909.0737  2s   -546.4706  2p   -454.3563

       N       E                     dE             d eps       ncg     rms          rms(c)
DAV:  93    -0.826114213894E+03    0.40873E-06   -0.74385E-04  2048   0.695E-02    0.199E-01
DAV:  94    -0.826114195757E+03    0.18137E-04   -0.77522E-05  1208   0.426E-02
   1 F= -.82611420E+03 E0= -.82611420E+03  d E =-.199261E-11
```

VASP's list of core levels for the supercell without the hole has it at -454.3563 eV. So the hole adds (-826.114) − (-583.650) + (-454.356) + 0.323 = -696.498 eV to the level's depth.

A hole in Br1's 3d shell, on a 2×2×2 mesh. The settings with the hole are below, and then the last cycles without it and with it.

```
ENCUT = 450
LREAL = Auto
NBANDS = 160
ISMEAR = 0
SIGMA = 0.03
METAGGA = R2SCAN
ICORELEVEL = 2
CLNT = 2
CLN = 3
CLL = 2
CLZ = 1
NELECT = 304.0

       N       E                     dE             d eps       ncg     rms          rms(c)
DAV:   8    -0.581390203773E+03   -0.29564E-05   -0.41090E-04  3056   0.581E-02    0.387E-02
DAV:   9    -0.581390195355E+03    0.84175E-05   -0.29968E-05  1472   0.249E-02
   1 F= -.58139020E+03 E0= -.58139020E+03  d E =-.236594E-26
the core state eigenenergies are
   9-  1s -13386.6183  2s  -1752.1296  2p  -1549.1373  3s   -242.2709  3p   -176.9204
       3d    -68.3371

       N       E                     dE             d eps       ncg     rms          rms(c)
DAV:  15    -0.647816838665E+03    0.45372E-04   -0.20369E-04  2424   0.500E-02    0.477E-02
DAV:  16    -0.647816858867E+03   -0.20203E-04   -0.22259E-04  2424   0.490E-02
   1 F= -.64781686E+03 E0= -.64781686E+03  d E =-.153962E-19
```

VASP's list of core levels for the supercell without the hole has it at -68.3371 eV. So the hole adds (-647.817) − (-581.390) + (-68.337) + 0.323 = -134.441 eV to the level's depth.

A hole in Br2's 3d shell, on a 2×2×2 mesh. The settings with the hole are below, and then the last cycles without it and with it.

```
ENCUT = 450
LREAL = Auto
NBANDS = 160
ISMEAR = 0
SIGMA = 0.03
METAGGA = R2SCAN
ICORELEVEL = 2
CLNT = 2
CLN = 3
CLL = 2
CLZ = 1
NELECT = 304.0

       N       E                     dE             d eps       ncg     rms          rms(c)
DAV:   8    -0.581390968727E+03    0.51636E-05   -0.43960E-04  3104   0.671E-02    0.389E-02
DAV:   9    -0.581390959359E+03    0.93682E-05   -0.35297E-05  1472   0.275E-02
   1 F= -.58139096E+03 E0= -.58139096E+03  d E =-.263576E-26
the core state eigenenergies are
   9-  1s -13386.4022  2s  -1751.9167  2p  -1548.9240  3s   -242.0625  3p   -176.7123
       3d    -68.1296

       N       E                     dE             d eps       ncg     rms          rms(c)
DAV:  19    -0.648100031322E+03    0.31100E-03   -0.66664E-04  3240   0.760E-02    0.126E-01
DAV:  20    -0.648100007283E+03    0.24038E-04   -0.13641E-04  2048   0.277E-02
   1 F= -.64810001E+03 E0= -.64810001E+03  d E =-.740374E-19
```

VASP's list of core levels for the supercell without the hole has it at -68.1296 eV. So the hole adds (-648.100) − (-581.391) + (-68.130) + 0.323 = -134.515 eV to the level's depth.

| Site | Depth (eV) | Hole taken from | What it adds (eV) | Sum (eV) |
| --- | --- | --- | --- | --- |
| Ti1 | 454.407 | Ti1 | -696.498 | -242.090 |
| Br1 | 68.303 | Br1 | -134.441 | -66.137 |
| Br2 | 68.098 | Br2 | -134.515 | -66.417 |

### SnBr4, a competing phase

Within 0.02 Å its space group is P21/c, and its cell of 20 atoms has these vectors in Å, which fix x, y and z: a₁ = (0.0000, -6.9021, 0.0000); a₂ = (-10.2255, 0.0000, -0.0161); a₃ = (2.1557, 0.0000, -10.1028). Each atom's number in VASP's tables for this cell (a supercell has its own), its site and its fractional coordinates are:

(This output is printed above, under “NMR shieldings of Ti6Sn2PbBr36, polymorph F1”.)

(This table is printed above, under “NMR shieldings of Ti6Sn2PbBr36, polymorph F1”.)

The ground state in r²SCAN, on a 4×3×3 mesh, where the highest filled level is at -1.1851 and the lowest empty one at 1.7310 eV. Its core levels, by atom, are:

```
       N       E                     dE             d eps       ncg     rms          rms(c)
DAV:  14    -0.326544455267E+03    0.14756E-05   -0.27659E-06  1824   0.352E-02
   1 F= -.32654446E+03 E0= -.32654446E+03  d E =-.175218E-23

the core state eigenenergies are
   1-  1s -13387.3538  2s  -1752.8541  2p  -1549.8633  3s   -242.9755  3p   -177.6244
       3d    -69.0393
   2-  1s -13387.3538  2s  -1752.8541  2p  -1549.8633  3s   -242.9755  3p   -177.6244
       3d    -69.0393
   3-  1s -13387.3538  2s  -1752.8541  2p  -1549.8633  3s   -242.9755  3p   -177.6244
       3d    -69.0393
   4-  1s -13387.3538  2s  -1752.8541  2p  -1549.8633  3s   -242.9755  3p   -177.6244
       3d    -69.0393
   5-  1s -13387.3741  2s  -1752.8739  2p  -1549.8832  3s   -242.9942  3p   -177.6431
       3d    -69.0579
   6-  1s -13387.3741  2s  -1752.8739  2p  -1549.8832  3s   -242.9942  3p   -177.6431
       3d    -69.0579
   7-  1s -13387.3741  2s  -1752.8739  2p  -1549.8832  3s   -242.9942  3p   -177.6431
       3d    -69.0579
   8-  1s -13387.3741  2s  -1752.8739  2p  -1549.8832  3s   -242.9942  3p   -177.6431
       3d    -69.0579
   9-  1s -13387.3761  2s  -1752.8754  2p  -1549.8848  3s   -242.9951  3p   -177.6440
       3d    -69.0587
  10-  1s -13387.3761  2s  -1752.8754  2p  -1549.8848  3s   -242.9951  3p   -177.6440
       3d    -69.0587
  11-  1s -13387.3761  2s  -1752.8754  2p  -1549.8848  3s   -242.9951  3p   -177.6440
       3d    -69.0587
  12-  1s -13387.3761  2s  -1752.8754  2p  -1549.8848  3s   -242.9951  3p   -177.6440
       3d    -69.0587
  13-  1s -13387.3674  2s  -1752.8678  2p  -1549.8771  3s   -242.9892  3p   -177.6381
       3d    -69.0530
  14-  1s -13387.3674  2s  -1752.8678  2p  -1549.8771  3s   -242.9892  3p   -177.6381
       3d    -69.0530
  15-  1s -13387.3674  2s  -1752.8678  2p  -1549.8771  3s   -242.9892  3p   -177.6381
       3d    -69.0530
  16-  1s -13387.3674  2s  -1752.8678  2p  -1549.8771  3s   -242.9892  3p   -177.6381
       3d    -69.0530
  17-  1s -29121.6789  2s  -4418.3397  2p  -3972.1498  3s   -860.5592  3p   -713.5348
       3d   -487.2635  4s   -137.8224  4p    -92.9043
  18-  1s -29121.6789  2s  -4418.3397  2p  -3972.1498  3s   -860.5592  3p   -713.5348
       3d   -487.2635  4s   -137.8224  4p    -92.9043
  19-  1s -29121.6789  2s  -4418.3397  2p  -3972.1498  3s   -860.5592  3p   -713.5348
       3d   -487.2635  4s   -137.8224  4p    -92.9043
  20-  1s -29121.6789  2s  -4418.3397  2p  -3972.1498  3s   -860.5592  3p   -713.5348
       3d   -487.2635  4s   -137.8224  4p    -92.9043
```

The ground state in LAK, on a 4×3×3 mesh, where the highest filled level is at -1.1507 and the lowest empty one at 1.9814 eV. Its core levels, by atom, are:

```
       N       E                     dE             d eps       ncg     rms          rms(c)
DAV:   9     0.376410166851E+03   -0.11930E-05   -0.41053E-06  2496   0.279E-02
   1 F= 0.37641017E+03 E0= 0.37641017E+03  d E =-.513965E-19

the core state eigenenergies are
   1-  1s -13402.3950  2s  -1760.6405  2p  -1558.4870  3s   -246.7272  3p   -181.0930
       3d    -71.8102
   2-  1s -13402.3950  2s  -1760.6405  2p  -1558.4870  3s   -246.7272  3p   -181.0930
       3d    -71.8102
   3-  1s -13402.3950  2s  -1760.6405  2p  -1558.4870  3s   -246.7272  3p   -181.0930
       3d    -71.8102
   4-  1s -13402.3950  2s  -1760.6405  2p  -1558.4870  3s   -246.7272  3p   -181.0930
       3d    -71.8102
   5-  1s -13402.4169  2s  -1760.6618  2p  -1558.5084  3s   -246.7473  3p   -181.1130
       3d    -71.8301
   6-  1s -13402.4169  2s  -1760.6618  2p  -1558.5084  3s   -246.7473  3p   -181.1130
       3d    -71.8301
   7-  1s -13402.4169  2s  -1760.6618  2p  -1558.5084  3s   -246.7473  3p   -181.1130
       3d    -71.8301
   8-  1s -13402.4169  2s  -1760.6618  2p  -1558.5084  3s   -246.7473  3p   -181.1130
       3d    -71.8301
   9-  1s -13402.4168  2s  -1760.6610  2p  -1558.5077  3s   -246.7457  3p   -181.1114
       3d    -71.8284
  10-  1s -13402.4168  2s  -1760.6610  2p  -1558.5077  3s   -246.7457  3p   -181.1114
       3d    -71.8284
  11-  1s -13402.4168  2s  -1760.6610  2p  -1558.5077  3s   -246.7457  3p   -181.1114
       3d    -71.8284
  12-  1s -13402.4168  2s  -1760.6610  2p  -1558.5077  3s   -246.7457  3p   -181.1114
       3d    -71.8284
  13-  1s -13402.4096  2s  -1760.6551  2p  -1558.5017  3s   -246.7417  3p   -181.1075
       3d    -71.8247
  14-  1s -13402.4096  2s  -1760.6551  2p  -1558.5017  3s   -246.7417  3p   -181.1075
       3d    -71.8247
  15-  1s -13402.4096  2s  -1760.6551  2p  -1558.5017  3s   -246.7417  3p   -181.1075
       3d    -71.8247
  16-  1s -13402.4096  2s  -1760.6551  2p  -1558.5017  3s   -246.7417  3p   -181.1075
       3d    -71.8247
  17-  1s -29143.5885  2s  -4430.3900  2p  -3985.2324  3s   -865.1330  3p   -718.1947
       3d   -492.4097  4s   -139.7969  4p    -94.7690
  18-  1s -29143.5885  2s  -4430.3900  2p  -3985.2324  3s   -865.1330  3p   -718.1947
       3d   -492.4097  4s   -139.7969  4p    -94.7690
  19-  1s -29143.5885  2s  -4430.3900  2p  -3985.2324  3s   -865.1330  3p   -718.1947
       3d   -492.4097  4s   -139.7969  4p    -94.7690
  20-  1s -29143.5885  2s  -4430.3900  2p  -3985.2324  3s   -865.1330  3p   -718.1947
       3d   -492.4097  4s   -139.7969  4p    -94.7690
```

A level's depth is the highest filled level less its own energy:

| Site | Shell | Depth in r²SCAN (eV) | Depth in LAK (eV) |
| --- | --- | --- | --- |
| Br1 | 3d | 67.854 | 70.659 |
| Br2 | 3d | 67.873 | 70.679 |
| Br3 | 3d | 67.874 | 70.678 |
| Br4 | 3d | 67.868 | 70.674 |
| Sn1 | 3d | 486.078 | 491.259 |

Its holes are made in a supercell of 40 atoms, in which a hole's images lie at least 12.3 Å away. The electron leaves the cell, whose charge a uniform background cancels.

The charge's images are screened by the electrons' permittivity, which r²SCAN gives, for independent particles and at zero frequency, as:

```
  frequency dependent      REAL DIELECTRIC FUNCTION (independent particle, no local field effects) density-density
     E(ev)        X           Y           Z          XY          YZ          ZX
  --------------------------------------------------------------------------------------------------------------
    0.000000    3.793767    3.805657    3.789852    0.000000    0.000000    0.016041
```

With it, Ewald's sum for a point charge in this supercell gives 0.486 eV, which the images have taken off the hole's energy and is added back.

A hole in Br2's 3d shell, on a 2×2×2 mesh. The settings with the hole are below, and then the last cycles without it and with it.

```
ENCUT = 450
LREAL = Auto
NBANDS = 136
ISMEAR = 0
SIGMA = 0.03
METAGGA = R2SCAN
ICORELEVEL = 2
CLNT = 1
CLN = 3
CLL = 2
CLZ = 1
NELECT = 256.0

       N       E                     dE             d eps       ncg     rms          rms(c)
DAV:   6    -0.653304469995E+03    0.19346E-03   -0.12068E-03  2048   0.719E-02    0.386E-02
DAV:   7    -0.653304495668E+03   -0.25674E-04   -0.14750E-04  1536   0.266E-02
   1 F= -.65330450E+03 E0= -.65330450E+03  d E =-.103374E-13
the core state eigenenergies are
   1-  1s -13387.4238  2s  -1752.9227  2p  -1549.9322  3s   -243.0406  3p   -177.6895
       3d    -69.1042

       N       E                     dE             d eps       ncg     rms          rms(c)
DAV:  13    -0.718663420833E+03   -0.49877E-04   -0.18464E-04  1696   0.374E-02    0.298E-02
DAV:  14    -0.718663418313E+03    0.25194E-05   -0.36908E-05  1216   0.155E-02
   1 F= -.71866342E+03 E0= -.71866342E+03  d E =-.111154E-14
```

VASP's list of core levels for the supercell without the hole has it at -69.1042 eV. So the hole adds (-718.663) − (-653.304) + (-69.104) + 0.486 = -133.977 eV to the level's depth.

A hole in Sn1's 3d shell, on a 2×2×2 mesh. The settings with the hole are below, and then the last cycles without it and with it.

```
ENCUT = 450
LREAL = Auto
NBANDS = 141
ISMEAR = 0
SIGMA = 0.03
NELECT = 266.0
METAGGA = R2SCAN
ICORELEVEL = 2
CLNT = 2
CLN = 3
CLL = 2
CLZ = 1

       N       E                     dE             d eps       ncg     rms          rms(c)
DAV:   6    -0.653253127987E+03    0.26883E-03   -0.10893E-03  3034   0.127E-01    0.362E-02
DAV:   7    -0.653253129021E+03   -0.10332E-05   -0.12229E-04  1851   0.321E-02
   1 F= -.65325313E+03 E0= -.65325313E+03  d E =-.966827E-15
the core state eigenenergies are
  33-  1s -29121.7153  2s  -4418.3763  2p  -3972.1864  3s   -860.5963  3p   -713.5720
       3d   -487.3006  4s   -137.8603  4p    -92.9424

       N       E                     dE             d eps       ncg     rms          rms(c)
DAV:  12    -0.899873392642E+03    0.28976E-04   -0.80333E-04  3314   0.125E-01    0.642E-02
DAV:  13    -0.899873429518E+03   -0.36876E-04   -0.12144E-04  1753   0.458E-02
   1 F= -.89987343E+03 E0= -.89987343E+03  d E =-.350431E-28
```

VASP's list of core levels for the supercell without the hole has it at -487.3006 eV. So the hole adds (-899.873) − (-653.253) + (-487.301) + 0.486 = -733.434 eV to the level's depth.

| Site | Depth (eV) | Hole taken from | What it adds (eV) | Sum (eV) |
| --- | --- | --- | --- | --- |
| Br1 | 67.854 | Br2 | -133.977 | -66.123 |
| Br2 | 67.873 | Br2 | -133.977 | -66.104 |
| Br3 | 67.874 | Br2 | -133.977 | -66.103 |
| Br4 | 67.868 | Br2 | -133.977 | -66.109 |
| Sn1 | 486.078 | Sn1 | -733.434 | -247.356 |

### PbBr2, a competing phase

Within 0.02 Å its space group is Pnma, and its cell of 12 atoms has these vectors in Å, which fix x, y and z: a₁ = (0.0000, -4.7357, 0.0000); a₂ = (-8.0110, 0.0000, 0.0000); a₃ = (0.0000, 0.0000, -9.5830). Each atom's number in VASP's tables for this cell (a supercell has its own), its site and its fractional coordinates are:

(This output is printed above, under “NMR shieldings of Ti6Sn2PbBr36, polymorph F1”.)

(This table is printed above, under “NMR shieldings of Ti6Sn2PbBr36, polymorph F1”.)

The ground state in r²SCAN, on a 5×3×3 mesh, where the highest filled level is at 0.5332 and the lowest empty one at 4.1629 eV. Its core levels, by atom, are:

```
       N       E                     dE             d eps       ncg     rms          rms(c)
DAV:   7    -0.343004766204E+03    0.17299E-05   -0.17587E-05  1864   0.402E-02
   1 F= -.34300477E+03 E0= -.34300477E+03  d E =-.298734E-52

the core state eigenenergies are
   1-  1s -13385.5789  2s  -1751.0844  2p  -1548.0931  3s   -241.2067  3p   -175.8557
       3d    -67.2714
   2-  1s -13385.5789  2s  -1751.0844  2p  -1548.0931  3s   -241.2067  3p   -175.8557
       3d    -67.2714
   3-  1s -13385.5789  2s  -1751.0844  2p  -1548.0931  3s   -241.2067  3p   -175.8557
       3d    -67.2714
   4-  1s -13385.5789  2s  -1751.0844  2p  -1548.0931  3s   -241.2067  3p   -175.8557
       3d    -67.2714
   5-  1s -13385.5522  2s  -1751.0665  2p  -1548.0740  3s   -241.2056  3p   -175.8551
       3d    -67.2722
   6-  1s -13385.5522  2s  -1751.0665  2p  -1548.0740  3s   -241.2056  3p   -175.8551
       3d    -67.2722
   7-  1s -13385.5522  2s  -1751.0665  2p  -1548.0740  3s   -241.2056  3p   -175.8551
       3d    -67.2722
   8-  1s -13385.5522  2s  -1751.0665  2p  -1548.0740  3s   -241.2056  3p   -175.8551
       3d    -67.2722
   9-  1s -88309.6727  2s -15834.9259  2p -13589.7007  3s  -3817.8584  3p  -3172.4185
       3d  -2516.2707  4s   -872.5693  4p   -659.9707  4d   -413.7426  4f   -141.8707
       5p    -86.4373  5p    -86.4373
  10-  1s -88309.6727  2s -15834.9259  2p -13589.7007  3s  -3817.8584  3p  -3172.4185
       3d  -2516.2707  4s   -872.5693  4p   -659.9707  4d   -413.7426  4f   -141.8707
       5p    -86.4373  5p    -86.4373
  11-  1s -88309.6727  2s -15834.9259  2p -13589.7007  3s  -3817.8584  3p  -3172.4185
       3d  -2516.2707  4s   -872.5693  4p   -659.9707  4d   -413.7426  4f   -141.8707
       5p    -86.4373  5p    -86.4373
  12-  1s -88309.6727  2s -15834.9259  2p -13589.7007  3s  -3817.8584  3p  -3172.4185
       3d  -2516.2707  4s   -872.5693  4p   -659.9707  4d   -413.7426  4f   -141.8707
       5p    -86.4373  5p    -86.4373
```

The ground state in LAK, on a 5×3×3 mesh, where the highest filled level is at 0.6497 and the lowest empty one at 4.5084 eV. Its core levels, by atom, are:

```
       N       E                     dE             d eps       ncg     rms          rms(c)
DAV:   8     0.343863341902E+03   -0.19080E-05   -0.19550E-05  1648   0.199E-02
   1 F= 0.34386334E+03 E0= 0.34386334E+03  d E =-.311854-114

the core state eigenenergies are
   1-  1s -13400.4366  2s  -1758.6932  2p  -1556.5386  3s   -244.7909  3p   -179.1567
       3d    -69.8758
   2-  1s -13400.4366  2s  -1758.6932  2p  -1556.5386  3s   -244.7909  3p   -179.1567
       3d    -69.8758
   3-  1s -13400.4366  2s  -1758.6932  2p  -1556.5386  3s   -244.7909  3p   -179.1567
       3d    -69.8758
   4-  1s -13400.4366  2s  -1758.6932  2p  -1556.5386  3s   -244.7909  3p   -179.1567
       3d    -69.8758
   5-  1s -13400.3746  2s  -1758.6416  2p  -1556.4856  3s   -244.7588  3p   -179.1252
       3d    -69.8461
   6-  1s -13400.3746  2s  -1758.6416  2p  -1556.4856  3s   -244.7588  3p   -179.1252
       3d    -69.8461
   7-  1s -13400.3746  2s  -1758.6416  2p  -1556.4856  3s   -244.7588  3p   -179.1252
       3d    -69.8461
   8-  1s -13400.3746  2s  -1758.6416  2p  -1556.4856  3s   -244.7588  3p   -179.1252
       3d    -69.8461
   9-  1s -88344.2769  2s -15857.2893  2p -13614.3030  3s  -3828.0352  3p  -3183.1923
       3d  -2528.3809  4s   -877.3796  4p   -664.7149  4d   -418.5993  4f   -146.2470
       5p    -87.9385  5p    -87.9385
  10-  1s -88344.2769  2s -15857.2893  2p -13614.3030  3s  -3828.0352  3p  -3183.1923
       3d  -2528.3809  4s   -877.3796  4p   -664.7149  4d   -418.5993  4f   -146.2470
       5p    -87.9385  5p    -87.9385
  11-  1s -88344.2769  2s -15857.2893  2p -13614.3030  3s  -3828.0352  3p  -3183.1923
       3d  -2528.3809  4s   -877.3796  4p   -664.7149  4d   -418.5993  4f   -146.2470
       5p    -87.9385  5p    -87.9385
  12-  1s -88344.2769  2s -15857.2893  2p -13614.3030  3s  -3828.0352  3p  -3183.1923
       3d  -2528.3809  4s   -877.3796  4p   -664.7149  4d   -418.5993  4f   -146.2470
       5p    -87.9385  5p    -87.9385
```

A level's depth is the highest filled level less its own energy:

| Site | Shell | Depth in r²SCAN (eV) | Depth in LAK (eV) |
| --- | --- | --- | --- |
| Br1 | 3d | 67.805 | 70.525 |
| Br2 | 3d | 67.805 | 70.496 |
| Pb1 | 4f | 142.404 | 146.897 |

Its holes are made in a supercell of 48 atoms, in which a hole's images lie at least 12.4 Å away. The electron leaves the cell, whose charge a uniform background cancels.

The charge's images are screened by the electrons' permittivity, which r²SCAN gives, for independent particles and at zero frequency, as:

```
  frequency dependent      REAL DIELECTRIC FUNCTION (independent particle, no local field effects) density-density
     E(ev)        X           Y           Z          XY          YZ          ZX
  --------------------------------------------------------------------------------------------------------------
    0.000000    5.622189    5.846823    5.633679   -0.000000    0.000000    0.000000
```

With it, Ewald's sum for a point charge in this supercell gives 0.322 eV, which the images have taken off the hole's energy and is added back.

A hole in Br1's 3d shell, on a 2×2×2 mesh. The settings with the hole are below, and then the last cycles without it and with it.

```
ENCUT = 450
LREAL = Auto
NBANDS = 152
ISMEAR = 0
SIGMA = 0.03
METAGGA = R2SCAN
ICORELEVEL = 2
CLNT = 1
CLN = 3
CLL = 2
CLZ = 1
NELECT = 288.0

       N       E                     dE             d eps       ncg     rms          rms(c)
DAV:   7    -0.137674530790E+04    0.11919E-04   -0.63728E-04  2120   0.435E-02    0.166E-01
DAV:   8    -0.137674530573E+04    0.21702E-05   -0.11258E-04  1136   0.215E-02
   1 F= -.13767453E+04 E0= -.13767453E+04  d E =-.186667E-17
the core state eigenenergies are
   1-  1s -13385.1908  2s  -1750.6948  2p  -1547.7038  3s   -240.8144  3p   -175.4633
       3d    -66.8788

       N       E                     dE             d eps       ncg     rms          rms(c)
DAV:  24    -0.144464634960E+04    0.24609E-03   -0.10891E-03  2168   0.726E-02    0.130E-01
DAV:  25    -0.144464637176E+04   -0.22160E-04   -0.24524E-04  1544   0.318E-02
   1 F= -.14446464E+04 E0= -.14446464E+04  d E =-.772666E-17
```

VASP's list of core levels for the supercell without the hole has it at -66.8788 eV. So the hole adds (-1444.646) − (-1376.745) + (-66.879) + 0.322 = -134.458 eV to the level's depth.

A hole in Br2's 3d shell, on a 2×2×2 mesh. The settings with the hole are below, and then the last cycles without it and with it.

```
ENCUT = 450
LREAL = Auto
NBANDS = 152
ISMEAR = 0
SIGMA = 0.03
METAGGA = R2SCAN
ICORELEVEL = 2
CLNT = 1
CLN = 3
CLL = 2
CLZ = 1
NELECT = 288.0

       N       E                     dE             d eps       ncg     rms          rms(c)
DAV:   7    -0.137674587416E+04    0.96733E-05   -0.63723E-04  2104   0.434E-02    0.164E-01
DAV:   8    -0.137674587244E+04    0.17228E-05   -0.12571E-04  1224   0.219E-02
   1 F= -.13767459E+04 E0= -.13767459E+04  d E =-.174458E-17
the core state eigenenergies are
   1-  1s -13385.1631  2s  -1750.6760  2p  -1547.6837  3s   -240.8123  3p   -175.4618
       3d    -66.8786

       N       E                     dE             d eps       ncg     rms          rms(c)
DAV:  29    -0.144468072419E+04    0.85889E-04   -0.42485E-04  1824   0.468E-02    0.236E-01
DAV:  30    -0.144468069869E+04    0.25506E-04   -0.10744E-04  1120   0.219E-02
   1 F= -.14446807E+04 E0= -.14446807E+04  d E =-.708492E-13
```

VASP's list of core levels for the supercell without the hole has it at -66.8786 eV. So the hole adds (-1444.681) − (-1376.746) + (-66.879) + 0.322 = -134.491 eV to the level's depth.

A hole in Pb1's 4f shell, on a 2×2×2 mesh. The settings with the hole are below, and then the last cycles without it and with it.

```
ENCUT = 450
LREAL = Auto
NBANDS = 158
ISMEAR = 0
SIGMA = 0.03
NELECT = 300.0
METAGGA = R2SCAN
ICORELEVEL = 2
CLNT = 2
CLN = 4
CLL = 3
CLZ = 1

       N       E                     dE             d eps       ncg     rms          rms(c)
DAV:   6    -0.137643458270E+04    0.48257E-03   -0.40112E-03  2888   0.121E-01    0.618E-02
DAV:   7    -0.137643461598E+04   -0.33283E-04   -0.21514E-04  1514   0.408E-02
   1 F= -.13764346E+04 E0= -.13764346E+04  d E =-.623345-137
the core state eigenenergies are
  33-  1s -88309.2806  2s -15834.5364  2p -13589.3110  3s  -3817.4725  3p  -3172.0326
       3d  -2515.8845  4s   -872.1890  4p   -659.5910  4d   -413.3633  4f   -141.4919
       5p    -86.0663  5p    -86.0663

       N       E                     dE             d eps       ncg     rms          rms(c)
DAV:  10    -0.164679076971E+04   -0.29963E-04   -0.68576E-04  2048   0.697E-02    0.106E-01
DAV:  11    -0.164679079648E+04   -0.26769E-04   -0.36279E-04  2130   0.529E-02
   1 F= -.16467908E+04 E0= -.16467908E+04  d E =-.523853E-39
```

VASP's list of core levels for the supercell without the hole has it at -141.4919 eV. So the hole adds (-1646.791) − (-1376.435) + (-141.492) + 0.322 = -411.526 eV to the level's depth.

| Site | Depth (eV) | Hole taken from | What it adds (eV) | Sum (eV) |
| --- | --- | --- | --- | --- |
| Br1 | 67.805 | Br1 | -134.458 | -66.653 |
| Br2 | 67.805 | Br2 | -134.491 | -66.686 |
| Pb1 | 142.404 | Pb1 | -411.526 | -269.122 |

### Br2, a competing phase

Within 0.02 Å its space group is Cmce, and its cell of 4 atoms has these vectors in Å, which fix x, y and z: a₁ = (3.3875, -2.0858, 0.0000); a₂ = (3.3875, 2.0858, 0.0000); a₃ = (0.0000, 0.0000, 8.6722). Each atom's number in VASP's tables for this cell (a supercell has its own), its site and its fractional coordinates are:

```
  1 Br1   0.85500 0.14500 0.11668
  2 Br1   0.64500 0.35500 0.61668
  3 Br1   0.14500 0.85500 0.88332
  4 Br1   0.35500 0.64500 0.38332
```

| Site | Atoms in the cell | Neighbours (within 1.2 times either atom's nearest, as they are or scaled by covalent radii, with no atom but hydrogen between; a cation among anions lists only those) |
| --- | --- | --- |
| Br1 | 4 | 1 Br at 2.36 Å |

The ground state in r²SCAN, on a 7×7×3 mesh, where the highest filled level is at 0.1203 and the lowest empty one at 1.7514 eV. Its core levels, by atom, are:

```
       N       E                     dE             d eps       ncg     rms          rms(c)
DAV:   6    -0.530243197032E+02    0.52790E-07   -0.20183E-06  1976   0.757E-03
   1 F= -.53024320E+02 E0= -.53024320E+02  d E =-.256915E-12

the core state eigenenergies are
   1-  1s -13387.6206  2s  -1753.0836  2p  -1550.0977  3s   -243.1583  3p   -177.8057
       3d    -69.2135
   2-  1s -13387.6206  2s  -1753.0836  2p  -1550.0977  3s   -243.1583  3p   -177.8057
       3d    -69.2135
   3-  1s -13387.6206  2s  -1753.0836  2p  -1550.0977  3s   -243.1583  3p   -177.8057
       3d    -69.2135
   4-  1s -13387.6206  2s  -1753.0836  2p  -1550.0977  3s   -243.1583  3p   -177.8057
       3d    -69.2135
```

The ground state in LAK, on a 7×7×3 mesh, where the highest filled level is at 0.1477 and the lowest empty one at 2.1011 eV. Its core levels, by atom, are:

```
       N       E                     dE             d eps       ncg     rms          rms(c)
DAV:   8     0.699744015858E+02    0.38538E-06   -0.11606E-07  1232   0.222E-03
   1 F= 0.69974402E+02 E0= 0.69974402E+02  d E =-.389193E-19

the core state eigenenergies are
   1-  1s -13402.5327  2s  -1760.7542  2p  -1558.6033  3s   -246.8152  3p   -181.1808
       3d    -71.8926
   2-  1s -13402.5327  2s  -1760.7542  2p  -1558.6033  3s   -246.8152  3p   -181.1808
       3d    -71.8926
   3-  1s -13402.5327  2s  -1760.7542  2p  -1558.6033  3s   -246.8152  3p   -181.1808
       3d    -71.8926
   4-  1s -13402.5327  2s  -1760.7542  2p  -1558.6033  3s   -246.8152  3p   -181.1808
       3d    -71.8926
```

A level's depth is the highest filled level less its own energy:

| Site | Shell | Depth in r²SCAN (eV) | Depth in LAK (eV) |
| --- | --- | --- | --- |
| Br1 | 3d | 69.334 | 72.040 |

Its holes are made in a supercell of 32 atoms, in which a hole's images lie at least 10.7 Å away. The electron leaves the cell, whose charge a uniform background cancels.

The charge's images are screened by the electrons' permittivity, which r²SCAN gives, for independent particles and at zero frequency, as:

```
  frequency dependent      REAL DIELECTRIC FUNCTION (independent particle, no local field effects) density-density
     E(ev)        X           Y           Z          XY          YZ          ZX
  --------------------------------------------------------------------------------------------------------------
    0.000000    2.918370    7.374789   12.071534    0.000000   -0.000000    0.000000
```

With it, Ewald's sum for a point charge in this supercell gives 0.326 eV, which the images have taken off the hole's energy and is added back.

A hole in Br1's 3d shell, on a 3×3×3 mesh. The settings with the hole are below, and then the last cycles without it and with it.

```
ENCUT = 450
LREAL = Auto
NBANDS = 120
ISMEAR = 0
SIGMA = 0.03
METAGGA = R2SCAN
ICORELEVEL = 2
CLNT = 1
CLN = 3
CLL = 2
CLZ = 1
NELECT = 224.0

       N       E                     dE             d eps       ncg     rms          rms(c)
DAV:   5    -0.424051185705E+03   -0.36473E-04   -0.34460E-04  3152   0.371E-02    0.744E-02
DAV:   6    -0.424051198263E+03   -0.12558E-04   -0.54918E-05  1448   0.246E-02
   1 F= -.42405120E+03 E0= -.42405120E+03  d E =-.358151E-15
the core state eigenenergies are
   1-  1s -13387.6203  2s  -1753.0830  2p  -1550.0971  3s   -243.1572  3p   -177.8046
       3d    -69.2124

       N       E                     dE             d eps       ncg     rms          rms(c)
DAV:  13    -0.489974603343E+03   -0.11886E-03   -0.48479E-04  2944   0.667E-02    0.494E-02
DAV:  14    -0.489974584722E+03    0.18621E-04   -0.65856E-05  1608   0.309E-02
   1 F= -.48997458E+03 E0= -.48997458E+03  d E =-.466986E-12
```

VASP's list of core levels for the supercell without the hole has it at -69.2124 eV. So the hole adds (-489.975) − (-424.051) + (-69.212) + 0.326 = -134.810 eV to the level's depth.

| Site | Depth (eV) | Hole taken from | What it adds (eV) | Sum (eV) |
| --- | --- | --- | --- | --- |
| Br1 | 69.334 | Br1 | -134.810 | -65.476 |

### Shifts

The mean of Ti's sums in TiBr4, weighted by atoms, is -242.090 eV. So Ti1's line lies at -242.631 − (-242.090) = -0.54 eV from it. The column without the hole is the same difference of the depths alone, and the error bar is how much that changes in LAK.

| Element | Reference | Mean of its sums (eV) |
| --- | --- | --- |
| Ti | TiBr4 | -242.090 |
| Br | TiBr4 | -66.277 |
| Sn | SnBr4 | -247.356 |
| Pb | PbBr2 | -269.122 |

| Line | Phase | Site | Atoms | Reference | Shift (eV) | That shell's level, without the hole (eV) | Own hole |
| --- | --- | --- | --- | --- | --- | --- | --- |
| Ti 2p | F1-10 | Ti1 | 1 | TiBr4 | -0.54 ± 0.02 | -0.96 | no |
| Ti 2p | F1-10 | Ti2 | 1 | TiBr4 | -0.54 ± 0.02 | -0.96 | yes |
| Ti 2p | F1-10 | Ti3 | 1 | TiBr4 | -0.54 ± 0.02 | -0.96 | no |
| Ti 2p | F1-10 | Ti4 | 1 | TiBr4 | -0.55 ± 0.02 | -0.97 | no |
| Ti 2p | F1-10 | Ti5 | 1 | TiBr4 | -0.55 ± 0.02 | -0.97 | no |
| Ti 2p | F1-10 | Ti6 | 1 | TiBr4 | -0.53 ± 0.03 | -0.95 | no |
| Ti 2p | F1-1 | Ti1 | 4 | TiBr4 | -0.57 ± 0.02 | -0.96 | no |
| Ti 2p | F1-1 | Ti2 | 2 | TiBr4 | -0.57 ± 0.02 | -0.96 | yes |
| Br 3d | F1-10 | Br1 | 1 | TiBr4 | +0.08 ± <0.01 | -0.34 | no |
| Br 3d | F1-10 | Br2 | 1 | TiBr4 | +0.08 ± 0.01 | -0.34 | no |
| Br 3d | F1-10 | Br3 | 1 | TiBr4 | -0.11 ± 0.03 | -0.45 | no |
| Br 3d | F1-10 | Br4 | 1 | TiBr4 | -0.08 ± 0.02 | -0.42 | no |
| Br 3d | F1-10 | Br5 | 1 | TiBr4 | -0.10 ± 0.02 | -0.44 | no |
| Br 3d | F1-10 | Br6 | 1 | TiBr4 | -0.08 ± 0.02 | -0.42 | no |
| Br 3d | F1-10 | Br7 | 1 | TiBr4 | -0.10 ± 0.02 | -0.44 | no |
| Br 3d | F1-10 | Br8 | 1 | TiBr4 | -0.23 ± <0.01 | -0.37 | yes |
| Br 3d | F1-10 | Br9 | 1 | TiBr4 | -0.10 ± 0.02 | -0.44 | no |
| Br 3d | F1-10 | Br10 | 1 | TiBr4 | -0.10 ± 0.03 | -0.44 | no |
| Br 3d | F1-10 | Br11 | 1 | TiBr4 | -0.07 ± 0.02 | -0.41 | no |
| Br 3d | F1-10 | Br12 | 1 | TiBr4 | +0.08 ± <0.01 | -0.34 | no |
| Br 3d | F1-10 | Br13 | 1 | TiBr4 | -0.11 ± 0.03 | -0.44 | no |
| Br 3d | F1-10 | Br14 | 1 | TiBr4 | +0.09 ± <0.01 | -0.34 | no |
| Br 3d | F1-10 | Br15 | 1 | TiBr4 | -0.23 ± <0.01 | -0.36 | no |
| Br 3d | F1-10 | Br16 | 1 | TiBr4 | -0.10 ± 0.02 | -0.44 | no |
| Br 3d | F1-10 | Br17 | 1 | TiBr4 | -0.08 ± 0.02 | -0.42 | no |
| Br 3d | F1-10 | Br18 | 1 | TiBr4 | -0.10 ± 0.02 | -0.44 | no |
| Br 3d | F1-10 | Br19 | 1 | TiBr4 | +0.07 ± <0.01 | -0.36 | no |
| Br 3d | F1-10 | Br20 | 1 | TiBr4 | -0.09 ± 0.03 | -0.43 | no |
| Br 3d | F1-10 | Br21 | 1 | TiBr4 | -0.23 ± <0.01 | -0.36 | no |
| Br 3d | F1-10 | Br22 | 1 | TiBr4 | -0.10 ± 0.03 | -0.44 | no |
| Br 3d | F1-10 | Br23 | 1 | TiBr4 | -0.10 ± 0.03 | -0.43 | no |
| Br 3d | F1-10 | Br24 | 1 | TiBr4 | +0.08 ± 0.01 | -0.35 | no |
| Br 3d | F1-10 | Br25 | 1 | TiBr4 | +0.10 ± <0.01 | -0.32 | yes |
| Br 3d | F1-10 | Br26 | 1 | TiBr4 | -0.09 ± 0.02 | -0.43 | no |
| Br 3d | F1-10 | Br27 | 1 | TiBr4 | -0.10 ± 0.03 | -0.44 | no |
| Br 3d | F1-10 | Br28 | 1 | TiBr4 | -0.08 ± 0.02 | -0.42 | no |
| Br 3d | F1-10 | Br29 | 1 | TiBr4 | -0.09 ± 0.02 | -0.43 | no |
| Br 3d | F1-10 | Br30 | 1 | TiBr4 | -0.07 ± 0.02 | -0.41 | no |
| Br 3d | F1-10 | Br31 | 1 | TiBr4 | +0.07 ± 0.01 | -0.35 | no |
| Br 3d | F1-10 | Br32 | 1 | TiBr4 | -0.11 ± 0.03 | -0.45 | no |
| Br 3d | F1-10 | Br33 | 1 | TiBr4 | -0.10 ± 0.03 | -0.44 | no |
| Br 3d | F1-10 | Br34 | 1 | TiBr4 | -0.23 ± <0.01 | -0.36 | no |
| Br 3d | F1-10 | Br35 | 1 | TiBr4 | -0.08 ± 0.02 | -0.41 | no |
| Br 3d | F1-10 | Br36 | 1 | TiBr4 | -0.11 ± 0.03 | -0.45 | yes |
| Br 3d | F1-1 | Br1 | 4 | TiBr4 | -0.11 ± 0.02 | -0.42 | no |
| Br 3d | F1-1 | Br2 | 4 | TiBr4 | -0.12 ± 0.02 | -0.43 | no |
| Br 3d | F1-1 | Br3 | 4 | TiBr4 | +0.08 ± 0.01 | -0.37 | no |
| Br 3d | F1-1 | Br4 | 4 | TiBr4 | -0.13 ± 0.02 | -0.44 | no |
| Br 3d | F1-1 | Br5 | 4 | TiBr4 | -0.11 ± 0.02 | -0.42 | yes |
| Br 3d | F1-1 | Br6 | 4 | TiBr4 | -0.13 ± 0.02 | -0.44 | no |
| Br 3d | F1-1 | Br7 | 4 | TiBr4 | -0.25 ± 0.01 | -0.39 | yes |
| Br 3d | F1-1 | Br8 | 4 | TiBr4 | +0.08 ± 0.01 | -0.37 | yes |
| Br 3d | F1-1 | Br9 | 4 | TiBr4 | -0.13 ± 0.03 | -0.44 | no |
| Br 3d | TiBr4 | Br1 | 4 | TiBr4 | +0.14 ± <0.01 | +0.10 | yes |
| Br 3d | TiBr4 | Br2 | 4 | TiBr4 | -0.14 ± <0.01 | -0.10 | yes |
| Br 3d | SnBr4 | Br1 | 4 | TiBr4 | +0.15 ± 0.01 | -0.35 | no |
| Br 3d | SnBr4 | Br2 | 4 | TiBr4 | +0.17 ± 0.01 | -0.33 | yes |
| Br 3d | SnBr4 | Br3 | 4 | TiBr4 | +0.17 ± 0.01 | -0.33 | no |
| Br 3d | SnBr4 | Br4 | 4 | TiBr4 | +0.17 ± 0.01 | -0.33 | no |
| Br 3d | PbBr2 | Br1 | 4 | TiBr4 | -0.38 ± 0.07 | -0.40 | yes |
| Br 3d | PbBr2 | Br2 | 4 | TiBr4 | -0.41 ± 0.10 | -0.40 | yes |
| Br 3d | Br2 | Br1 | 4 | TiBr4 | +0.80 ± 0.09 | +1.13 | yes |
| Sn 3d | F1-10 | Sn1 | 1 | SnBr4 | -0.06 ± <0.01 | +0.00 | no |
| Sn 3d | F1-10 | Sn2 | 1 | SnBr4 | -0.06 ± <0.01 | +0.00 | yes |
| Sn 3d | F1-1 | Sn1 | 2 | SnBr4 | -0.08 ± <0.01 | -0.03 | yes |
| Pb 4f | F1-10 | Pb1 | 1 | PbBr2 | +0.08 ± 0.09 | +0.18 | yes |
| Pb 4f | F1-1 | Pb1 | 1 | PbBr2 | +0.07 ± 0.09 | +0.16 | yes |

The spacing of two elements' lines needs no valence top, and no correction for images while both holes stay compact, so its change from a competing phase is the surer mark. Its error bar is how much the same change, taken from the depths alone, differs in LAK.

| Lines | Phase | Competing phase | Difference of the mean sums (eV) | The same in the competing phase (eV) | Change (eV) |
| --- | --- | --- | --- | --- | --- |
| Br 3d − Ti 2p | F1-10 | TiBr4 | 176.286 | 175.813 | +0.47 ± 0.04 |
| Br 3d − Ti 2p | F1-1 | TiBr4 | 176.293 | 175.813 | +0.48 ± 0.04 |
| Sn 3d − Br 3d | F1-10 | SnBr4 | -181.067 | -181.247 | +0.18 ± 0.01 |
| Sn 3d − Br 3d | F1-1 | SnBr4 | -181.072 | -181.247 | +0.17 ± 0.01 |
| Pb 4f − Br 3d | F1-10 | PbBr2 | -202.692 | -202.453 | -0.24 ± 0.19 |
| Pb 4f − Br 3d | F1-1 | PbBr2 | -202.681 | -202.453 | -0.23 ± 0.19 |

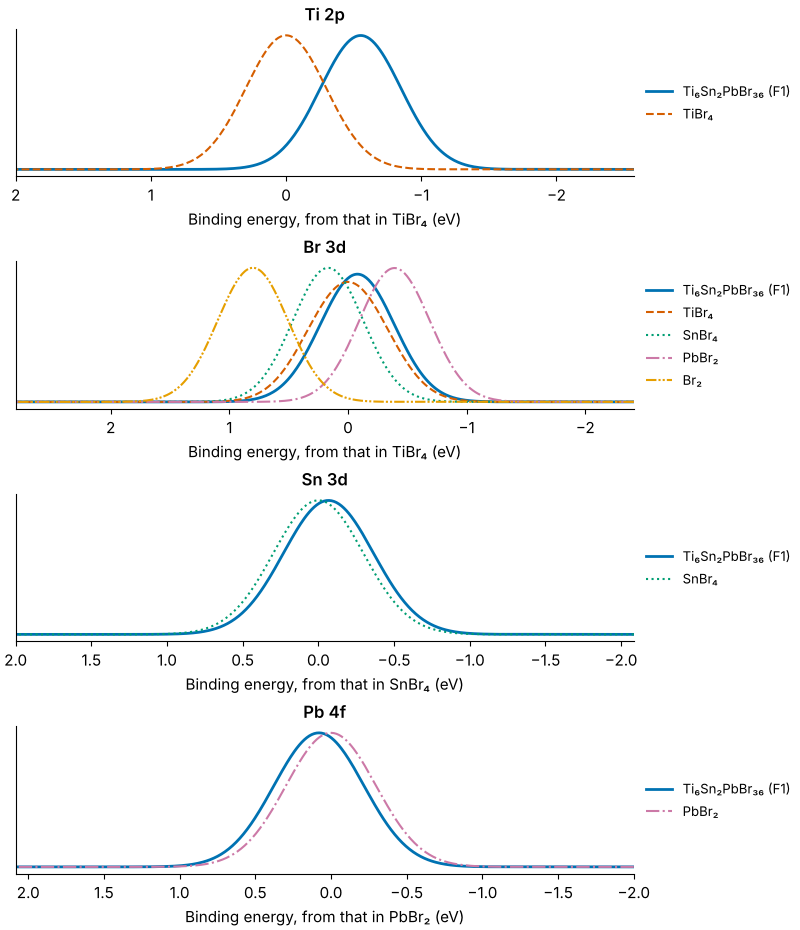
The core-level photoemission lines of Ti6Sn2PbBr36 (F1) and of its competing phases, with a core hole, in r²SCAN. Each crystal's energies are counted from its own valence top, or Fermi level if it has no gap, so unless both are metals, an offset between two crystals' lines includes the difference between those zeros. Each panel's zero is the mean line of the phase that its axis names. Lines are drawn 0.7 eV wide, without spin–orbit partners or satellites.

Each is the whole time from the start to the converged result. Like runs can differ several times over from one machine to another.

```
```

## Valence photoemission of Ti6Sn2PbBr36, polymorph F1

An X-ray ejects a valence electron from close to a nucleus, where its orbital is much as in the free atom. So the spectrum is the density of filled states, with each element's s, p, d and f parts weighted by that atomic shell's cross-section: I(E) = Σ (σ/s) × D(E), with s the share that is explained below. The weights fall at different rates as the photons harden, so two photon energies tell the orbitals apart.

The states are from r²SCAN, at a cutoff of 500 eV, on the structure that r²SCAN+rVV10 relaxed, and are repeated in LAK, a meta-GGA of another design, for an error bar. Their energies are Kohn–Sham levels, which put localised bands at too small a binding energy. Spin–orbit splitting, satellites, lifetimes and the angle of emission are left out. Spectra are broadened to 0.6 eV at half height.

A cross-section is for a whole electron, while D(E) counts only the part of each state that lies inside the atoms' spheres. So each cross-section is divided by the share of the free atom's orbital that lies inside the same sphere. That is rough where the share is small, as for a cation's empty outer shells.

Nothing bound by more than 34 eV is shown. That limit cuts through these bands, whose peaks may be missing or too low: Ti p in F1-10, Ti p in F1-1.

Orderings of polymorph F1: F1-10, P1, 45 atoms, standing for orderings with 51% of the polymorph's weight at 300 K; F1-1, I222, 45 atoms, standing for orderings with 25% of the polymorph's weight at 300 K.

For reference, TiBr4, SnBr4, PbBr2 and Br2 are relaxed in the same way and put through the same calculation. They made up the lowest mixture of competing phases at 0 K in the learned potential of the structure search. DFT may favour another mixture, so a sample that split could hold other phases, with other spectra.

The cross-sections are calculated for free atoms in their ground configurations, in the Hartree–Fock–Slater model, without relativity. For each electron of a shell l they are σ = (4π²αω/3)[l R(l − 1)² + (l + 1) R(l + 1)²]/(2l + 1), with R the radial dipole integral to the continuum. Each orbital is given the cross-section of the element's outermost shell of that kind. Where the filled s or p shell beneath is in the valence too, states within 6 eV of that deep band's peak are given the deep shell's cross-section instead. A d or f part with no such shell in the valence is mostly the neighbours' tails, and gets no weight.

| Shell | Level in the free atom (eV) | Barns per electron at 1.5 keV | Barns per electron at 6 keV | Radius set for the sphere (Å) | Share inside it |
| --- | --- | --- | --- | --- | --- |
| Ti 4s | -6.2 | 237 | 10.4 | 1.45 | 0.315 |
| Ti 4p | -3.4 | 58.3 | 0.831 | 1.45 | 0.104 |
| Ti 3p | -44.6 | 1800 | 25.2 | 1.45 | 0.997 |
| Ti 3d | -8.6 | 90.9 | 0.285 | 1.45 | 0.938 |
| Br 4s | -23.4 | 1240 | 75.1 | 1.2 | 0.854 |
| Br 4p | -11.2 | 868 | 23.5 | 1.2 | 0.684 |
| Sn 5s | -12.5 | 621 | 42.6 | 1.39 | 0.665 |
| Sn 5p | -6.0 | 393 | 17.3 | 1.39 | 0.398 |
| Sn 4d | -34.4 | 3640 | 48 | 1.39 | 0.995 |
| Pb 6s | -12.1 | 567 | 44.1 | 1.45 | 0.658 |
| Pb 6p | -5.8 | 339 | 24.6 | 1.45 | 0.385 |
| Pb 5d | -30.8 | 3830 | 153 | 1.45 | 0.992 |

### Ti6Sn2PbBr36, polymorph F1, ordering F1-10

In r²SCAN, on a 3×3×3 mesh, the highest filled level is at -1.2106 eV. The settings and the last cycles are below, and then, as a sample of VASP's projections, those of the highest filled band at the first k-point. The atoms are 6 Ti, 36 Br, 2 Sn, 1 Pb, in that order.

```
ENCUT = 500
ISMEAR = 0
SIGMA = 0.03
METAGGA = R2SCAN
LORBIT = 1
RWIGS = 1.45 1.2 1.39 1.45

       N       E                     dE             d eps       ncg     rms          rms(c)
DAV:   8    -0.725315994935E+03   -0.23876E-04   -0.62602E-04 10864   0.205E-01    0.378E-02
DAV:   9    -0.725315989657E+03    0.52784E-05   -0.46766E-05  5120   0.997E-02
   1 F= -.72531599E+03 E0= -.72531599E+03  d E =-.527600E-32

band   184 # energy   -1.22812737 # occ.  2.00000000
ion      s     py     pz     px    dxy    dyz    dz2    dxz  x2-y2  fy3x2   fxyz   fyz2    fz3   fxz2   fzx2    fx3    tot
    1  0.000  0.000  0.000  0.000  0.000  0.000  0.000  0.000  0.000  0.000  0.000  0.000  0.000  0.000  0.000  0.000  0.001
    2  0.000  0.000  0.000  0.000  0.000  0.000  0.000  0.000  0.000  0.000  0.000  0.000  0.000  0.000  0.000  0.000  0.001
    3  0.000  0.000  0.000  0.000  0.001  0.001  0.000  0.000  0.000  0.000  0.000  0.000  0.000  0.000  0.000  0.000  0.003
    4  0.000  0.000  0.000  0.000  0.000  0.000  0.000  0.000  0.000  0.000  0.000  0.000  0.000  0.000  0.000  0.000  0.001
    5  0.000  0.000  0.000  0.000  0.000  0.000  0.000  0.001  0.000  0.000  0.000  0.000  0.000  0.000  0.000  0.000  0.002
    6  0.000  0.000  0.000  0.000  0.001  0.000  0.000  0.000  0.000  0.000  0.000  0.000  0.000  0.000  0.000  0.000  0.001
    7  0.000  0.000  0.001  0.002  0.000  0.000  0.000  0.000  0.000  0.000  0.000  0.000  0.000  0.000  0.000  0.000  0.003
    8  0.000  0.014  0.005  0.001  0.000  0.000  0.000  0.000  0.000  0.000  0.000  0.000  0.000  0.000  0.000  0.000  0.019
    9  0.000  0.001  0.003  0.004  0.000  0.000  0.000  0.000  0.000  0.000  0.000  0.000  0.000  0.000  0.000  0.000  0.008
   10  0.000  0.002  0.010  0.005  0.000  0.000  0.000  0.000  0.000  0.000  0.000  0.000  0.000  0.000  0.000  0.000  0.017
   11  0.000  0.006  0.003  0.007  0.000  0.000  0.000  0.000  0.000  0.000  0.000  0.000  0.000  0.000  0.000  0.000  0.016
   12  0.000  0.003  0.005  0.004  0.000  0.000  0.000  0.000  0.000  0.000  0.000  0.000  0.000  0.000  0.000  0.000  0.012
   13  0.000  0.001  0.006  0.011  0.000  0.000  0.000  0.000  0.000  0.000  0.000  0.000  0.000  0.000  0.000  0.000  0.019
   14  0.000  0.023  0.001  0.008  0.000  0.000  0.000  0.000  0.000  0.000  0.000  0.000  0.000  0.000  0.000  0.000  0.033
   15  0.000  0.005  0.008  0.006  0.000  0.000  0.000  0.000  0.000  0.000  0.000  0.000  0.000  0.000  0.000  0.000  0.019
   16  0.000  0.015  0.001  0.001  0.000  0.000  0.000  0.000  0.000  0.000  0.000  0.000  0.000  0.000  0.000  0.000  0.017
   17  0.000  0.009  0.000  0.000  0.000  0.000  0.000  0.000  0.000  0.000  0.000  0.000  0.000  0.000  0.000  0.000  0.009
   18  0.000  0.010  0.003  0.003  0.000  0.000  0.000  0.000  0.000  0.000  0.000  0.000  0.000  0.000  0.000  0.000  0.016
   19  0.000  0.000  0.005  0.010  0.000  0.000  0.000  0.000  0.000  0.000  0.000  0.000  0.000  0.000  0.000  0.000  0.015
   20  0.000  0.006  0.000  0.000  0.000  0.000  0.000  0.000  0.000  0.000  0.000  0.000  0.000  0.000  0.000  0.000  0.007
   21  0.000  0.007  0.000  0.000  0.000  0.000  0.000  0.000  0.000  0.000  0.000  0.000  0.000  0.000  0.000  0.000  0.008
   22  0.000  0.006  0.003  0.009  0.000  0.000  0.000  0.000  0.000  0.000  0.000  0.000  0.000  0.000  0.000  0.000  0.019
   23  0.000  0.010  0.000  0.000  0.000  0.000  0.000  0.000  0.000  0.000  0.000  0.000  0.000  0.000  0.000  0.000  0.010
   24  0.000  0.002  0.007  0.005  0.000  0.000  0.000  0.000  0.000  0.000  0.000  0.000  0.000  0.000  0.000  0.000  0.014
   25  0.000  0.000  0.004  0.009  0.000  0.000  0.000  0.000  0.000  0.000  0.000  0.000  0.000  0.000  0.000  0.000  0.013
   26  0.000  0.005  0.001  0.001  0.000  0.000  0.000  0.000  0.000  0.000  0.000  0.000  0.000  0.000  0.000  0.000  0.007
   27  0.000  0.040  0.005  0.016  0.000  0.000  0.000  0.000  0.000  0.000  0.000  0.000  0.000  0.000  0.000  0.000  0.061
   28  0.000  0.000  0.000  0.001  0.000  0.000  0.000  0.000  0.000  0.000  0.000  0.000  0.000  0.000  0.000  0.000  0.002
   29  0.000  0.000  0.001  0.001  0.000  0.000  0.000  0.000  0.000  0.000  0.000  0.000  0.000  0.000  0.000  0.000  0.002
   30  0.000  0.001  0.004  0.000  0.000  0.000  0.000  0.000  0.000  0.000  0.000  0.000  0.000  0.000  0.000  0.000  0.006
   31  0.000  0.061  0.000  0.001  0.000  0.000  0.000  0.000  0.000  0.000  0.000  0.000  0.000  0.000  0.000  0.000  0.062
   32  0.000  0.001  0.000  0.002  0.000  0.000  0.000  0.000  0.000  0.000  0.000  0.000  0.000  0.000  0.000  0.000  0.003
   33  0.000  0.000  0.001  0.001  0.000  0.000  0.000  0.000  0.000  0.000  0.000  0.000  0.000  0.000  0.000  0.000  0.003
   34  0.000  0.001  0.000  0.002  0.000  0.000  0.000  0.000  0.000  0.000  0.000  0.000  0.000  0.000  0.000  0.000  0.003
   35  0.000  0.011  0.001  0.001  0.000  0.000  0.000  0.000  0.000  0.000  0.000  0.000  0.000  0.000  0.000  0.000  0.013
   36  0.000  0.002  0.007  0.006  0.000  0.000  0.000  0.000  0.000  0.000  0.000  0.000  0.000  0.000  0.000  0.000  0.015
   37  0.000  0.052  0.003  0.015  0.000  0.000  0.000  0.000  0.000  0.000  0.000  0.000  0.000  0.000  0.000  0.000  0.071
   38  0.000  0.026  0.001  0.001  0.000  0.000  0.000  0.000  0.000  0.000  0.000  0.000  0.000  0.000  0.000  0.000  0.028
   39  0.000  0.000  0.010  0.000  0.000  0.000  0.000  0.000  0.000  0.000  0.000  0.000  0.000  0.000  0.000  0.000  0.011
   40  0.000  0.025  0.013  0.018  0.000  0.000  0.000  0.000  0.000  0.000  0.000  0.000  0.000  0.000  0.000  0.000  0.056
   41  0.000  0.003  0.003  0.007  0.000  0.000  0.000  0.000  0.000  0.000  0.000  0.000  0.000  0.000  0.000  0.000  0.013
   42  0.000  0.001  0.003  0.001  0.000  0.000  0.000  0.000  0.000  0.000  0.000  0.000  0.000  0.000  0.000  0.000  0.005
   43  0.000  0.000  0.000  0.000  0.001  0.001  0.000  0.000  0.000  0.000  0.000  0.000  0.000  0.000  0.000  0.000  0.002
   44  0.000  0.000  0.000  0.000  0.001  0.001  0.000  0.000  0.000  0.000  0.000  0.000  0.000  0.000  0.000  0.000  0.002
   45  0.000  0.000  0.000  0.000  0.002  0.000  0.000  0.000  0.000  0.000  0.000  0.000  0.000  0.000  0.000  0.000  0.003
tot    0.000  0.351  0.121  0.159  0.006  0.003  0.001  0.002  0.002  0.001  0.001  0.001  0.001  0.000  0.000  0.000  0.649
```

In LAK, on a 3×3×3 mesh, the highest filled level is at -1.1783 eV. The settings and the last cycles are below, and then, as a sample of VASP's projections, those of the highest filled band at the first k-point. The atoms are 6 Ti, 36 Br, 2 Sn, 1 Pb, in that order.

```
ENCUT = 500
ISMEAR = 0
SIGMA = 0.03
METAGGA = LAK
LORBIT = 1
RWIGS = 1.45 1.2 1.39 1.45

       N       E                     dE             d eps       ncg     rms          rms(c)
DAV:  10     0.668102341324E+03    0.76516E-04   -0.79656E-05  5248   0.974E-02    0.634E-03
DAV:  11     0.668102325372E+03   -0.15952E-04   -0.58398E-05  5024   0.112E-01
   1 F= 0.66810233E+03 E0= 0.66810233E+03  d E =-.902462E-25

band   184 # energy   -1.19382737 # occ.  2.00000000
ion      s     py     pz     px    dxy    dyz    dz2    dxz  x2-y2  fy3x2   fxyz   fyz2    fz3   fxz2   fzx2    fx3    tot
    1  0.000  0.000  0.000  0.000  0.000  0.000  0.000  0.000  0.000  0.000  0.000  0.000  0.000  0.000  0.000  0.000  0.001
    2  0.000  0.000  0.000  0.000  0.000  0.000  0.000  0.000  0.000  0.000  0.000  0.000  0.000  0.000  0.000  0.000  0.001
    3  0.000  0.000  0.000  0.000  0.001  0.001  0.000  0.000  0.000  0.000  0.000  0.000  0.000  0.000  0.000  0.000  0.003
    4  0.000  0.000  0.000  0.000  0.000  0.000  0.000  0.000  0.000  0.000  0.000  0.000  0.000  0.000  0.000  0.000  0.001
    5  0.000  0.000  0.000  0.000  0.000  0.000  0.000  0.001  0.000  0.000  0.000  0.000  0.000  0.000  0.000  0.000  0.002
    6  0.000  0.000  0.000  0.000  0.001  0.000  0.000  0.000  0.000  0.000  0.000  0.000  0.000  0.000  0.000  0.000  0.002
    7  0.000  0.001  0.001  0.002  0.000  0.000  0.000  0.000  0.000  0.000  0.000  0.000  0.000  0.000  0.000  0.000  0.004
    8  0.000  0.013  0.005  0.001  0.000  0.000  0.000  0.000  0.000  0.000  0.000  0.000  0.000  0.000  0.000  0.000  0.018
    9  0.000  0.001  0.003  0.004  0.000  0.000  0.000  0.000  0.000  0.000  0.000  0.000  0.000  0.000  0.000  0.000  0.008
   10  0.000  0.003  0.009  0.005  0.000  0.000  0.000  0.000  0.000  0.000  0.000  0.000  0.000  0.000  0.000  0.000  0.017
   11  0.000  0.006  0.003  0.007  0.000  0.000  0.000  0.000  0.000  0.000  0.000  0.000  0.000  0.000  0.000  0.000  0.017
   12  0.000  0.003  0.006  0.004  0.000  0.000  0.000  0.000  0.000  0.000  0.000  0.000  0.000  0.000  0.000  0.000  0.013
   13  0.000  0.001  0.006  0.011  0.000  0.000  0.000  0.000  0.000  0.000  0.000  0.000  0.000  0.000  0.000  0.000  0.018
   14  0.000  0.022  0.000  0.006  0.000  0.000  0.000  0.000  0.000  0.000  0.000  0.000  0.000  0.000  0.000  0.000  0.029
   15  0.000  0.005  0.008  0.006  0.000  0.000  0.000  0.000  0.000  0.000  0.000  0.000  0.000  0.000  0.000  0.000  0.020
   16  0.000  0.016  0.001  0.001  0.000  0.000  0.000  0.000  0.000  0.000  0.000  0.000  0.000  0.000  0.000  0.000  0.018
   17  0.000  0.009  0.000  0.000  0.000  0.000  0.000  0.000  0.000  0.000  0.000  0.000  0.000  0.000  0.000  0.000  0.009
   18  0.000  0.009  0.002  0.003  0.000  0.000  0.000  0.000  0.000  0.000  0.000  0.000  0.000  0.000  0.000  0.000  0.014
   19  0.000  0.000  0.005  0.010  0.000  0.000  0.000  0.000  0.000  0.000  0.000  0.000  0.000  0.000  0.000  0.000  0.015
   20  0.000  0.007  0.000  0.000  0.000  0.000  0.000  0.000  0.000  0.000  0.000  0.000  0.000  0.000  0.000  0.000  0.007
   21  0.000  0.009  0.000  0.000  0.000  0.000  0.000  0.000  0.000  0.000  0.000  0.000  0.000  0.000  0.000  0.000  0.009
   22  0.000  0.007  0.004  0.010  0.000  0.000  0.000  0.000  0.000  0.000  0.000  0.000  0.000  0.000  0.000  0.000  0.021
   23  0.000  0.010  0.000  0.000  0.000  0.000  0.000  0.000  0.000  0.000  0.000  0.000  0.000  0.000  0.000  0.000  0.010
   24  0.000  0.002  0.007  0.005  0.000  0.000  0.000  0.000  0.000  0.000  0.000  0.000  0.000  0.000  0.000  0.000  0.014
   25  0.000  0.000  0.004  0.009  0.000  0.000  0.000  0.000  0.000  0.000  0.000  0.000  0.000  0.000  0.000  0.000  0.014
   26  0.000  0.005  0.002  0.001  0.000  0.000  0.000  0.000  0.000  0.000  0.000  0.000  0.000  0.000  0.000  0.000  0.007
   27  0.000  0.040  0.005  0.015  0.000  0.000  0.000  0.000  0.000  0.000  0.000  0.000  0.000  0.000  0.000  0.000  0.059
   28  0.000  0.000  0.000  0.002  0.000  0.000  0.000  0.000  0.000  0.000  0.000  0.000  0.000  0.000  0.000  0.000  0.002
   29  0.000  0.000  0.001  0.001  0.000  0.000  0.000  0.000  0.000  0.000  0.000  0.000  0.000  0.000  0.000  0.000  0.002
   30  0.000  0.001  0.004  0.000  0.000  0.000  0.000  0.000  0.000  0.000  0.000  0.000  0.000  0.000  0.000  0.000  0.005
   31  0.000  0.062  0.000  0.001  0.000  0.000  0.000  0.000  0.000  0.000  0.000  0.000  0.000  0.000  0.000  0.000  0.063
   32  0.000  0.001  0.000  0.002  0.000  0.000  0.000  0.000  0.000  0.000  0.000  0.000  0.000  0.000  0.000  0.000  0.004
   33  0.000  0.000  0.001  0.001  0.000  0.000  0.000  0.000  0.000  0.000  0.000  0.000  0.000  0.000  0.000  0.000  0.002
   34  0.000  0.001  0.000  0.002  0.000  0.000  0.000  0.000  0.000  0.000  0.000  0.000  0.000  0.000  0.000  0.000  0.003
   35  0.000  0.012  0.001  0.001  0.000  0.000  0.000  0.000  0.000  0.000  0.000  0.000  0.000  0.000  0.000  0.000  0.014
   36  0.000  0.002  0.007  0.006  0.000  0.000  0.000  0.000  0.000  0.000  0.000  0.000  0.000  0.000  0.000  0.000  0.015
   37  0.000  0.049  0.002  0.012  0.000  0.000  0.000  0.000  0.000  0.000  0.000  0.000  0.000  0.000  0.000  0.000  0.063
   38  0.000  0.028  0.001  0.001  0.000  0.000  0.000  0.000  0.000  0.000  0.000  0.000  0.000  0.000  0.000  0.000  0.030
   39  0.000  0.000  0.010  0.000  0.000  0.000  0.000  0.000  0.000  0.000  0.000  0.000  0.000  0.000  0.000  0.000  0.010
   40  0.000  0.024  0.013  0.018  0.000  0.000  0.000  0.000  0.000  0.000  0.000  0.000  0.000  0.000  0.000  0.000  0.055
   41  0.000  0.003  0.003  0.007  0.000  0.000  0.000  0.000  0.000  0.000  0.000  0.000  0.000  0.000  0.000  0.000  0.014
   42  0.000  0.001  0.003  0.001  0.000  0.000  0.000  0.000  0.000  0.000  0.000  0.000  0.000  0.000  0.000  0.000  0.005
   43  0.000  0.000  0.000  0.000  0.001  0.001  0.000  0.000  0.000  0.000  0.000  0.000  0.000  0.000  0.000  0.000  0.002
   44  0.000  0.000  0.000  0.000  0.001  0.001  0.000  0.000  0.000  0.000  0.000  0.000  0.000  0.000  0.000  0.000  0.002
   45  0.000  0.000  0.000  0.000  0.002  0.000  0.000  0.000  0.000  0.000  0.000  0.000  0.000  0.000  0.000  0.000  0.003
tot    0.000  0.352  0.120  0.157  0.006  0.003  0.001  0.002  0.002  0.001  0.002  0.001  0.001  0.000  0.000  0.000  0.647
```

The filled states of r²SCAN, per eV and atom, summed from VASP's projections with a Gaussian of standard deviation 0.15 eV, and the two spectra in barns per eV and atom, are below. Rows with next to no filled states are left out.

| Binding energy (eV) | Ti s | Ti p | Ti d | Ti f | Br s | Br p | Sn s | Sn p | Sn d | Pb s | Pb p | Pb d | At 1.5 keV | At 6 keV |
| --- | --- | --- | --- | --- | --- | --- | --- | --- | --- | --- | --- | --- | --- | --- |
| -0.4 | 0.000 | 0.000 | 0.000 | 0.000 | 0.000 | 0.004 | 0.000 | 0.000 | 0.000 | 0.000 | 0.000 | 0.000 | 97.2 | 2.63 |
| -0.2 | 0.000 | 0.000 | 0.001 | 0.001 | 0.000 | 0.110 | 0.000 | 0.000 | 0.000 | 0.000 | 0.000 | 0.000 | 375 | 10.1 |
| 0.0 | 0.000 | 0.002 | 0.008 | 0.004 | 0.000 | 0.679 | 0.000 | 0.000 | 0.001 | 0.000 | 0.000 | 0.001 | 885 | 23.9 |
| 0.2 | 0.000 | 0.004 | 0.021 | 0.007 | 0.000 | 1.296 | 0.000 | 0.000 | 0.003 | 0.000 | 0.000 | 0.002 | 1370 | 37 |
| 0.4 | 0.001 | 0.005 | 0.030 | 0.006 | 0.001 | 1.323 | 0.000 | 0.001 | 0.004 | 0.000 | 0.001 | 0.002 | 1530 | 41.3 |
| 0.6 | 0.001 | 0.007 | 0.039 | 0.004 | 0.001 | 1.090 | 0.000 | 0.001 | 0.004 | 0.000 | 0.001 | 0.002 | 1380 | 37.2 |
| 0.8 | 0.001 | 0.010 | 0.053 | 0.002 | 0.002 | 0.804 | 0.000 | 0.001 | 0.004 | 0.000 | 0.001 | 0.001 | 1130 | 30.5 |
| 1.0 | 0.001 | 0.012 | 0.072 | 0.001 | 0.003 | 0.677 | 0.000 | 0.001 | 0.003 | 0.000 | 0.001 | 0.001 | 949 | 25.6 |
| 1.2 | 0.001 | 0.014 | 0.079 | 0.001 | 0.004 | 0.619 | 0.000 | 0.002 | 0.002 | 0.000 | 0.002 | 0.001 | 874 | 23.6 |
| 1.4 | 0.002 | 0.017 | 0.091 | 0.001 | 0.005 | 0.627 | 0.000 | 0.003 | 0.002 | 0.000 | 0.002 | 0.001 | 902 | 24.4 |
| 1.6 | 0.002 | 0.024 | 0.142 | 0.001 | 0.007 | 0.752 | 0.000 | 0.004 | 0.002 | 0.000 | 0.003 | 0.001 | 1010 | 27.4 |
| 1.8 | 0.003 | 0.036 | 0.213 | 0.003 | 0.008 | 0.869 | 0.000 | 0.005 | 0.001 | 0.000 | 0.004 | 0.001 | 1130 | 30.5 |
| 2.0 | 0.004 | 0.045 | 0.263 | 0.004 | 0.008 | 0.954 | 0.000 | 0.006 | 0.001 | 0.000 | 0.005 | 0.001 | 1140 | 31 |
| 2.2 | 0.007 | 0.037 | 0.205 | 0.003 | 0.006 | 0.758 | 0.000 | 0.005 | 0.001 | 0.000 | 0.006 | 0.001 | 1010 | 27.7 |
| 2.4 | 0.034 | 0.014 | 0.073 | 0.003 | 0.007 | 0.487 | 0.000 | 0.008 | 0.001 | 0.000 | 0.018 | 0.001 | 841 | 24.1 |
| 2.6 | 0.071 | 0.004 | 0.018 | 0.005 | 0.012 | 0.530 | 0.000 | 0.024 | 0.001 | 0.000 | 0.022 | 0.001 | 740 | 22 |
| 2.8 | 0.040 | 0.002 | 0.009 | 0.003 | 0.010 | 0.458 | 0.000 | 0.058 | 0.003 | 0.000 | 0.010 | 0.001 | 606 | 18.3 |
| 3.0 | 0.009 | 0.001 | 0.004 | 0.001 | 0.005 | 0.236 | 0.000 | 0.043 | 0.002 | 0.000 | 0.004 | 0.000 | 379 | 11.4 |
| 3.2 | 0.001 | 0.000 | 0.001 | 0.000 | 0.001 | 0.040 | 0.000 | 0.008 | 0.000 | 0.000 | 0.001 | 0.000 | 159 | 4.8 |
| 3.4 | 0.000 | 0.000 | 0.000 | 0.000 | 0.000 | 0.001 | 0.000 | 0.000 | 0.000 | 0.000 | 0.000 | 0.000 | 41.4 | 1.25 |
| 5.8 | 0.000 | 0.000 | 0.000 | 0.000 | 0.001 | 0.002 | 0.003 | 0.000 | 0.000 | 0.000 | 0.000 | 0.000 | 33.7 | 1.76 |
| 6.0 | 0.000 | 0.000 | 0.000 | 0.000 | 0.010 | 0.024 | 0.042 | 0.000 | 0.000 | 0.000 | 0.000 | 0.000 | 80.5 | 4.2 |
| 6.2 | 0.000 | 0.000 | 0.000 | 0.000 | 0.022 | 0.050 | 0.087 | 0.000 | 0.000 | 0.000 | 0.000 | 0.000 | 104 | 5.44 |
| 6.4 | 0.000 | 0.000 | 0.000 | 0.000 | 0.008 | 0.018 | 0.031 | 0.000 | 0.000 | 0.000 | 0.000 | 0.000 | 73.8 | 3.86 |
| 6.6 | 0.000 | 0.000 | 0.000 | 0.000 | 0.001 | 0.001 | 0.002 | 0.000 | 0.000 | 0.000 | 0.000 | 0.000 | 34.6 | 1.88 |
| 6.8 | 0.000 | 0.000 | 0.000 | 0.000 | 0.002 | 0.002 | 0.000 | 0.000 | 0.000 | 0.007 | 0.000 | 0.000 | 30.5 | 1.85 |
| 7.0 | 0.000 | 0.000 | 0.000 | 0.000 | 0.010 | 0.013 | 0.000 | 0.000 | 0.000 | 0.044 | 0.000 | 0.000 | 47.6 | 2.96 |
| 7.2 | 0.000 | 0.000 | 0.000 | 0.000 | 0.010 | 0.013 | 0.000 | 0.000 | 0.000 | 0.046 | 0.000 | 0.000 | 47.9 | 2.98 |
| 7.4 | 0.000 | 0.000 | 0.000 | 0.000 | 0.002 | 0.002 | 0.000 | 0.000 | 0.000 | 0.008 | 0.000 | 0.000 | 26.3 | 1.64 |
| 12.8 | 0.000 | 0.000 | 0.000 | 0.000 | 0.001 | 0.000 | 0.000 | 0.000 | 0.000 | 0.000 | 0.000 | 0.000 | 80.8 | 4.7 |
| 13.0 | 0.000 | 0.000 | 0.000 | 0.000 | 0.046 | 0.000 | 0.000 | 0.000 | 0.000 | 0.000 | 0.000 | 0.003 | 390 | 22.9 |
| 13.2 | 0.000 | 0.005 | 0.006 | 0.000 | 0.481 | 0.001 | 0.000 | 0.001 | 0.000 | 0.000 | 0.003 | 0.018 | 1140 | 67.1 |
| 13.4 | 0.002 | 0.025 | 0.027 | 0.003 | 1.718 | 0.002 | 0.000 | 0.004 | 0.004 | 0.000 | 0.003 | 0.018 | 2020 | 120 |
| 13.6 | 0.011 | 0.025 | 0.026 | 0.004 | 2.005 | 0.004 | 0.000 | 0.009 | 0.008 | 0.000 | 0.001 | 0.004 | 2220 | 132 |
| 13.8 | 0.018 | 0.006 | 0.006 | 0.004 | 0.953 | 0.003 | 0.001 | 0.004 | 0.004 | 0.001 | 0.000 | 0.001 | 1590 | 94.2 |
| 14.0 | 0.008 | 0.000 | 0.000 | 0.002 | 0.335 | 0.002 | 0.004 | 0.001 | 0.000 | 0.006 | 0.000 | 0.000 | 832 | 49.7 |
| 14.2 | 0.001 | 0.000 | 0.000 | 0.000 | 0.230 | 0.002 | 0.014 | 0.000 | 0.000 | 0.007 | 0.000 | 0.000 | 407 | 24.5 |
| 14.4 | 0.000 | 0.000 | 0.000 | 0.000 | 0.112 | 0.001 | 0.009 | 0.000 | 0.000 | 0.002 | 0.000 | 0.000 | 198 | 12 |
| 14.6 | 0.000 | 0.000 | 0.000 | 0.000 | 0.013 | 0.000 | 0.001 | 0.000 | 0.000 | 0.000 | 0.000 | 0.000 | 74.5 | 4.51 |
| 16.0 | 0.000 | 0.000 | 0.000 | 0.000 | 0.000 | 0.000 | 0.000 | 0.000 | 0.000 | 0.000 | 0.000 | 0.008 | 177 | 7.05 |
| 16.2 | 0.000 | 0.000 | 0.000 | 0.000 | 0.000 | 0.000 | 0.000 | 0.000 | 0.000 | 0.000 | 0.000 | 0.102 | 502 | 20 |
| 16.4 | 0.000 | 0.000 | 0.000 | 0.000 | 0.002 | 0.000 | 0.000 | 0.000 | 0.000 | 0.000 | 0.000 | 0.272 | 894 | 35.7 |
| 16.6 | 0.000 | 0.000 | 0.000 | 0.000 | 0.013 | 0.002 | 0.000 | 0.000 | 0.000 | 0.000 | 0.000 | 0.344 | 1060 | 42.5 |
| 16.8 | 0.000 | 0.000 | 0.000 | 0.000 | 0.013 | 0.001 | 0.000 | 0.000 | 0.000 | 0.000 | 0.000 | 0.260 | 831 | 33.3 |
| 17.0 | 0.000 | 0.000 | 0.000 | 0.000 | 0.002 | 0.000 | 0.000 | 0.000 | 0.000 | 0.000 | 0.000 | 0.043 | 400 | 16 |
| 17.2 | 0.000 | 0.000 | 0.000 | 0.000 | 0.000 | 0.000 | 0.000 | 0.000 | 0.000 | 0.000 | 0.000 | 0.001 | 111 | 4.45 |
| 21.0 | 0.000 | 0.000 | 0.000 | 0.000 | 0.000 | 0.000 | 0.000 | 0.000 | 0.026 | 0.000 | 0.000 | 0.000 | 575 | 7.59 |
| 21.2 | 0.000 | 0.000 | 0.000 | 0.000 | 0.001 | 0.000 | 0.000 | 0.000 | 0.345 | 0.000 | 0.000 | 0.000 | 1560 | 20.6 |
| 21.4 | 0.000 | 0.000 | 0.000 | 0.000 | 0.003 | 0.001 | 0.000 | 0.000 | 1.014 | 0.000 | 0.000 | 0.000 | 2380 | 31.5 |
| 21.6 | 0.000 | 0.000 | 0.000 | 0.000 | 0.003 | 0.001 | 0.000 | 0.000 | 0.684 | 0.000 | 0.000 | 0.000 | 2030 | 26.9 |
| 21.8 | 0.000 | 0.000 | 0.000 | 0.000 | 0.001 | 0.000 | 0.000 | 0.000 | 0.097 | 0.000 | 0.000 | 0.000 | 971 | 12.9 |
| 22.0 | 0.000 | 0.000 | 0.000 | 0.000 | 0.000 | 0.000 | 0.000 | 0.000 | 0.003 | 0.000 | 0.000 | 0.000 | 258 | 3.42 |
| 33.4 | 0.000 | 0.003 | 0.000 | 0.000 | 0.000 | 0.000 | 0.000 | 0.000 | 0.000 | 0.000 | 0.000 | 0.000 | 234 | 3.3 |
| 33.6 | 0.000 | 0.160 | 0.000 | 0.000 | 0.000 | 0.000 | 0.000 | 0.000 | 0.000 | 0.000 | 0.000 | 0.000 | 924 | 13 |
| 33.8 | 0.000 | 1.336 | 0.000 | 0.000 | 0.002 | 0.002 | 0.000 | 0.000 | 0.000 | 0.000 | 0.000 | 0.000 | 2080 | 29.3 |
| 34.0 | 0.000 | 1.895 | 0.000 | 0.000 | 0.003 | 0.003 | 0.000 | 0.000 | 0.000 | 0.000 | 0.000 | 0.000 | 2870 | 40.4 |

The peaks at 1.5 keV are below. A peak's place in LAK is the energy that has the same share of the electrons above it.

| Phase | Binding energy (eV) | In LAK (eV) | Height (b/eV per atom) | Made of |
| --- | --- | --- | --- | --- |
| F1-10 | 0.4 ± <0.1 | 0.4 | 1530 | Br p 98% |
| F1-10 | 1.9 ± <0.1 | 1.9 | 1160 | Br p 94% |
| F1-10 | 6.2 ± 0.1 | 6.1 | 104 | Sn s 46%, Br p 36%, Br s 18% |
| F1-10 | 13.5 ± <0.1 | 13.5 | 2250 | Br s 96% |
| F1-10 | 16.6 ± 0.1 | 16.7 | 1060 | Pb d 99% |
| F1-10 | 21.4 ± 0.1 | 21.5 | 2380 | Sn d 100% |

### Ti6Sn2PbBr36, polymorph F1, ordering F1-1

In r²SCAN, on a 3×3×3 mesh, the highest filled level is at -1.2137 eV. The settings and the last cycles are below, and then, as a sample of VASP's projections, those of the highest filled band at the first k-point. The atoms are 6 Ti, 36 Br, 2 Sn, 1 Pb, in that order.

```
ENCUT = 500
ISMEAR = 0
SIGMA = 0.03
METAGGA = R2SCAN
LORBIT = 1
RWIGS = 1.45 1.2 1.39 1.45

       N       E                     dE             d eps       ncg     rms          rms(c)
DAV:   9    -0.725320113624E+03    0.46452E-04   -0.41208E-05  2798   0.751E-02    0.912E-03
DAV:  10    -0.725320128454E+03   -0.14830E-04   -0.28397E-05  2816   0.826E-02
   1 F= -.72532013E+03 E0= -.72532013E+03  d E =-.752923E-65

band   184 # energy   -1.25352388 # occ.  2.00000000
ion      s     py     pz     px    dxy    dyz    dz2    dxz  x2-y2  fy3x2   fxyz   fyz2    fz3   fxz2   fzx2    fx3    tot
    1  0.000  0.000  0.000  0.000  0.000  0.000  0.000  0.000  0.000  0.000  0.000  0.000  0.000  0.000  0.001  0.000  0.001
    2  0.000  0.000  0.000  0.000  0.000  0.000  0.000  0.000  0.000  0.000  0.000  0.000  0.000  0.000  0.001  0.000  0.001
    3  0.000  0.000  0.000  0.000  0.000  0.000  0.000  0.000  0.000  0.000  0.000  0.000  0.000  0.000  0.001  0.000  0.001
    4  0.000  0.000  0.000  0.000  0.000  0.000  0.000  0.000  0.000  0.000  0.000  0.000  0.000  0.000  0.001  0.000  0.001
    5  0.000  0.000  0.000  0.000  0.000  0.000  0.000  0.000  0.000  0.000  0.000  0.000  0.000  0.000  0.001  0.000  0.001
    6  0.000  0.000  0.000  0.000  0.000  0.000  0.000  0.000  0.000  0.000  0.000  0.000  0.000  0.000  0.001  0.000  0.001
    7  0.000  0.016  0.000  0.010  0.000  0.000  0.000  0.000  0.000  0.000  0.000  0.000  0.000  0.000  0.000  0.000  0.025
    8  0.000  0.013  0.001  0.012  0.000  0.000  0.000  0.000  0.000  0.000  0.000  0.000  0.000  0.000  0.000  0.000  0.026
    9  0.000  0.001  0.001  0.006  0.000  0.000  0.000  0.000  0.000  0.000  0.000  0.000  0.000  0.000  0.000  0.000  0.008
   10  0.000  0.013  0.001  0.012  0.000  0.000  0.000  0.000  0.000  0.000  0.000  0.000  0.000  0.000  0.000  0.000  0.026
   11  0.000  0.005  0.001  0.002  0.000  0.000  0.000  0.000  0.000  0.000  0.000  0.000  0.000  0.000  0.000  0.000  0.008
   12  0.000  0.014  0.000  0.008  0.000  0.000  0.000  0.000  0.000  0.000  0.000  0.000  0.000  0.000  0.000  0.000  0.021
   13  0.000  0.007  0.000  0.005  0.000  0.000  0.000  0.000  0.000  0.000  0.000  0.000  0.000  0.000  0.000  0.000  0.012
   14  0.000  0.002  0.006  0.020  0.000  0.000  0.000  0.000  0.000  0.000  0.000  0.000  0.000  0.000  0.000  0.000  0.028
   15  0.000  0.000  0.005  0.016  0.000  0.000  0.000  0.000  0.000  0.000  0.000  0.000  0.000  0.000  0.000  0.000  0.021
   16  0.000  0.000  0.005  0.016  0.000  0.000  0.000  0.000  0.000  0.000  0.000  0.000  0.000  0.000  0.000  0.000  0.021
   17  0.000  0.014  0.000  0.008  0.000  0.000  0.000  0.000  0.000  0.000  0.000  0.000  0.000  0.000  0.000  0.000  0.021
   18  0.000  0.007  0.000  0.005  0.000  0.000  0.000  0.000  0.000  0.000  0.000  0.000  0.000  0.000  0.000  0.000  0.012
   19  0.000  0.013  0.001  0.012  0.000  0.000  0.000  0.000  0.000  0.000  0.000  0.000  0.000  0.000  0.000  0.000  0.026
   20  0.000  0.016  0.000  0.010  0.000  0.000  0.000  0.000  0.000  0.000  0.000  0.000  0.000  0.000  0.000  0.000  0.025
   21  0.000  0.002  0.006  0.020  0.000  0.000  0.000  0.000  0.000  0.000  0.000  0.000  0.000  0.000  0.000  0.000  0.028
   22  0.000  0.006  0.002  0.001  0.000  0.000  0.000  0.000  0.000  0.000  0.000  0.000  0.000  0.000  0.000  0.000  0.009
   23  0.000  0.006  0.002  0.001  0.000  0.000  0.000  0.000  0.000  0.000  0.000  0.000  0.000  0.000  0.000  0.000  0.009
   24  0.000  0.005  0.001  0.002  0.000  0.000  0.000  0.000  0.000  0.000  0.000  0.000  0.000  0.000  0.000  0.000  0.008
   25  0.000  0.006  0.002  0.001  0.000  0.000  0.000  0.000  0.000  0.000  0.000  0.000  0.000  0.000  0.000  0.000  0.009
   26  0.000  0.001  0.001  0.006  0.000  0.000  0.000  0.000  0.000  0.000  0.000  0.000  0.000  0.000  0.000  0.000  0.008
   27  0.000  0.002  0.006  0.020  0.000  0.000  0.000  0.000  0.000  0.000  0.000  0.000  0.000  0.000  0.000  0.000  0.028
   28  0.000  0.001  0.001  0.006  0.000  0.000  0.000  0.000  0.000  0.000  0.000  0.000  0.000  0.000  0.000  0.000  0.008
   29  0.000  0.013  0.001  0.012  0.000  0.000  0.000  0.000  0.000  0.000  0.000  0.000  0.000  0.000  0.000  0.000  0.026
   30  0.000  0.005  0.001  0.002  0.000  0.000  0.000  0.000  0.000  0.000  0.000  0.000  0.000  0.000  0.000  0.000  0.008
   31  0.000  0.014  0.000  0.008  0.000  0.000  0.000  0.000  0.000  0.000  0.000  0.000  0.000  0.000  0.000  0.000  0.021
   32  0.000  0.014  0.000  0.008  0.000  0.000  0.000  0.000  0.000  0.000  0.000  0.000  0.000  0.000  0.000  0.000  0.021
   33  0.000  0.000  0.005  0.016  0.000  0.000  0.000  0.000  0.000  0.000  0.000  0.000  0.000  0.000  0.000  0.000  0.021
   34  0.000  0.016  0.000  0.010  0.000  0.000  0.000  0.000  0.000  0.000  0.000  0.000  0.000  0.000  0.000  0.000  0.025
   35  0.000  0.007  0.000  0.005  0.000  0.000  0.000  0.000  0.000  0.000  0.000  0.000  0.000  0.000  0.000  0.000  0.012
   36  0.000  0.007  0.000  0.005  0.000  0.000  0.000  0.000  0.000  0.000  0.000  0.000  0.000  0.000  0.000  0.000  0.012
   37  0.000  0.005  0.001  0.002  0.000  0.000  0.000  0.000  0.000  0.000  0.000  0.000  0.000  0.000  0.000  0.000  0.008
   38  0.000  0.000  0.005  0.016  0.000  0.000  0.000  0.000  0.000  0.000  0.000  0.000  0.000  0.000  0.000  0.000  0.021
   39  0.000  0.001  0.001  0.006  0.000  0.000  0.000  0.000  0.000  0.000  0.000  0.000  0.000  0.000  0.000  0.000  0.008
   40  0.000  0.002  0.006  0.020  0.000  0.000  0.000  0.000  0.000  0.000  0.000  0.000  0.000  0.000  0.000  0.000  0.028
   41  0.000  0.016  0.000  0.010  0.000  0.000  0.000  0.000  0.000  0.000  0.000  0.000  0.000  0.000  0.000  0.000  0.025
   42  0.000  0.006  0.002  0.001  0.000  0.000  0.000  0.000  0.000  0.000  0.000  0.000  0.000  0.000  0.000  0.000  0.009
   43  0.000  0.000  0.000  0.000  0.000  0.001  0.000  0.000  0.000  0.000  0.000  0.000  0.000  0.000  0.000  0.000  0.001
   44  0.000  0.000  0.000  0.000  0.000  0.001  0.000  0.000  0.000  0.000  0.000  0.000  0.000  0.000  0.000  0.000  0.001
   45  0.000  0.000  0.000  0.000  0.000  0.002  0.000  0.000  0.000  0.000  0.000  0.000  0.000  0.001  0.000  0.000  0.003
tot    0.000  0.256  0.060  0.320  0.000  0.006  0.000  0.000  0.000  0.000  0.000  0.000  0.000  0.001  0.004  0.000  0.648
```

In LAK, on a 3×3×3 mesh, the highest filled level is at -1.1821 eV. The settings and the last cycles are below, and then, as a sample of VASP's projections, those of the highest filled band at the first k-point. The atoms are 6 Ti, 36 Br, 2 Sn, 1 Pb, in that order.

```
ENCUT = 500
ISMEAR = 0
SIGMA = 0.03
METAGGA = LAK
LORBIT = 1
RWIGS = 1.45 1.2 1.39 1.45

       N       E                     dE             d eps       ncg     rms          rms(c)
DAV:   7     0.668087612729E+03   -0.71612E-03   -0.38631E-03  6664   0.254E-01    0.464E-02
DAV:   8     0.668087633429E+03    0.20699E-04   -0.23726E-04  3968   0.162E-01
   1 F= 0.66808763E+03 E0= 0.66808763E+03  d E =-.152866E-15

band   184 # energy   -1.21923662 # occ.  2.00000000
ion      s     py     pz     px    dxy    dyz    dz2    dxz  x2-y2  fy3x2   fxyz   fyz2    fz3   fxz2   fzx2    fx3    tot
    1  0.000  0.000  0.000  0.000  0.000  0.000  0.000  0.000  0.000  0.000  0.000  0.000  0.000  0.000  0.001  0.000  0.001
    2  0.000  0.000  0.000  0.000  0.000  0.000  0.000  0.000  0.000  0.000  0.000  0.000  0.000  0.000  0.001  0.000  0.001
    3  0.000  0.000  0.000  0.000  0.000  0.000  0.000  0.000  0.000  0.000  0.000  0.000  0.000  0.000  0.001  0.000  0.002
    4  0.000  0.000  0.000  0.000  0.000  0.000  0.000  0.000  0.000  0.000  0.000  0.000  0.000  0.000  0.001  0.000  0.002
    5  0.000  0.000  0.000  0.000  0.000  0.000  0.000  0.000  0.000  0.000  0.000  0.000  0.000  0.000  0.001  0.000  0.001
    6  0.000  0.000  0.000  0.000  0.000  0.000  0.000  0.000  0.000  0.000  0.000  0.000  0.000  0.000  0.001  0.000  0.001
    7  0.000  0.017  0.000  0.011  0.000  0.000  0.000  0.000  0.000  0.000  0.000  0.000  0.000  0.000  0.000  0.000  0.028
    8  0.000  0.013  0.000  0.011  0.000  0.000  0.000  0.000  0.000  0.000  0.000  0.000  0.000  0.000  0.000  0.000  0.025
    9  0.000  0.001  0.001  0.008  0.000  0.000  0.000  0.000  0.000  0.000  0.000  0.000  0.000  0.000  0.000  0.000  0.010
   10  0.000  0.013  0.000  0.011  0.000  0.000  0.000  0.000  0.000  0.000  0.000  0.000  0.000  0.000  0.000  0.000  0.025
   11  0.000  0.006  0.001  0.002  0.000  0.000  0.000  0.000  0.000  0.000  0.000  0.000  0.000  0.000  0.000  0.000  0.008
   12  0.000  0.014  0.000  0.008  0.000  0.000  0.000  0.000  0.000  0.000  0.000  0.000  0.000  0.000  0.000  0.000  0.022
   13  0.000  0.007  0.000  0.004  0.000  0.000  0.000  0.000  0.000  0.000  0.000  0.000  0.000  0.000  0.000  0.000  0.011
   14  0.000  0.002  0.005  0.020  0.000  0.000  0.000  0.000  0.000  0.000  0.000  0.000  0.000  0.000  0.000  0.000  0.027
   15  0.000  0.000  0.004  0.014  0.000  0.000  0.000  0.000  0.000  0.000  0.000  0.000  0.000  0.000  0.000  0.000  0.019
   16  0.000  0.000  0.004  0.014  0.000  0.000  0.000  0.000  0.000  0.000  0.000  0.000  0.000  0.000  0.000  0.000  0.019
   17  0.000  0.014  0.000  0.008  0.000  0.000  0.000  0.000  0.000  0.000  0.000  0.000  0.000  0.000  0.000  0.000  0.022
   18  0.000  0.007  0.000  0.004  0.000  0.000  0.000  0.000  0.000  0.000  0.000  0.000  0.000  0.000  0.000  0.000  0.011
   19  0.000  0.013  0.000  0.011  0.000  0.000  0.000  0.000  0.000  0.000  0.000  0.000  0.000  0.000  0.000  0.000  0.025
   20  0.000  0.017  0.000  0.011  0.000  0.000  0.000  0.000  0.000  0.000  0.000  0.000  0.000  0.000  0.000  0.000  0.028
   21  0.000  0.002  0.005  0.020  0.000  0.000  0.000  0.000  0.000  0.000  0.000  0.000  0.000  0.000  0.000  0.000  0.027
   22  0.000  0.006  0.001  0.002  0.000  0.000  0.000  0.000  0.000  0.000  0.000  0.000  0.000  0.000  0.000  0.000  0.009
   23  0.000  0.006  0.001  0.002  0.000  0.000  0.000  0.000  0.000  0.000  0.000  0.000  0.000  0.000  0.000  0.000  0.009
   24  0.000  0.006  0.001  0.002  0.000  0.000  0.000  0.000  0.000  0.000  0.000  0.000  0.000  0.000  0.000  0.000  0.008
   25  0.000  0.006  0.001  0.002  0.000  0.000  0.000  0.000  0.000  0.000  0.000  0.000  0.000  0.000  0.000  0.000  0.009
   26  0.000  0.001  0.001  0.008  0.000  0.000  0.000  0.000  0.000  0.000  0.000  0.000  0.000  0.000  0.000  0.000  0.010
   27  0.000  0.002  0.005  0.020  0.000  0.000  0.000  0.000  0.000  0.000  0.000  0.000  0.000  0.000  0.000  0.000  0.027
   28  0.000  0.001  0.001  0.008  0.000  0.000  0.000  0.000  0.000  0.000  0.000  0.000  0.000  0.000  0.000  0.000  0.010
   29  0.000  0.013  0.000  0.011  0.000  0.000  0.000  0.000  0.000  0.000  0.000  0.000  0.000  0.000  0.000  0.000  0.025
   30  0.000  0.006  0.001  0.002  0.000  0.000  0.000  0.000  0.000  0.000  0.000  0.000  0.000  0.000  0.000  0.000  0.008
   31  0.000  0.014  0.000  0.008  0.000  0.000  0.000  0.000  0.000  0.000  0.000  0.000  0.000  0.000  0.000  0.000  0.022
   32  0.000  0.014  0.000  0.008  0.000  0.000  0.000  0.000  0.000  0.000  0.000  0.000  0.000  0.000  0.000  0.000  0.022
   33  0.000  0.000  0.004  0.014  0.000  0.000  0.000  0.000  0.000  0.000  0.000  0.000  0.000  0.000  0.000  0.000  0.019
   34  0.000  0.017  0.000  0.011  0.000  0.000  0.000  0.000  0.000  0.000  0.000  0.000  0.000  0.000  0.000  0.000  0.028
   35  0.000  0.007  0.000  0.004  0.000  0.000  0.000  0.000  0.000  0.000  0.000  0.000  0.000  0.000  0.000  0.000  0.011
   36  0.000  0.007  0.000  0.004  0.000  0.000  0.000  0.000  0.000  0.000  0.000  0.000  0.000  0.000  0.000  0.000  0.011
   37  0.000  0.006  0.001  0.002  0.000  0.000  0.000  0.000  0.000  0.000  0.000  0.000  0.000  0.000  0.000  0.000  0.008
   38  0.000  0.000  0.004  0.014  0.000  0.000  0.000  0.000  0.000  0.000  0.000  0.000  0.000  0.000  0.000  0.000  0.019
   39  0.000  0.001  0.001  0.008  0.000  0.000  0.000  0.000  0.000  0.000  0.000  0.000  0.000  0.000  0.000  0.000  0.010
   40  0.000  0.002  0.005  0.020  0.000  0.000  0.000  0.000  0.000  0.000  0.000  0.000  0.000  0.000  0.000  0.000  0.027
   41  0.000  0.017  0.000  0.011  0.000  0.000  0.000  0.000  0.000  0.000  0.000  0.000  0.000  0.000  0.000  0.000  0.028
   42  0.000  0.006  0.001  0.002  0.000  0.000  0.000  0.000  0.000  0.000  0.000  0.000  0.000  0.000  0.000  0.000  0.009
   43  0.000  0.000  0.000  0.000  0.000  0.001  0.000  0.000  0.000  0.000  0.000  0.000  0.000  0.000  0.000  0.000  0.001
   44  0.000  0.000  0.000  0.000  0.000  0.001  0.000  0.000  0.000  0.000  0.000  0.000  0.000  0.000  0.000  0.000  0.001
   45  0.000  0.000  0.000  0.000  0.000  0.002  0.000  0.000  0.000  0.000  0.000  0.000  0.000  0.001  0.000  0.000  0.003
tot    0.000  0.261  0.052  0.320  0.000  0.006  0.000  0.000  0.000  0.000  0.000  0.000  0.000  0.001  0.004  0.000  0.646
```

The filled states of r²SCAN, per eV and atom, summed from VASP's projections with a Gaussian of standard deviation 0.15 eV, and the two spectra in barns per eV and atom, are below. Rows with next to no filled states are left out.

| Binding energy (eV) | Ti s | Ti p | Ti d | Ti f | Br s | Br p | Sn s | Sn p | Sn d | Pb s | Pb p | Pb d | At 1.5 keV | At 6 keV |
| --- | --- | --- | --- | --- | --- | --- | --- | --- | --- | --- | --- | --- | --- | --- |
| -0.4 | 0.000 | 0.000 | 0.000 | 0.000 | 0.000 | 0.004 | 0.000 | 0.000 | 0.000 | 0.000 | 0.000 | 0.000 | 104 | 2.8 |
| -0.2 | 0.000 | 0.000 | 0.001 | 0.001 | 0.000 | 0.119 | 0.000 | 0.000 | 0.000 | 0.000 | 0.000 | 0.000 | 395 | 10.7 |
| 0.0 | 0.000 | 0.002 | 0.010 | 0.004 | 0.000 | 0.723 | 0.000 | 0.000 | 0.002 | 0.000 | 0.000 | 0.001 | 913 | 24.7 |
| 0.2 | 0.000 | 0.004 | 0.022 | 0.007 | 0.000 | 1.311 | 0.000 | 0.001 | 0.003 | 0.000 | 0.000 | 0.002 | 1380 | 37.4 |
| 0.4 | 0.001 | 0.005 | 0.029 | 0.006 | 0.001 | 1.299 | 0.000 | 0.001 | 0.003 | 0.000 | 0.001 | 0.002 | 1520 | 41.1 |
| 0.6 | 0.001 | 0.007 | 0.039 | 0.004 | 0.001 | 1.072 | 0.000 | 0.001 | 0.004 | 0.000 | 0.001 | 0.002 | 1390 | 37.4 |
| 0.8 | 0.001 | 0.011 | 0.059 | 0.002 | 0.002 | 0.871 | 0.000 | 0.001 | 0.004 | 0.000 | 0.001 | 0.001 | 1160 | 31.2 |
| 1.0 | 0.001 | 0.012 | 0.073 | 0.001 | 0.003 | 0.692 | 0.000 | 0.001 | 0.003 | 0.000 | 0.001 | 0.001 | 956 | 25.8 |
| 1.2 | 0.001 | 0.013 | 0.077 | 0.001 | 0.004 | 0.566 | 0.000 | 0.001 | 0.002 | 0.000 | 0.001 | 0.001 | 840 | 22.7 |
| 1.4 | 0.002 | 0.016 | 0.087 | 0.001 | 0.005 | 0.582 | 0.000 | 0.002 | 0.002 | 0.000 | 0.002 | 0.001 | 856 | 23.2 |
| 1.6 | 0.002 | 0.023 | 0.135 | 0.001 | 0.007 | 0.716 | 0.000 | 0.004 | 0.001 | 0.000 | 0.003 | 0.001 | 992 | 26.9 |
| 1.8 | 0.004 | 0.038 | 0.221 | 0.003 | 0.009 | 0.913 | 0.000 | 0.005 | 0.001 | 0.000 | 0.005 | 0.001 | 1150 | 31 |
| 2.0 | 0.005 | 0.046 | 0.263 | 0.004 | 0.009 | 0.983 | 0.000 | 0.007 | 0.001 | 0.000 | 0.005 | 0.001 | 1160 | 31.4 |
| 2.2 | 0.006 | 0.036 | 0.204 | 0.003 | 0.006 | 0.731 | 0.000 | 0.005 | 0.001 | 0.000 | 0.005 | 0.000 | 997 | 27.4 |
| 2.4 | 0.035 | 0.012 | 0.067 | 0.003 | 0.007 | 0.451 | 0.000 | 0.007 | 0.001 | 0.000 | 0.016 | 0.001 | 832 | 23.8 |
| 2.6 | 0.072 | 0.004 | 0.020 | 0.005 | 0.013 | 0.573 | 0.000 | 0.030 | 0.002 | 0.000 | 0.024 | 0.002 | 755 | 22.5 |
| 2.8 | 0.038 | 0.003 | 0.011 | 0.003 | 0.010 | 0.478 | 0.000 | 0.062 | 0.003 | 0.000 | 0.011 | 0.001 | 617 | 18.6 |
| 3.0 | 0.009 | 0.001 | 0.004 | 0.001 | 0.004 | 0.202 | 0.000 | 0.036 | 0.002 | 0.000 | 0.002 | 0.000 | 364 | 11 |
| 3.2 | 0.001 | 0.000 | 0.000 | 0.000 | 0.001 | 0.027 | 0.000 | 0.005 | 0.000 | 0.000 | 0.000 | 0.000 | 140 | 4.22 |
| 3.4 | 0.000 | 0.000 | 0.000 | 0.000 | 0.000 | 0.001 | 0.000 | 0.000 | 0.000 | 0.000 | 0.000 | 0.000 | 33.3 | 1 |
| 5.8 | 0.000 | 0.000 | 0.000 | 0.000 | 0.001 | 0.003 | 0.005 | 0.000 | 0.000 | 0.000 | 0.000 | 0.000 | 39.6 | 2.07 |
| 6.0 | 0.000 | 0.000 | 0.000 | 0.000 | 0.013 | 0.030 | 0.052 | 0.000 | 0.000 | 0.000 | 0.000 | 0.000 | 86.8 | 4.53 |
| 6.2 | 0.000 | 0.000 | 0.000 | 0.000 | 0.021 | 0.048 | 0.084 | 0.000 | 0.000 | 0.000 | 0.000 | 0.000 | 103 | 5.36 |
| 6.4 | 0.000 | 0.000 | 0.000 | 0.000 | 0.006 | 0.013 | 0.023 | 0.000 | 0.000 | 0.000 | 0.000 | 0.000 | 67 | 3.51 |
| 6.6 | 0.000 | 0.000 | 0.000 | 0.000 | 0.000 | 0.001 | 0.001 | 0.000 | 0.000 | 0.000 | 0.000 | 0.000 | 31 | 1.7 |
| 6.8 | 0.000 | 0.000 | 0.000 | 0.000 | 0.002 | 0.003 | 0.000 | 0.000 | 0.000 | 0.009 | 0.000 | 0.000 | 31.5 | 1.92 |
| 7.0 | 0.000 | 0.000 | 0.000 | 0.000 | 0.010 | 0.014 | 0.000 | 0.000 | 0.000 | 0.048 | 0.000 | 0.000 | 48.8 | 3.04 |
| 7.2 | 0.000 | 0.000 | 0.000 | 0.000 | 0.009 | 0.012 | 0.000 | 0.000 | 0.000 | 0.042 | 0.000 | 0.000 | 46.4 | 2.89 |
| 7.4 | 0.000 | 0.000 | 0.000 | 0.000 | 0.001 | 0.002 | 0.000 | 0.000 | 0.000 | 0.006 | 0.000 | 0.000 | 24 | 1.49 |
| 12.8 | 0.000 | 0.000 | 0.000 | 0.000 | 0.002 | 0.000 | 0.000 | 0.000 | 0.000 | 0.000 | 0.000 | 0.000 | 90.3 | 5.25 |
| 13.0 | 0.000 | 0.000 | 0.000 | 0.000 | 0.058 | 0.000 | 0.000 | 0.000 | 0.000 | 0.000 | 0.001 | 0.004 | 417 | 24.4 |
| 13.2 | 0.000 | 0.005 | 0.006 | 0.000 | 0.519 | 0.000 | 0.000 | 0.001 | 0.001 | 0.000 | 0.003 | 0.019 | 1180 | 69.4 |
| 13.4 | 0.002 | 0.025 | 0.027 | 0.003 | 1.762 | 0.002 | 0.000 | 0.005 | 0.005 | 0.000 | 0.002 | 0.016 | 2050 | 121 |
| 13.6 | 0.011 | 0.025 | 0.026 | 0.004 | 1.975 | 0.002 | 0.000 | 0.009 | 0.008 | 0.000 | 0.000 | 0.004 | 2210 | 131 |
| 13.8 | 0.018 | 0.006 | 0.006 | 0.004 | 0.905 | 0.002 | 0.001 | 0.003 | 0.003 | 0.002 | 0.000 | 0.001 | 1550 | 92.3 |
| 14.0 | 0.007 | 0.000 | 0.000 | 0.002 | 0.342 | 0.002 | 0.006 | 0.000 | 0.000 | 0.007 | 0.000 | 0.000 | 815 | 48.7 |
| 14.2 | 0.001 | 0.000 | 0.000 | 0.000 | 0.232 | 0.002 | 0.014 | 0.000 | 0.000 | 0.006 | 0.000 | 0.000 | 398 | 23.9 |
| 14.4 | 0.000 | 0.000 | 0.000 | 0.000 | 0.092 | 0.001 | 0.007 | 0.000 | 0.000 | 0.001 | 0.000 | 0.000 | 185 | 11.2 |
| 14.6 | 0.000 | 0.000 | 0.000 | 0.000 | 0.008 | 0.000 | 0.001 | 0.000 | 0.000 | 0.000 | 0.000 | 0.000 | 64.2 | 3.89 |
| 16.0 | 0.000 | 0.000 | 0.000 | 0.000 | 0.000 | 0.000 | 0.000 | 0.000 | 0.000 | 0.000 | 0.000 | 0.010 | 199 | 7.91 |
| 16.2 | 0.000 | 0.000 | 0.000 | 0.000 | 0.000 | 0.000 | 0.000 | 0.000 | 0.000 | 0.000 | 0.000 | 0.119 | 538 | 21.5 |
| 16.4 | 0.000 | 0.000 | 0.000 | 0.000 | 0.003 | 0.000 | 0.000 | 0.000 | 0.000 | 0.000 | 0.000 | 0.281 | 923 | 36.9 |
| 16.6 | 0.000 | 0.000 | 0.000 | 0.000 | 0.014 | 0.002 | 0.000 | 0.000 | 0.000 | 0.000 | 0.000 | 0.349 | 1060 | 42.3 |
| 16.8 | 0.000 | 0.000 | 0.000 | 0.000 | 0.012 | 0.001 | 0.000 | 0.000 | 0.000 | 0.000 | 0.000 | 0.237 | 794 | 31.8 |
| 17.0 | 0.000 | 0.000 | 0.000 | 0.000 | 0.002 | 0.000 | 0.000 | 0.000 | 0.000 | 0.000 | 0.000 | 0.033 | 365 | 14.6 |
| 17.2 | 0.000 | 0.000 | 0.000 | 0.000 | 0.000 | 0.000 | 0.000 | 0.000 | 0.000 | 0.000 | 0.000 | 0.001 | 96.1 | 3.85 |
| 20.8 | 0.000 | 0.000 | 0.000 | 0.000 | 0.000 | 0.000 | 0.000 | 0.000 | 0.001 | 0.000 | 0.000 | 0.000 | 157 | 2.08 |
| 21.0 | 0.000 | 0.000 | 0.000 | 0.000 | 0.000 | 0.000 | 0.000 | 0.000 | 0.043 | 0.000 | 0.000 | 0.000 | 696 | 9.21 |
| 21.2 | 0.000 | 0.000 | 0.000 | 0.000 | 0.001 | 0.000 | 0.000 | 0.000 | 0.449 | 0.000 | 0.000 | 0.000 | 1730 | 22.9 |
| 21.4 | 0.000 | 0.000 | 0.000 | 0.000 | 0.004 | 0.002 | 0.000 | 0.000 | 1.051 | 0.000 | 0.000 | 0.000 | 2410 | 31.9 |
| 21.6 | 0.000 | 0.000 | 0.000 | 0.000 | 0.003 | 0.001 | 0.000 | 0.000 | 0.562 | 0.000 | 0.000 | 0.000 | 1880 | 25 |
| 21.8 | 0.000 | 0.000 | 0.000 | 0.000 | 0.000 | 0.000 | 0.000 | 0.000 | 0.062 | 0.000 | 0.000 | 0.000 | 822 | 10.9 |
| 22.0 | 0.000 | 0.000 | 0.000 | 0.000 | 0.000 | 0.000 | 0.000 | 0.000 | 0.001 | 0.000 | 0.000 | 0.000 | 199 | 2.65 |
| 33.4 | 0.000 | 0.004 | 0.000 | 0.000 | 0.000 | 0.000 | 0.000 | 0.000 | 0.000 | 0.000 | 0.000 | 0.000 | 242 | 3.41 |
| 33.6 | 0.000 | 0.169 | 0.000 | 0.000 | 0.000 | 0.000 | 0.000 | 0.000 | 0.000 | 0.000 | 0.000 | 0.000 | 944 | 13.3 |
| 33.8 | 0.000 | 1.371 | 0.000 | 0.000 | 0.002 | 0.002 | 0.000 | 0.000 | 0.000 | 0.000 | 0.000 | 0.000 | 2100 | 29.6 |
| 34.0 | 0.000 | 1.875 | 0.000 | 0.000 | 0.003 | 0.002 | 0.000 | 0.000 | 0.000 | 0.000 | 0.000 | 0.000 | 2880 | 40.5 |

The peaks at 1.5 keV are below. A peak's place in LAK is the energy that has the same share of the electrons above it.

| Phase | Binding energy (eV) | In LAK (eV) | Height (b/eV per atom) | Made of |
| --- | --- | --- | --- | --- |
| F1-1 | 0.4 ± <0.1 | 0.4 | 1520 | Br p 98% |
| F1-1 | 1.9 ± <0.1 | 1.9 | 1180 | Br p 94% |
| F1-1 | 6.2 ± 0.1 | 6.1 | 103 | Sn s 46%, Br p 36%, Br s 18% |
| F1-1 | 13.5 ± <0.1 | 13.5 | 2250 | Br s 96% |
| F1-1 | 16.6 ± 0.1 | 16.7 | 1060 | Pb d 99% |
| F1-1 | 21.4 ± 0.1 | 21.5 | 2410 | Sn d 100% |

### TiBr4, a competing phase

In r²SCAN, on a 5×4×4 mesh, the highest filled level is at 0.2587 eV. The settings and the last cycles are below, and then, as a sample of VASP's projections, those of the highest filled band at the first k-point. The atoms are 2 Ti, 8 Br, in that order.

```
ENCUT = 500
ISMEAR = 0
SIGMA = 0.03
METAGGA = R2SCAN
LORBIT = 1
RWIGS = 1.45 1.2

       N       E                     dE             d eps       ncg     rms          rms(c)
DAV:  11    -0.149927451793E+03   -0.14343E-05   -0.10361E-04  2788   0.492E-02    0.195E-02
DAV:  12    -0.149927443928E+03    0.78648E-05   -0.40398E-06  1988   0.671E-02
   1 F= -.14992744E+03 E0= -.14992744E+03  d E =-.126367E-13

band    40 # energy    0.25865587 # occ.  2.00000000
ion      s     py     pz     px    dxy    dyz    dz2    dxz  x2-y2  fy3x2   fxyz   fyz2    fz3   fxz2   fzx2    fx3    tot
    1  0.000  0.000  0.001  0.000  0.002  0.000  0.000  0.000  0.000  0.000  0.000  0.000  0.000  0.001  0.000  0.003  0.008
    2  0.000  0.000  0.001  0.000  0.002  0.000  0.000  0.000  0.000  0.000  0.000  0.000  0.000  0.001  0.000  0.003  0.008
    3  0.000  0.019  0.006  0.005  0.000  0.000  0.000  0.000  0.000  0.000  0.000  0.000  0.000  0.000  0.000  0.000  0.030
    4  0.000  0.019  0.006  0.005  0.000  0.000  0.000  0.000  0.000  0.000  0.000  0.000  0.000  0.000  0.000  0.000  0.030
    5  0.000  0.019  0.006  0.005  0.000  0.000  0.000  0.000  0.000  0.000  0.000  0.000  0.000  0.000  0.000  0.000  0.030
    6  0.000  0.019  0.006  0.005  0.000  0.000  0.000  0.000  0.000  0.000  0.000  0.000  0.000  0.000  0.000  0.000  0.030
    7  0.000  0.044  0.048  0.045  0.000  0.000  0.000  0.000  0.000  0.000  0.000  0.000  0.000  0.000  0.000  0.000  0.137
    8  0.000  0.044  0.048  0.045  0.000  0.000  0.000  0.000  0.000  0.000  0.000  0.000  0.000  0.000  0.000  0.000  0.137
    9  0.000  0.044  0.048  0.045  0.000  0.000  0.000  0.000  0.000  0.000  0.000  0.000  0.000  0.000  0.000  0.000  0.137
   10  0.000  0.044  0.048  0.045  0.000  0.000  0.000  0.000  0.000  0.000  0.000  0.000  0.000  0.000  0.000  0.000  0.137
tot    0.000  0.251  0.218  0.201  0.004  0.000  0.000  0.000  0.000  0.000  0.000  0.000  0.001  0.001  0.001  0.007  0.684
```

In LAK, on a 5×4×4 mesh, the highest filled level is at 0.3260 eV. The settings and the last cycles are below, and then, as a sample of VASP's projections, those of the highest filled band at the first k-point. The atoms are 2 Ti, 8 Br, in that order.

```
ENCUT = 500
ISMEAR = 0
SIGMA = 0.03
METAGGA = LAK
LORBIT = 1
RWIGS = 1.45 1.2

       N       E                     dE             d eps       ncg     rms          rms(c)
DAV:  11     0.119790093584E+03   -0.10221E-04   -0.10039E-05  1852   0.484E-02    0.147E-02
DAV:  12     0.119790098871E+03    0.52868E-05   -0.99560E-06  2084   0.106E-01
   1 F= 0.11979010E+03 E0= 0.11979010E+03  d E =-.851725E-21

band    40 # energy    0.32602598 # occ.  2.00000000
ion      s     py     pz     px    dxy    dyz    dz2    dxz  x2-y2  fy3x2   fxyz   fyz2    fz3   fxz2   fzx2    fx3    tot
    1  0.000  0.000  0.001  0.000  0.002  0.000  0.000  0.000  0.000  0.000  0.000  0.000  0.000  0.001  0.000  0.003  0.008
    2  0.000  0.000  0.001  0.000  0.002  0.000  0.000  0.000  0.000  0.000  0.000  0.000  0.000  0.001  0.000  0.003  0.008
    3  0.000  0.019  0.005  0.004  0.000  0.000  0.000  0.000  0.000  0.000  0.000  0.000  0.000  0.000  0.000  0.000  0.027
    4  0.000  0.019  0.005  0.004  0.000  0.000  0.000  0.000  0.000  0.000  0.000  0.000  0.000  0.000  0.000  0.000  0.027
    5  0.000  0.019  0.005  0.004  0.000  0.000  0.000  0.000  0.000  0.000  0.000  0.000  0.000  0.000  0.000  0.000  0.027
    6  0.000  0.019  0.005  0.004  0.000  0.000  0.000  0.000  0.000  0.000  0.000  0.000  0.000  0.000  0.000  0.000  0.027
    7  0.000  0.046  0.047  0.046  0.000  0.000  0.000  0.000  0.000  0.000  0.000  0.000  0.000  0.000  0.000  0.000  0.139
    8  0.000  0.046  0.047  0.046  0.000  0.000  0.000  0.000  0.000  0.000  0.000  0.000  0.000  0.000  0.000  0.000  0.139
    9  0.000  0.046  0.047  0.046  0.000  0.000  0.000  0.000  0.000  0.000  0.000  0.000  0.000  0.000  0.000  0.000  0.139
   10  0.000  0.046  0.047  0.046  0.000  0.000  0.000  0.000  0.000  0.000  0.000  0.000  0.000  0.000  0.000  0.000  0.139
tot    0.000  0.260  0.206  0.199  0.004  0.001  0.000  0.000  0.000  0.000  0.000  0.000  0.001  0.001  0.001  0.007  0.679
```

The filled states of r²SCAN, per eV and atom, summed from VASP's projections with a Gaussian of standard deviation 0.15 eV, and the two spectra in barns per eV and atom, are below. Rows with next to no filled states are left out.

| Binding energy (eV) | Ti s | Ti p | Ti d | Ti f | Br s | Br p | Br d | At 1.5 keV | At 6 keV |
| --- | --- | --- | --- | --- | --- | --- | --- | --- | --- |
| -0.4 | 0.000 | 0.000 | 0.000 | 0.000 | 0.000 | 0.001 | 0.000 | 29.4 | 0.796 |
| -0.2 | 0.000 | 0.000 | 0.000 | 0.000 | 0.000 | 0.022 | 0.000 | 142 | 3.85 |
| 0.0 | 0.000 | 0.001 | 0.005 | 0.002 | 0.000 | 0.227 | 0.000 | 421 | 11.4 |
| 0.2 | 0.000 | 0.004 | 0.023 | 0.008 | 0.001 | 0.724 | 0.001 | 801 | 21.6 |
| 0.4 | 0.001 | 0.007 | 0.041 | 0.010 | 0.002 | 0.962 | 0.002 | 1060 | 28.7 |
| 0.6 | 0.001 | 0.008 | 0.050 | 0.009 | 0.002 | 0.898 | 0.002 | 1120 | 30.1 |
| 0.8 | 0.001 | 0.011 | 0.059 | 0.008 | 0.003 | 0.806 | 0.002 | 1060 | 28.6 |
| 1.0 | 0.002 | 0.016 | 0.069 | 0.007 | 0.003 | 0.762 | 0.003 | 998 | 26.9 |
| 1.2 | 0.002 | 0.017 | 0.082 | 0.006 | 0.004 | 0.742 | 0.003 | 941 | 25.4 |
| 1.4 | 0.003 | 0.015 | 0.100 | 0.005 | 0.004 | 0.661 | 0.003 | 869 | 23.4 |
| 1.6 | 0.003 | 0.015 | 0.108 | 0.005 | 0.005 | 0.607 | 0.003 | 784 | 21.1 |
| 1.8 | 0.003 | 0.016 | 0.094 | 0.004 | 0.005 | 0.501 | 0.003 | 716 | 19.3 |
| 2.0 | 0.004 | 0.021 | 0.106 | 0.003 | 0.006 | 0.475 | 0.003 | 729 | 19.7 |
| 2.2 | 0.007 | 0.031 | 0.170 | 0.003 | 0.009 | 0.627 | 0.004 | 830 | 22.4 |
| 2.4 | 0.010 | 0.040 | 0.232 | 0.003 | 0.010 | 0.752 | 0.006 | 910 | 24.5 |
| 2.6 | 0.011 | 0.033 | 0.188 | 0.002 | 0.008 | 0.650 | 0.005 | 906 | 24.4 |
| 2.8 | 0.012 | 0.029 | 0.149 | 0.002 | 0.007 | 0.625 | 0.004 | 881 | 23.7 |
| 3.0 | 0.010 | 0.031 | 0.166 | 0.001 | 0.006 | 0.698 | 0.004 | 851 | 22.9 |
| 3.2 | 0.009 | 0.030 | 0.126 | 0.001 | 0.005 | 0.599 | 0.003 | 745 | 20.2 |
| 3.4 | 0.020 | 0.018 | 0.055 | 0.001 | 0.008 | 0.378 | 0.002 | 582 | 16.1 |
| 3.6 | 0.041 | 0.005 | 0.025 | 0.001 | 0.010 | 0.282 | 0.001 | 456 | 13.1 |
| 3.8 | 0.056 | 0.001 | 0.019 | 0.001 | 0.010 | 0.291 | 0.002 | 364 | 10.7 |
| 4.0 | 0.036 | 0.001 | 0.010 | 0.000 | 0.005 | 0.170 | 0.001 | 240 | 7.11 |
| 4.2 | 0.007 | 0.000 | 0.002 | 0.000 | 0.001 | 0.033 | 0.000 | 107 | 3.19 |
| 4.4 | 0.000 | 0.000 | 0.000 | 0.000 | 0.000 | 0.002 | 0.000 | 29.8 | 0.883 |
| 13.2 | 0.000 | 0.000 | 0.000 | 0.000 | 0.000 | 0.000 | 0.000 | 65.5 | 3.92 |
| 13.4 | 0.000 | 0.001 | 0.001 | 0.000 | 0.034 | 0.000 | 0.000 | 330 | 19.8 |
| 13.6 | 0.001 | 0.007 | 0.010 | 0.001 | 0.466 | 0.001 | 0.000 | 972 | 58.3 |
| 13.8 | 0.005 | 0.021 | 0.029 | 0.004 | 1.496 | 0.003 | 0.000 | 1750 | 105 |
| 14.0 | 0.007 | 0.022 | 0.025 | 0.005 | 1.758 | 0.004 | 0.000 | 2020 | 121 |
| 14.2 | 0.007 | 0.014 | 0.009 | 0.003 | 1.117 | 0.003 | 0.000 | 1590 | 95.2 |
| 14.4 | 0.007 | 0.005 | 0.002 | 0.001 | 0.447 | 0.002 | 0.000 | 960 | 57.5 |
| 14.6 | 0.010 | 0.002 | 0.001 | 0.000 | 0.330 | 0.002 | 0.000 | 558 | 33.4 |
| 14.8 | 0.009 | 0.001 | 0.000 | 0.000 | 0.249 | 0.001 | 0.000 | 334 | 20 |
| 15.0 | 0.002 | 0.000 | 0.000 | 0.000 | 0.063 | 0.000 | 0.000 | 160 | 9.6 |
| 15.2 | 0.000 | 0.000 | 0.000 | 0.000 | 0.004 | 0.000 | 0.000 | 49.5 | 2.96 |

The peaks at 1.5 keV are below. A peak's place in LAK is the energy that has the same share of the electrons above it.

| Phase | Binding energy (eV) | In LAK (eV) | Height (b/eV per atom) | Made of |
| --- | --- | --- | --- | --- |
| TiBr4 | 0.6 ± <0.1 | 0.6 | 1120 | Br p 99% |
| TiBr4 | 2.5 ± <0.1 | 2.5 | 916 | Br p 94% |
| TiBr4 | 14.0 ± <0.1 | 14.0 | 2020 | Br s 99% |

### SnBr4, a competing phase

In r²SCAN, on a 4×3×3 mesh, the highest filled level is at -1.1852 eV. The settings and the last cycles are below, and then, as a sample of VASP's projections, those of the highest filled band at the first k-point. The atoms are 16 Br, 4 Sn, in that order.

```
ENCUT = 500
ISMEAR = 0
SIGMA = 0.03
METAGGA = R2SCAN
LORBIT = 1
RWIGS = 1.2 1.39

       N       E                     dE             d eps       ncg     rms          rms(c)
DAV:  11    -0.326544467411E+03    0.44620E-06   -0.28665E-04  3376   0.104E-01    0.168E-02
DAV:  12    -0.326544460560E+03    0.68505E-05   -0.28397E-05  1848   0.126E-01
   1 F= -.32654446E+03 E0= -.32654446E+03  d E =-.184310E-12

band    84 # energy   -1.18516423 # occ.  2.00000000
ion      s     py     pz     px    dxy    dyz    dz2    dxz  x2-y2  fy3x2   fxyz   fyz2    fz3   fxz2   fzx2    fx3    tot
    1  0.000  0.000  0.020  0.050  0.000  0.000  0.000  0.000  0.000  0.000  0.000  0.000  0.000  0.000  0.000  0.000  0.071
    2  0.000  0.000  0.020  0.050  0.000  0.000  0.000  0.000  0.000  0.000  0.000  0.000  0.000  0.000  0.000  0.000  0.071
    3  0.000  0.000  0.020  0.050  0.000  0.000  0.000  0.000  0.000  0.000  0.000  0.000  0.000  0.000  0.000  0.000  0.071
    4  0.000  0.000  0.020  0.050  0.000  0.000  0.000  0.000  0.000  0.000  0.000  0.000  0.000  0.000  0.000  0.000  0.071
    5  0.000  0.001  0.004  0.012  0.000  0.000  0.000  0.000  0.000  0.000  0.000  0.000  0.000  0.000  0.000  0.000  0.018
    6  0.000  0.001  0.004  0.012  0.000  0.000  0.000  0.000  0.000  0.000  0.000  0.000  0.000  0.000  0.000  0.000  0.018
    7  0.000  0.001  0.004  0.012  0.000  0.000  0.000  0.000  0.000  0.000  0.000  0.000  0.000  0.000  0.000  0.000  0.018
    8  0.000  0.001  0.004  0.012  0.000  0.000  0.000  0.000  0.000  0.000  0.000  0.000  0.000  0.000  0.000  0.000  0.018
    9  0.000  0.000  0.012  0.007  0.000  0.000  0.000  0.000  0.000  0.000  0.000  0.000  0.000  0.000  0.000  0.000  0.019
   10  0.000  0.000  0.012  0.007  0.000  0.000  0.000  0.000  0.000  0.000  0.000  0.000  0.000  0.000  0.000  0.000  0.019
   11  0.000  0.000  0.012  0.007  0.000  0.000  0.000  0.000  0.000  0.000  0.000  0.000  0.000  0.000  0.000  0.000  0.019
   12  0.000  0.000  0.012  0.007  0.000  0.000  0.000  0.000  0.000  0.000  0.000  0.000  0.000  0.000  0.000  0.000  0.019
   13  0.000  0.002  0.029  0.021  0.000  0.000  0.000  0.000  0.000  0.000  0.000  0.000  0.000  0.000  0.000  0.000  0.052
   14  0.000  0.002  0.029  0.021  0.000  0.000  0.000  0.000  0.000  0.000  0.000  0.000  0.000  0.000  0.000  0.000  0.052
   15  0.000  0.002  0.029  0.021  0.000  0.000  0.000  0.000  0.000  0.000  0.000  0.000  0.000  0.000  0.000  0.000  0.052
   16  0.000  0.002  0.029  0.021  0.000  0.000  0.000  0.000  0.000  0.000  0.000  0.000  0.000  0.000  0.000  0.000  0.052
   17  0.000  0.000  0.000  0.000  0.000  0.000  0.001  0.002  0.000  0.000  0.000  0.000  0.000  0.000  0.000  0.000  0.004
   18  0.000  0.000  0.000  0.000  0.000  0.000  0.001  0.002  0.000  0.000  0.000  0.000  0.000  0.000  0.000  0.000  0.004
   19  0.000  0.000  0.000  0.000  0.000  0.000  0.001  0.002  0.000  0.000  0.000  0.000  0.000  0.000  0.000  0.000  0.004
   20  0.000  0.000  0.000  0.000  0.000  0.000  0.001  0.002  0.000  0.000  0.000  0.000  0.000  0.000  0.000  0.000  0.004
tot    0.000  0.013  0.264  0.363  0.000  0.000  0.003  0.008  0.001  0.001  0.001  0.000  0.000  0.001  0.001  0.000  0.656
```

In LAK, on a 4×3×3 mesh, the highest filled level is at -1.1506 eV. The settings and the last cycles are below, and then, as a sample of VASP's projections, those of the highest filled band at the first k-point. The atoms are 16 Br, 4 Sn, in that order.

```
ENCUT = 500
ISMEAR = 0
SIGMA = 0.03
METAGGA = LAK
LORBIT = 1
RWIGS = 1.2 1.39

       N       E                     dE             d eps       ncg     rms          rms(c)
DAV:   7     0.376410188814E+03    0.17429E-03   -0.57734E-04  4768   0.176E-01    0.175E-02
DAV:   8     0.376410170797E+03   -0.18018E-04   -0.21706E-05  2712   0.790E-02
   1 F= 0.37641017E+03 E0= 0.37641017E+03  d E =-.537373E-13

band    84 # energy   -1.15058297 # occ.  2.00000000
ion      s     py     pz     px    dxy    dyz    dz2    dxz  x2-y2  fy3x2   fxyz   fyz2    fz3   fxz2   fzx2    fx3    tot
    1  0.000  0.000  0.019  0.049  0.000  0.000  0.000  0.000  0.000  0.000  0.000  0.000  0.000  0.000  0.000  0.000  0.069
    2  0.000  0.000  0.019  0.049  0.000  0.000  0.000  0.000  0.000  0.000  0.000  0.000  0.000  0.000  0.000  0.000  0.069
    3  0.000  0.000  0.019  0.049  0.000  0.000  0.000  0.000  0.000  0.000  0.000  0.000  0.000  0.000  0.000  0.000  0.069
    4  0.000  0.000  0.019  0.049  0.000  0.000  0.000  0.000  0.000  0.000  0.000  0.000  0.000  0.000  0.000  0.000  0.069
    5  0.000  0.001  0.004  0.013  0.000  0.000  0.000  0.000  0.000  0.000  0.000  0.000  0.000  0.000  0.000  0.000  0.018
    6  0.000  0.001  0.004  0.013  0.000  0.000  0.000  0.000  0.000  0.000  0.000  0.000  0.000  0.000  0.000  0.000  0.018
    7  0.000  0.001  0.004  0.013  0.000  0.000  0.000  0.000  0.000  0.000  0.000  0.000  0.000  0.000  0.000  0.000  0.018
    8  0.000  0.001  0.004  0.013  0.000  0.000  0.000  0.000  0.000  0.000  0.000  0.000  0.000  0.000  0.000  0.000  0.018
    9  0.000  0.000  0.012  0.009  0.000  0.000  0.000  0.000  0.000  0.000  0.000  0.000  0.000  0.000  0.000  0.000  0.022
   10  0.000  0.000  0.012  0.009  0.000  0.000  0.000  0.000  0.000  0.000  0.000  0.000  0.000  0.000  0.000  0.000  0.022
   11  0.000  0.000  0.012  0.009  0.000  0.000  0.000  0.000  0.000  0.000  0.000  0.000  0.000  0.000  0.000  0.000  0.022
   12  0.000  0.000  0.012  0.009  0.000  0.000  0.000  0.000  0.000  0.000  0.000  0.000  0.000  0.000  0.000  0.000  0.022
   13  0.000  0.001  0.028  0.021  0.000  0.000  0.000  0.000  0.000  0.000  0.000  0.000  0.000  0.000  0.000  0.000  0.051
   14  0.000  0.001  0.028  0.021  0.000  0.000  0.000  0.000  0.000  0.000  0.000  0.000  0.000  0.000  0.000  0.000  0.051
   15  0.000  0.001  0.028  0.021  0.000  0.000  0.000  0.000  0.000  0.000  0.000  0.000  0.000  0.000  0.000  0.000  0.051
   16  0.000  0.001  0.028  0.021  0.000  0.000  0.000  0.000  0.000  0.000  0.000  0.000  0.000  0.000  0.000  0.000  0.051
   17  0.000  0.000  0.000  0.000  0.000  0.000  0.001  0.002  0.000  0.000  0.000  0.000  0.000  0.000  0.000  0.000  0.004
   18  0.000  0.000  0.000  0.000  0.000  0.000  0.001  0.002  0.000  0.000  0.000  0.000  0.000  0.000  0.000  0.000  0.004
   19  0.000  0.000  0.000  0.000  0.000  0.000  0.001  0.002  0.000  0.000  0.000  0.000  0.000  0.000  0.000  0.000  0.004
   20  0.000  0.000  0.000  0.000  0.000  0.000  0.001  0.002  0.000  0.000  0.000  0.000  0.000  0.000  0.000  0.000  0.004
tot    0.000  0.011  0.256  0.371  0.000  0.000  0.003  0.009  0.001  0.001  0.001  0.000  0.000  0.001  0.001  0.000  0.655
```

The filled states of r²SCAN, per eV and atom, summed from VASP's projections with a Gaussian of standard deviation 0.15 eV, and the two spectra in barns per eV and atom, are below. Rows with next to no filled states are left out.

| Binding energy (eV) | Br s | Br p | Br d | Sn s | Sn p | Sn d | Sn f | At 1.5 keV | At 6 keV |
| --- | --- | --- | --- | --- | --- | --- | --- | --- | --- |
| -0.4 | 0.000 | 0.003 | 0.000 | 0.000 | 0.000 | 0.000 | 0.000 | 98.7 | 2.64 |
| -0.2 | 0.000 | 0.098 | 0.000 | 0.000 | 0.000 | 0.001 | 0.000 | 404 | 10.8 |
| 0.0 | 0.000 | 0.715 | 0.000 | 0.000 | 0.001 | 0.006 | 0.004 | 1000 | 26.8 |
| 0.2 | 0.001 | 1.524 | 0.001 | 0.000 | 0.002 | 0.013 | 0.008 | 1600 | 42.8 |
| 0.4 | 0.002 | 1.561 | 0.001 | 0.001 | 0.004 | 0.015 | 0.007 | 1810 | 48.4 |
| 0.6 | 0.003 | 1.233 | 0.001 | 0.001 | 0.005 | 0.015 | 0.005 | 1650 | 44.2 |
| 0.8 | 0.004 | 1.002 | 0.001 | 0.002 | 0.008 | 0.014 | 0.004 | 1410 | 37.8 |
| 1.0 | 0.005 | 0.906 | 0.001 | 0.002 | 0.011 | 0.015 | 0.003 | 1230 | 33.1 |
| 1.2 | 0.005 | 0.804 | 0.001 | 0.002 | 0.011 | 0.015 | 0.002 | 1090 | 29.3 |
| 1.4 | 0.005 | 0.738 | 0.000 | 0.001 | 0.009 | 0.015 | 0.002 | 909 | 24.3 |
| 1.6 | 0.003 | 0.498 | 0.000 | 0.001 | 0.004 | 0.011 | 0.001 | 621 | 16.5 |
| 1.8 | 0.001 | 0.125 | 0.000 | 0.000 | 0.001 | 0.003 | 0.000 | 305 | 8.14 |
| 2.0 | 0.000 | 0.009 | 0.000 | 0.000 | 0.000 | 0.000 | 0.000 | 140 | 3.9 |
| 2.2 | 0.001 | 0.034 | 0.000 | 0.000 | 0.009 | 0.001 | 0.000 | 232 | 6.92 |
| 2.4 | 0.008 | 0.296 | 0.002 | 0.000 | 0.078 | 0.005 | 0.000 | 572 | 17.2 |
| 2.6 | 0.020 | 0.725 | 0.006 | 0.000 | 0.190 | 0.010 | 0.001 | 963 | 29 |
| 2.8 | 0.022 | 0.849 | 0.006 | 0.000 | 0.219 | 0.011 | 0.001 | 1090 | 33 |
| 3.0 | 0.014 | 0.607 | 0.004 | 0.000 | 0.155 | 0.007 | 0.000 | 852 | 25.7 |
| 3.2 | 0.004 | 0.193 | 0.001 | 0.000 | 0.049 | 0.002 | 0.000 | 446 | 13.5 |
| 3.4 | 0.000 | 0.018 | 0.000 | 0.000 | 0.005 | 0.000 | 0.000 | 150 | 4.51 |
| 5.8 | 0.004 | 0.009 | 0.000 | 0.015 | 0.000 | 0.000 | 0.000 | 147 | 7.66 |
| 6.0 | 0.045 | 0.102 | 0.004 | 0.178 | 0.000 | 0.000 | 0.001 | 355 | 18.5 |
| 6.2 | 0.096 | 0.222 | 0.008 | 0.386 | 0.000 | 0.000 | 0.001 | 467 | 24.4 |
| 6.4 | 0.038 | 0.087 | 0.003 | 0.151 | 0.000 | 0.000 | 0.000 | 335 | 17.5 |
| 6.6 | 0.003 | 0.006 | 0.000 | 0.011 | 0.000 | 0.000 | 0.000 | 131 | 6.82 |
| 13.0 | 0.002 | 0.000 | 0.000 | 0.000 | 0.000 | 0.000 | 0.000 | 144 | 8.37 |
| 13.2 | 0.091 | 0.000 | 0.000 | 0.000 | 0.002 | 0.002 | 0.000 | 634 | 36.8 |
| 13.4 | 0.992 | 0.003 | 0.000 | 0.000 | 0.019 | 0.017 | 0.001 | 1550 | 90 |
| 13.6 | 2.194 | 0.006 | 0.000 | 0.001 | 0.042 | 0.038 | 0.001 | 2120 | 123 |
| 13.8 | 1.063 | 0.003 | 0.000 | 0.002 | 0.020 | 0.018 | 0.001 | 1730 | 101 |
| 14.0 | 0.314 | 0.003 | 0.000 | 0.020 | 0.002 | 0.002 | 0.001 | 1070 | 63.2 |
| 14.2 | 0.626 | 0.008 | 0.000 | 0.060 | 0.000 | 0.000 | 0.003 | 779 | 46.8 |
| 14.4 | 0.422 | 0.005 | 0.000 | 0.040 | 0.000 | 0.000 | 0.002 | 559 | 33.7 |
| 14.6 | 0.072 | 0.001 | 0.000 | 0.007 | 0.000 | 0.000 | 0.000 | 265 | 16 |
| 14.8 | 0.003 | 0.000 | 0.000 | 0.000 | 0.000 | 0.000 | 0.000 | 73.3 | 4.44 |
| 20.8 | 0.000 | 0.000 | 0.000 | 0.000 | 0.000 | 0.002 | 0.000 | 519 | 6.85 |
| 21.0 | 0.000 | 0.000 | 0.000 | 0.000 | 0.000 | 0.110 | 0.000 | 2540 | 33.5 |
| 21.2 | 0.002 | 0.001 | 0.000 | 0.000 | 0.000 | 1.510 | 0.000 | 6940 | 91.8 |
| 21.4 | 0.015 | 0.005 | 0.001 | 0.000 | 0.000 | 4.534 | 0.000 | 10700 | 141 |
| 21.6 | 0.015 | 0.005 | 0.001 | 0.000 | 0.000 | 3.134 | 0.000 | 9210 | 122 |
| 21.8 | 0.002 | 0.001 | 0.000 | 0.000 | 0.000 | 0.454 | 0.000 | 4440 | 58.9 |
| 22.0 | 0.000 | 0.000 | 0.000 | 0.000 | 0.000 | 0.012 | 0.000 | 1190 | 15.8 |

The peaks at 1.5 keV are below. A peak's place in LAK is the energy that has the same share of the electrons above it.

| Phase | Binding energy (eV) | In LAK (eV) | Height (b/eV per atom) | Made of |
| --- | --- | --- | --- | --- |
| SnBr4 | 0.4 ± <0.1 | 0.4 | 1810 | Br p 97% |
| SnBr4 | 2.8 ± <0.1 | 2.8 | 1090 | Br p 79%, Sn p 16% |
| SnBr4 | 6.2 ± 0.1 | 6.1 | 467 | Sn s 46%, Br p 36%, Br s 18% |
| SnBr4 | 13.6 ± <0.1 | 13.6 | 2120 | Br s 94% |
| SnBr4 | 21.4 ± 0.1 | 21.5 | 10700 | Sn d 100% |

### PbBr2, a competing phase

In r²SCAN, on a 6×4×3 mesh, the highest filled level is at 0.5542 eV. The settings and the last cycles are below, and then, as a sample of VASP's projections, those of the highest filled band at the first k-point. The atoms are 8 Br, 4 Pb, in that order.

```
ENCUT = 500
ISMEAR = 0
SIGMA = 0.03
METAGGA = R2SCAN
LORBIT = 1
RWIGS = 1.2 1.45

       N       E                     dE             d eps       ncg     rms          rms(c)
DAV:   5    -0.343004797214E+03   -0.32174E-03   -0.72105E-04  4912   0.243E-01    0.163E-02
DAV:   6    -0.343004794974E+03    0.22392E-05   -0.22746E-05  2904   0.788E-02
   1 F= -.34300479E+03 E0= -.34300479E+03  d E =-.555310E-23

band    60 # energy    0.35278323 # occ.  2.00000000
ion      s     py     pz     px    dxy    dyz    dz2    dxz  x2-y2  fy3x2   fxyz   fyz2    fz3   fxz2   fzx2    fx3    tot
    1  0.000  0.000  0.028  0.004  0.000  0.000  0.000  0.000  0.000  0.000  0.000  0.000  0.000  0.000  0.000  0.000  0.032
    2  0.000  0.000  0.028  0.004  0.000  0.000  0.000  0.000  0.000  0.000  0.000  0.000  0.000  0.000  0.000  0.000  0.032
    3  0.000  0.000  0.028  0.004  0.000  0.000  0.000  0.000  0.000  0.000  0.000  0.000  0.000  0.000  0.000  0.000  0.032
    4  0.000  0.000  0.028  0.004  0.000  0.000  0.000  0.000  0.000  0.000  0.000  0.000  0.000  0.000  0.000  0.000  0.032
    5  0.000  0.000  0.103  0.000  0.000  0.000  0.000  0.000  0.000  0.000  0.000  0.000  0.000  0.000  0.000  0.000  0.104
    6  0.000  0.000  0.103  0.000  0.000  0.000  0.000  0.000  0.000  0.000  0.000  0.000  0.000  0.000  0.000  0.000  0.104
    7  0.000  0.000  0.103  0.000  0.000  0.000  0.000  0.000  0.000  0.000  0.000  0.000  0.000  0.000  0.000  0.000  0.104
    8  0.000  0.000  0.103  0.000  0.000  0.000  0.000  0.000  0.000  0.000  0.000  0.000  0.000  0.000  0.000  0.000  0.104
    9  0.028  0.000  0.001  0.000  0.000  0.000  0.000  0.000  0.000  0.000  0.000  0.000  0.000  0.000  0.000  0.000  0.031
   10  0.028  0.000  0.001  0.000  0.000  0.000  0.000  0.000  0.000  0.000  0.000  0.000  0.000  0.000  0.000  0.000  0.031
   11  0.028  0.000  0.001  0.000  0.000  0.000  0.000  0.000  0.000  0.000  0.000  0.000  0.000  0.000  0.000  0.000  0.031
   12  0.028  0.000  0.001  0.000  0.000  0.000  0.000  0.000  0.000  0.000  0.000  0.000  0.000  0.000  0.000  0.000  0.031
tot    0.114  0.000  0.532  0.018  0.000  0.000  0.000  0.000  0.000  0.000  0.000  0.000  0.002  0.001  0.000  0.001  0.668
```

In LAK, on a 6×4×3 mesh, the highest filled level is at 0.6701 eV. The settings and the last cycles are below, and then, as a sample of VASP's projections, those of the highest filled band at the first k-point. The atoms are 8 Br, 4 Pb, in that order.

```
ENCUT = 500
ISMEAR = 0
SIGMA = 0.03
METAGGA = LAK
LORBIT = 1
RWIGS = 1.2 1.45

       N       E                     dE             d eps       ncg     rms          rms(c)
DAV:   6     0.343863329546E+03   -0.17925E-04   -0.29471E-04  5080   0.134E-01    0.226E-02
DAV:   7     0.343863330478E+03    0.93206E-06   -0.68217E-05  3736   0.631E-02
   1 F= 0.34386333E+03 E0= 0.34386333E+03  d E =-.882081E-67

band    60 # energy    0.47377369 # occ.  2.00000000
ion      s     py     pz     px    dxy    dyz    dz2    dxz  x2-y2  fy3x2   fxyz   fyz2    fz3   fxz2   fzx2    fx3    tot
    1  0.000  0.000  0.028  0.004  0.000  0.000  0.000  0.000  0.000  0.000  0.000  0.000  0.000  0.000  0.000  0.000  0.032
    2  0.000  0.000  0.028  0.004  0.000  0.000  0.000  0.000  0.000  0.000  0.000  0.000  0.000  0.000  0.000  0.000  0.032
    3  0.000  0.000  0.028  0.004  0.000  0.000  0.000  0.000  0.000  0.000  0.000  0.000  0.000  0.000  0.000  0.000  0.032
    4  0.000  0.000  0.028  0.004  0.000  0.000  0.000  0.000  0.000  0.000  0.000  0.000  0.000  0.000  0.000  0.000  0.032
    5  0.000  0.000  0.104  0.000  0.000  0.000  0.000  0.000  0.000  0.000  0.000  0.000  0.000  0.000  0.000  0.000  0.104
    6  0.000  0.000  0.104  0.000  0.000  0.000  0.000  0.000  0.000  0.000  0.000  0.000  0.000  0.000  0.000  0.000  0.104
    7  0.000  0.000  0.104  0.000  0.000  0.000  0.000  0.000  0.000  0.000  0.000  0.000  0.000  0.000  0.000  0.000  0.104
    8  0.000  0.000  0.104  0.000  0.000  0.000  0.000  0.000  0.000  0.000  0.000  0.000  0.000  0.000  0.000  0.000  0.104
    9  0.028  0.000  0.001  0.000  0.000  0.000  0.000  0.000  0.000  0.000  0.000  0.000  0.000  0.000  0.000  0.000  0.030
   10  0.028  0.000  0.001  0.000  0.000  0.000  0.000  0.000  0.000  0.000  0.000  0.000  0.000  0.000  0.000  0.000  0.030
   11  0.028  0.000  0.001  0.000  0.000  0.000  0.000  0.000  0.000  0.000  0.000  0.000  0.000  0.000  0.000  0.000  0.030
   12  0.028  0.000  0.001  0.000  0.000  0.000  0.000  0.000  0.000  0.000  0.000  0.000  0.000  0.000  0.000  0.000  0.030
tot    0.112  0.000  0.530  0.019  0.000  0.000  0.000  0.000  0.000  0.000  0.000  0.000  0.002  0.001  0.000  0.001  0.665
```

The filled states of r²SCAN, per eV and atom, summed from VASP's projections with a Gaussian of standard deviation 0.15 eV, and the two spectra in barns per eV and atom, are below. Rows with next to no filled states are left out.

| Binding energy (eV) | Br s | Br p | Pb s | Pb p | Pb d | At 1.5 keV | At 6 keV |
| --- | --- | --- | --- | --- | --- | --- | --- |
| -0.4 | 0.000 | 0.003 | 0.000 | 0.000 | 0.000 | 65.1 | 2 |
| -0.2 | 0.000 | 0.069 | 0.007 | 0.001 | 0.000 | 253 | 7.76 |
| 0.0 | 0.000 | 0.417 | 0.042 | 0.004 | 0.002 | 613 | 18.8 |
| 0.2 | 0.001 | 0.821 | 0.078 | 0.010 | 0.005 | 1020 | 31.2 |
| 0.4 | 0.002 | 1.005 | 0.076 | 0.017 | 0.008 | 1320 | 39.9 |
| 0.6 | 0.002 | 1.145 | 0.064 | 0.024 | 0.011 | 1440 | 43.3 |
| 0.8 | 0.002 | 1.078 | 0.051 | 0.027 | 0.011 | 1370 | 40.8 |
| 1.0 | 0.002 | 0.817 | 0.037 | 0.024 | 0.009 | 1150 | 34.2 |
| 1.2 | 0.002 | 0.613 | 0.027 | 0.027 | 0.007 | 910 | 27.4 |
| 1.4 | 0.003 | 0.491 | 0.018 | 0.030 | 0.005 | 757 | 23.1 |
| 1.6 | 0.004 | 0.486 | 0.014 | 0.038 | 0.005 | 689 | 21.2 |
| 1.8 | 0.005 | 0.461 | 0.012 | 0.041 | 0.005 | 656 | 20.3 |
| 2.0 | 0.005 | 0.433 | 0.009 | 0.042 | 0.005 | 629 | 19.6 |
| 2.2 | 0.005 | 0.429 | 0.006 | 0.046 | 0.004 | 609 | 19 |
| 2.4 | 0.004 | 0.403 | 0.004 | 0.046 | 0.003 | 605 | 18.9 |
| 2.6 | 0.005 | 0.435 | 0.004 | 0.052 | 0.004 | 618 | 19.4 |
| 2.8 | 0.005 | 0.468 | 0.004 | 0.058 | 0.004 | 607 | 19.1 |
| 3.0 | 0.004 | 0.406 | 0.003 | 0.054 | 0.003 | 505 | 15.9 |
| 3.2 | 0.002 | 0.210 | 0.001 | 0.030 | 0.001 | 318 | 10 |
| 3.4 | 0.000 | 0.048 | 0.000 | 0.007 | 0.000 | 139 | 4.41 |
| 3.6 | 0.000 | 0.004 | 0.000 | 0.001 | 0.000 | 40 | 1.27 |
| 5.6 | 0.000 | 0.000 | 0.001 | 0.000 | 0.000 | 5.51 | 0.397 |
| 5.8 | 0.001 | 0.000 | 0.008 | 0.000 | 0.000 | 20.3 | 1.46 |
| 6.0 | 0.005 | 0.002 | 0.039 | 0.000 | 0.000 | 51.5 | 3.69 |
| 6.2 | 0.009 | 0.005 | 0.085 | 0.000 | 0.000 | 101 | 7.19 |
| 6.4 | 0.012 | 0.010 | 0.133 | 0.000 | 0.000 | 177 | 12.5 |
| 6.6 | 0.018 | 0.023 | 0.249 | 0.000 | 0.000 | 291 | 20.6 |
| 6.8 | 0.021 | 0.044 | 0.419 | 0.000 | 0.000 | 415 | 29.2 |
| 7.0 | 0.018 | 0.065 | 0.571 | 0.000 | 0.000 | 449 | 31.5 |
| 7.2 | 0.007 | 0.041 | 0.346 | 0.000 | 0.000 | 330 | 23.1 |
| 7.4 | 0.001 | 0.008 | 0.067 | 0.000 | 0.000 | 153 | 10.7 |
| 7.6 | 0.000 | 0.000 | 0.003 | 0.000 | 0.000 | 42.7 | 2.99 |
| 13.0 | 0.016 | 0.000 | 0.000 | 0.000 | 0.001 | 225 | 13.2 |
| 13.2 | 0.262 | 0.000 | 0.000 | 0.000 | 0.009 | 722 | 42.3 |
| 13.4 | 1.078 | 0.000 | 0.002 | 0.002 | 0.039 | 1400 | 81.9 |
| 13.6 | 1.369 | 0.000 | 0.004 | 0.004 | 0.046 | 1720 | 101 |
| 13.8 | 0.998 | 0.001 | 0.007 | 0.004 | 0.024 | 1500 | 88.8 |
| 14.0 | 0.641 | 0.001 | 0.010 | 0.003 | 0.010 | 1030 | 61.2 |
| 14.2 | 0.333 | 0.000 | 0.009 | 0.001 | 0.003 | 582 | 34.8 |
| 14.4 | 0.116 | 0.000 | 0.004 | 0.000 | 0.001 | 264 | 15.8 |
| 14.6 | 0.017 | 0.000 | 0.001 | 0.000 | 0.000 | 88.1 | 5.31 |
| 14.8 | 0.001 | 0.000 | 0.000 | 0.000 | 0.000 | 19.9 | 1.2 |
| 15.6 | 0.000 | 0.000 | 0.000 | 0.000 | 0.006 | 1480 | 59 |
| 15.8 | 0.001 | 0.000 | 0.000 | 0.000 | 0.368 | 6420 | 256 |
| 16.0 | 0.015 | 0.001 | 0.000 | 0.000 | 4.171 | 15100 | 601 |
| 16.2 | 0.041 | 0.002 | 0.000 | 0.000 | 8.331 | 19300 | 768 |
| 16.4 | 0.020 | 0.001 | 0.000 | 0.000 | 2.967 | 13400 | 533 |
| 16.6 | 0.002 | 0.000 | 0.000 | 0.000 | 0.190 | 5060 | 201 |
| 16.8 | 0.000 | 0.000 | 0.000 | 0.000 | 0.002 | 1040 | 41.4 |

The peaks at 1.5 keV are below. A peak's place in LAK is the energy that has the same share of the electrons above it.

| Phase | Binding energy (eV) | In LAK (eV) | Height (b/eV per atom) | Made of |
| --- | --- | --- | --- | --- |
| PbBr2 | 0.6 ± <0.1 | 0.6 | 1440 | Br p 92% |
| PbBr2 | 6.9 ± 0.1 | 6.8 | 450 | Pb s 81%, Br p 13% |
| PbBr2 | 13.6 ± <0.1 | 13.6 | 1720 | Br s 92% |
| PbBr2 | 16.2 ± 0.1 | 16.3 | 19300 | Pb d 100% |

### Br2, a competing phase

In r²SCAN, on a 8×8×3 mesh, the highest filled level is at 0.1203 eV. The settings and the last cycles are below, and then, as a sample of VASP's projections, those of the highest filled band at the first k-point. The atoms are 4 Br, in that order.

```
ENCUT = 500
ISMEAR = 0
SIGMA = 0.03
METAGGA = R2SCAN
LORBIT = 1
RWIGS = 1.2

       N       E                     dE             d eps       ncg     rms          rms(c)
DAV:   5    -0.530243249684E+02   -0.22498E-04   -0.50672E-05  2480   0.471E-02    0.686E-03
DAV:   6    -0.530243248727E+02    0.95720E-07   -0.18817E-06  1784   0.752E-03
   1 F= -.53024325E+02 E0= -.53024325E+02  d E =-.504443E-12

band    14 # energy    0.12029556 # occ.  2.00000000
ion      s     py     pz     px    dxy    dyz    dz2    dxz  x2-y2    tot
    1  0.000  0.000  0.000  0.167  0.000  0.000  0.000  0.000  0.000  0.168
    2  0.000  0.000  0.000  0.167  0.000  0.000  0.000  0.000  0.000  0.168
    3  0.000  0.000  0.000  0.167  0.000  0.000  0.000  0.000  0.000  0.168
    4  0.000  0.000  0.000  0.167  0.000  0.000  0.000  0.000  0.000  0.168
tot    0.000  0.000  0.000  0.670  0.001  0.000  0.000  0.001  0.000  0.671
```

In LAK, on a 8×8×3 mesh, the highest filled level is at 0.1478 eV. The settings and the last cycles are below, and then, as a sample of VASP's projections, those of the highest filled band at the first k-point. The atoms are 4 Br, in that order.

```
ENCUT = 500
ISMEAR = 0
SIGMA = 0.03
METAGGA = LAK
LORBIT = 1
RWIGS = 1.2

       N       E                     dE             d eps       ncg     rms          rms(c)
DAV:   6     0.699744120922E+02   -0.10444E-04   -0.12018E-05  2592   0.224E-02    0.493E-03
DAV:   7     0.699744082303E+02   -0.38619E-05   -0.26416E-06  1488   0.104E-02
   1 F= 0.69974408E+02 E0= 0.69974408E+02  d E =-.669132E-16

band    14 # energy    0.14778900 # occ.  2.00000000
ion      s     py     pz     px    dxy    dyz    dz2    dxz  x2-y2    tot
    1  0.000  0.000  0.000  0.167  0.000  0.000  0.000  0.000  0.000  0.167
    2  0.000  0.000  0.000  0.167  0.000  0.000  0.000  0.000  0.000  0.167
    3  0.000  0.000  0.000  0.167  0.000  0.000  0.000  0.000  0.000  0.167
    4  0.000  0.000  0.000  0.167  0.000  0.000  0.000  0.000  0.000  0.167
tot    0.000  0.000  0.000  0.667  0.001  0.000  0.000  0.001  0.000  0.668
```

The filled states of r²SCAN, per eV and atom, summed from VASP's projections with a Gaussian of standard deviation 0.15 eV, and the two spectra in barns per eV and atom, are below. Rows with next to no filled states are left out.

| Binding energy (eV) | Br s | Br p | Br d | At 1.5 keV | At 6 keV |
| --- | --- | --- | --- | --- | --- |
| -0.4 | 0.000 | 0.001 | 0.000 | 30.1 | 0.822 |
| -0.2 | 0.000 | 0.022 | 0.000 | 149 | 4.07 |
| 0.0 | 0.002 | 0.228 | 0.001 | 457 | 12.5 |
| 0.2 | 0.005 | 0.787 | 0.005 | 902 | 24.6 |
| 0.4 | 0.007 | 1.154 | 0.007 | 1220 | 33.3 |
| 0.6 | 0.007 | 1.026 | 0.008 | 1250 | 34.3 |
| 0.8 | 0.009 | 0.860 | 0.008 | 1120 | 30.8 |
| 1.0 | 0.010 | 0.750 | 0.008 | 964 | 26.6 |
| 1.2 | 0.011 | 0.635 | 0.008 | 801 | 22.1 |
| 1.4 | 0.008 | 0.474 | 0.005 | 640 | 17.7 |
| 1.6 | 0.004 | 0.331 | 0.003 | 559 | 15.4 |
| 1.8 | 0.003 | 0.436 | 0.004 | 634 | 17.4 |
| 2.0 | 0.005 | 0.689 | 0.007 | 792 | 21.7 |
| 2.2 | 0.006 | 0.751 | 0.008 | 875 | 24 |
| 2.4 | 0.007 | 0.665 | 0.007 | 842 | 23.1 |
| 2.6 | 0.008 | 0.579 | 0.007 | 760 | 21 |
| 2.8 | 0.009 | 0.513 | 0.007 | 691 | 19.1 |
| 3.0 | 0.011 | 0.513 | 0.006 | 639 | 17.8 |
| 3.2 | 0.009 | 0.440 | 0.005 | 582 | 16.2 |
| 3.4 | 0.008 | 0.418 | 0.004 | 507 | 14.1 |
| 3.6 | 0.006 | 0.321 | 0.003 | 402 | 11.2 |
| 3.8 | 0.006 | 0.190 | 0.002 | 292 | 8.24 |
| 4.0 | 0.007 | 0.136 | 0.001 | 238 | 6.84 |
| 4.2 | 0.011 | 0.164 | 0.002 | 266 | 7.78 |
| 4.4 | 0.018 | 0.278 | 0.003 | 344 | 10.1 |
| 4.6 | 0.017 | 0.290 | 0.003 | 443 | 12.8 |
| 4.8 | 0.018 | 0.397 | 0.005 | 591 | 16.9 |
| 5.0 | 0.025 | 0.679 | 0.008 | 723 | 20.5 |
| 5.2 | 0.018 | 0.630 | 0.008 | 664 | 18.7 |
| 5.4 | 0.006 | 0.283 | 0.003 | 415 | 11.6 |
| 5.6 | 0.001 | 0.051 | 0.001 | 169 | 4.73 |
| 5.8 | 0.000 | 0.002 | 0.000 | 43.7 | 1.22 |
| 12.6 | 0.007 | 0.000 | 0.000 | 63.6 | 3.82 |
| 12.8 | 0.081 | 0.001 | 0.000 | 214 | 12.8 |
| 13.0 | 0.300 | 0.003 | 0.000 | 489 | 29.4 |
| 13.2 | 0.601 | 0.007 | 0.001 | 823 | 49.4 |
| 13.4 | 0.776 | 0.010 | 0.001 | 1090 | 65.6 |
| 13.6 | 0.962 | 0.014 | 0.001 | 1170 | 70.4 |
| 13.8 | 0.745 | 0.012 | 0.001 | 956 | 57.3 |
| 14.0 | 0.298 | 0.005 | 0.000 | 557 | 33.3 |
| 14.2 | 0.080 | 0.001 | 0.000 | 229 | 13.7 |
| 14.4 | 0.009 | 0.000 | 0.000 | 66.2 | 3.96 |
| 15.4 | 0.001 | 0.000 | 0.000 | 67.6 | 4.01 |
| 15.6 | 0.047 | 0.002 | 0.000 | 305 | 18.1 |
| 15.8 | 0.445 | 0.016 | 0.003 | 816 | 48.5 |
| 16.0 | 1.204 | 0.039 | 0.007 | 1320 | 78.7 |
| 16.2 | 1.124 | 0.033 | 0.007 | 1350 | 80.5 |
| 16.4 | 0.578 | 0.015 | 0.003 | 920 | 54.8 |
| 16.6 | 0.188 | 0.004 | 0.001 | 435 | 25.9 |
| 16.8 | 0.025 | 0.001 | 0.000 | 143 | 8.51 |
| 17.0 | 0.001 | 0.000 | 0.000 | 31.1 | 1.86 |

The peaks at 1.5 keV are below. A peak's place in LAK is the energy that has the same share of the electrons above it.

| Phase | Binding energy (eV) | In LAK (eV) | Height (b/eV per atom) | Made of |
| --- | --- | --- | --- | --- |
| Br2 | 0.5 ± <0.1 | 0.5 | 1270 | Br p 99% |
| Br2 | 2.2 ± <0.1 | 2.2 | 875 | Br p 99% |
| Br2 | 5.1 ± 0.1 | 5.0 | 724 | Br p 96% |
| Br2 | 13.6 ± 0.1 | 13.5 | 1170 | Br s 99% |
| Br2 | 16.1 ± 0.1 | 16.0 | 1410 | Br s 97% |

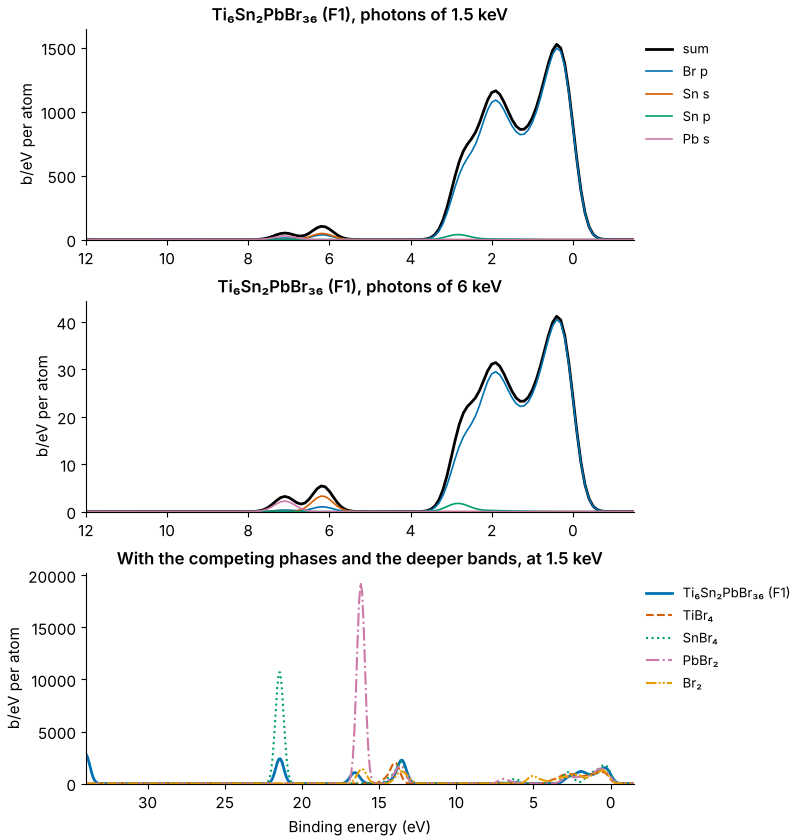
The valence photoemission of Ti6Sn2PbBr36 (F1) in r²SCAN without spin–orbit coupling, by orbital at two photon energies, and beside its competing phases. Each crystal's energies are counted from its own valence top, or Fermi level if it has no gap, and lines are drawn 0.6 eV wide. The first two panels are scaled to the upper band, so a deeper peak may run off them.

Each is the whole time from the start to the converged result. Like runs can differ several times over from one machine to another.

```
```

## X-ray absorption at the K edges of Ti6Sn2PbBr36, polymorph F1

At a K edge an X-ray lifts a 1s electron into the empty states that have p character at the same atom. The edge's place follows the atom's charge, and its shape the neighbours' arrangement, so it is a fingerprint of the site that needs no long-range order. An electron-loss spectrum at small angles has the same shape.

The hole pulls those states down, so it is put in. For each absorbing site a supercell is converged in r²SCAN at a cutoff of 450 eV, with the atoms held and one electron taken from that atom's 1s shell. With that density held, many more bands are found on a mesh at least as fine, and VASP sums the dipole transitions into the imaginary permittivity ε₂. It prints that multiplied by the factor CH_AMPLIFICATION, and the cross-section is σ = ωε₂V/c, with V the supercell's volume.

A transition's energy is the cost of making the hole, plus the empty level's own energy, which in a metal is counted from the Fermi level. That holds a constant of the absorber's PAW file, so only differences between crystals have meaning. The absorbing atom can have a fuller PAW file than the others, with its hole or without, so one supercell's energy and count of electrons can differ from one absorbing element to the next. The holes are made on sites that are picked to differ in the ground state's core levels and in neighbours, and each stands for the sites that are most like it in both. Quadrupole transitions, spin–orbit coupling, vibrations, multiplets and the hole's lifetime are left out.

Orderings of polymorph F1: F1-10, P1, 45 atoms, standing for orderings with 51% of the polymorph's weight at 300 K; F1-1, I222, 45 atoms, standing for orderings with 25% of the polymorph's weight at 300 K.

For reference, TiBr4, SnBr4, PbBr2 and Br2 are relaxed in the same way and put through the same calculation. They made up the lowest mixture of competing phases at 0 K in the learned potential of the structure search. DFT may favour another mixture, so a sample that split could hold other phases, with other spectra.

### Ti6Sn2PbBr36, polymorph F1, ordering F1-10

Within 0.02 Å its space group is P1, and its cell of 45 atoms has these vectors in Å, which fix x, y and z: a₁ = (11.0404, -0.0040, -0.0087); a₂ = (5.4904, 11.8692, 0.0134); a₃ = (5.5001, 0.0945, 11.8621). Each atom's number in VASP's tables for this cell (a supercell has its own), its site and its fractional coordinates are:

(This output is printed above, under “Field gradients at the nuclei of Ti6Sn2PbBr36, polymorph F1”.)

(This table is printed above, under “NMR shieldings of Ti6Sn2PbBr36, polymorph F1”.)

Its holes are made in a supercell of 45 atoms, in which a hole's images lie at least 11.0 Å away. The electron leaves the cell, whose charge a uniform background cancels.

With this electronic permittivity, from r²SCAN for independent particles, the images' energy is 0.413 eV.

```
  frequency dependent      REAL DIELECTRIC FUNCTION (independent particle, no local field effects) density-density
     E(ev)        X           Y           Z
  ------------------------------------------------
    0.000000    4.309352    4.277199    4.272690
```

Only the diagonal is shown and used.

A hole in Ti2's 1s shell, on a 3×2×2 mesh. The settings with the hole are below, and then the last cycles without it and with it.

```
ENCUT = 450
LREAL = Auto
NBANDS = 171
ISMEAR = 0
SIGMA = 0.03
NELECT = 326.0
METAGGA = R2SCAN
ICORELEVEL = 2
CLNT = 1
CLN = 1
CLL = 0
CLZ = 1

       N       E                     dE             d eps       ncg     rms          rms(c)
DAV:   9    -0.714098490964E+03    0.54766E-04   -0.84589E-04  4176   0.109E-01    0.559E-02
DAV:  10    -0.714098455442E+03    0.35522E-04   -0.59587E-05  1668   0.509E-02
   1 F= -.71409846E+03 E0= -.71409846E+03  d E =-.186969E-51
the core state eigenenergies are
   1-  1s  -4909.4744  2s   -546.8502  2p   -454.7370

       N       E                     dE             d eps       ncg     rms          rms(c)
DAV:  16    -0.820812738105E+03   -0.31911E-05   -0.10714E-03  3608   0.838E-02    0.734E-02
DAV:  17    -0.820812721108E+03    0.16997E-04   -0.13596E-04  1820   0.453E-02
   1 F= -.82081272E+03 E0= -.82081272E+03  d E =-.442187E-23
```

The transitions use 1040 bands on a 3×2×2 mesh, and are amplified 900000 times. These are VASP's rows round the strongest, with the energy in eV on its own scale and ε₂ along xx, yy and zz, cut of the off-diagonal columns, which aren't used:

```
   4864.346112200245      0.000140734508      0.000009671318      0.000008702663
   4864.372098227968      0.002431072669      0.000237817357      0.000228156850
   4864.398084255690      0.024576402831      0.003569665086      0.003565949689
   4864.424070283412      0.145510927534      0.032396153648      0.033045042661
   4864.450056311134      0.505087456214      0.176173669192      0.180833263534
   4864.476042338857      1.029238503205      0.569895828177      0.582725265091
   4864.502028366579      1.233499981087      1.090687177210      1.103640838827
   4864.528014394301      0.871610295843      1.230277415388      1.226905127992
   4864.554000422023      0.364364745611      0.815798382305      0.799907502242
   4864.579986449746      0.090514988226      0.317459813077      0.305675196089
   4864.605972477468      0.013437303518      0.072412937831      0.068437322525
   4864.631958505190      0.001199904921      0.009674287697      0.008974361642
   4864.657944532912      0.000064886204      0.000756573491      0.000689100306
```

In the strongest row the mean of xx, yy and zz is 1.14, so before any further broadening σ = 4864.5 eV × (1.14/900000) × 1555 Å³/(ħc = 1973.3 eV Å) = 0.487 Mb, as 1 Å² is 100 Mb. The table's scale differs from the bands' by a constant, and on theirs that row is at 0.15 eV.

With the PAW file's arbitrary constant, the hole changes the energy by (-820.813) − (-714.098) = -106.714 eV, and the lowest empty level is at -0.543 eV. So on the scale with that constant, which isn't the photon's energy, the transitions begin at -107.257 eV. This site stands for Ti1, Ti2, Ti3, Ti4, Ti5, Ti6.

A hole in Br8's 1s shell, on a 3×2×2 mesh. The settings with the hole are below, and then the last cycles without it and with it.

```
ENCUT = 450
LREAL = Auto
NBANDS = 170
ISMEAR = 0
SIGMA = 0.03
METAGGA = R2SCAN
ICORELEVEL = 2
CLNT = 2
CLN = 1
CLL = 0
CLZ = 1
NELECT = 324.0

       N       E                     dE             d eps       ncg     rms          rms(c)
DAV:   7    -0.711821811634E+03    0.52546E-05   -0.93834E-04  3518   0.815E-02    0.633E-02
DAV:   8    -0.711821780235E+03    0.31399E-04   -0.35983E-04  2744   0.549E-02
   1 F= -.71182178E+03 E0= -.71182178E+03  d E =-.315738E-22
the core state eigenenergies are
   7-  1s -13387.5205  2s  -1753.0157  2p  -1550.0259  3s   -243.1236  3p   -177.7722
       3d    -69.1861

       N       E                     dE             d eps       ncg     rms          rms(c)
DAV:  14    -0.417981302737E+03   -0.87664E-04   -0.46597E-04  2760   0.576E-02    0.616E-02
DAV:  15    -0.417981318169E+03   -0.15433E-04   -0.23688E-04  2472   0.533E-02
   1 F= -.41798132E+03 E0= -.41798132E+03  d E =-.329939E-18
```

The transitions use 1040 bands on a 3×2×2 mesh, and are amplified 7e+06 times. These are VASP's rows round the strongest, with the energy in eV on its own scale and ε₂ along xx, yy and zz, cut of the off-diagonal columns, which aren't used:

```
  13315.551610501192      0.000615653356      0.000000215639      0.001222045295
  13315.576286555381      0.007405893498      0.000002539891      0.014690622085
  13315.600962609571      0.056165379507      0.000018838086      0.111342543375
  13315.625638663760      0.269664021881      0.000088295496      0.534296349518
  13315.650314717948      0.822421624047      0.000262230962      1.628833320880
  13315.674990772137      1.596277363939      0.000494148048      3.160705436561
  13315.699666826327      1.971934210545      0.000590701375      3.904252200943
  13315.724342880516      1.547686782943      0.000447197040      3.064572248206
  13315.749018934705      0.769308969292      0.000213830702      1.523658225880
  13315.773694988895      0.241223313668      0.000064366367      0.477911483352
  13315.798371043084      0.047514948092      0.000012156360      0.094172476377
  13315.823047097272      0.005856497391      0.000001435968      0.011611988346
  13315.847723151463      0.000450158159      0.000000105804      0.000892908425
```

In the strongest row the mean of xx, yy and zz is 1.96, so before any further broadening σ = 13315.7 eV × (1.96/7e+06) × 1555 Å³/(ħc = 1973.3 eV Å) = 0.294 Mb, as 1 Å² is 100 Mb. The table's scale differs from the bands' by a constant, and on theirs that row is at -0.66 eV.

With the PAW file's arbitrary constant, the hole changes the energy by (-417.981) − (-711.822) = 293.840 eV, and the lowest empty level is at -0.675 eV. So on the scale with that constant, which isn't the photon's energy, the transitions begin at 293.165 eV. This site stands for Br8, Br15, Br21, Br34.

A hole in Br25's 1s shell, on a 3×2×2 mesh. The settings with the hole are below, and then the last cycles without it and with it.

```
ENCUT = 450
LREAL = Auto
NBANDS = 170
ISMEAR = 0
SIGMA = 0.03
METAGGA = R2SCAN
ICORELEVEL = 2
CLNT = 2
CLN = 1
CLL = 0
CLZ = 1
NELECT = 324.0

       N       E                     dE             d eps       ncg     rms          rms(c)
DAV:   7    -0.711822387180E+03    0.42274E-05   -0.96906E-04  3486   0.823E-02    0.670E-02
DAV:   8    -0.711822354084E+03    0.33096E-04   -0.35815E-04  2664   0.545E-02
   1 F= -.71182235E+03 E0= -.71182235E+03  d E =-.119879E-21
the core state eigenenergies are
   7-  1s -13387.5505  2s  -1753.0498  2p  -1550.0593  3s   -243.1687  3p   -177.8176
       3d    -69.2324

       N       E                     dE             d eps       ncg     rms          rms(c)
DAV:  15    -0.417624903421E+03   -0.45200E-04   -0.84418E-04  3376   0.644E-02    0.521E-02
DAV:  16    -0.417624889693E+03    0.13728E-04   -0.59988E-05  1728   0.227E-02
   1 F= -.41762489E+03 E0= -.41762489E+03  d E =-.893975E-14
```

The transitions use 1040 bands on a 3×2×2 mesh, and are amplified 7e+06 times. These are VASP's rows round the strongest, with the energy in eV on its own scale and ε₂ along xx, yy and zz, cut of the off-diagonal columns, which aren't used:

```
  13316.453212662293      0.000160393197      0.000000074056      0.000273093828
  13316.477889419510      0.002696553984      0.000001349771      0.004590704319
  13316.502566176725      0.028219491941      0.000015388774      0.048037592698
  13316.527242933942      0.184083846950      0.000109806782      0.313351152615
  13316.551919691157      0.749576546705      0.000490404761      1.275969800056
  13316.576596448374      1.907719615955      0.001370172365      3.247694907380
  13316.601273205590      3.037967889724      0.002392647649      5.172590458161
  13316.625949962807      3.029350130020      0.002607881909      5.158992900395
  13316.650626720024      1.892137802364      0.001771392833      3.223155495491
  13316.675303477239      0.740146750395      0.000748546574      1.261177666596
  13316.699980234456      0.181197903018      0.000196452163      0.308852981214
  13316.724656991672      0.027731586571      0.000031968521      0.047284301732
  13316.749333748889      0.002649414913      0.000003220858      0.004518904221
```

In the strongest row the mean of xx, yy and zz is 2.74, so before any further broadening σ = 13316.6 eV × (2.74/7e+06) × 1555 Å³/(ħc = 1973.3 eV Å) = 0.41 Mb, as 1 Å² is 100 Mb. The table's scale differs from the bands' by a constant, and on theirs that row is at 0.24 eV.

With the PAW file's arbitrary constant, the hole changes the energy by (-417.625) − (-711.822) = 294.197 eV, and the lowest empty level is at 0.244 eV. So on the scale with that constant, which isn't the photon's energy, the transitions begin at 294.441 eV. This site stands for Br1, Br2, Br12, Br14, Br19, Br24, Br25, Br31.

A hole in Br36's 1s shell, on a 3×2×2 mesh. The settings with the hole are below, and then the last cycles without it and with it.

```
ENCUT = 450
LREAL = Auto
NBANDS = 170
ISMEAR = 0
SIGMA = 0.03
METAGGA = R2SCAN
ICORELEVEL = 2
CLNT = 2
CLN = 1
CLL = 0
CLZ = 1
NELECT = 324.0

       N       E                     dE             d eps       ncg     rms          rms(c)
DAV:   7    -0.711821469934E+03    0.37002E-05   -0.99225E-04  3526   0.821E-02    0.671E-02
DAV:   8    -0.711821434885E+03    0.35049E-04   -0.38265E-04  2696   0.569E-02
   1 F= -.71182143E+03 E0= -.71182143E+03  d E =-.546271E-22
the core state eigenenergies are
   7-  1s -13387.3919  2s  -1752.9048  2p  -1549.9124  3s   -243.0461  3p   -177.6957
       3d    -69.1128

       N       E                     dE             d eps       ncg     rms          rms(c)
DAV:  17    -0.417863492529E+03   -0.11028E-04   -0.57514E-04  2984   0.565E-02    0.385E-02
DAV:  18    -0.417863483277E+03    0.92520E-05   -0.23571E-05  1600   0.169E-02
   1 F= -.41786348E+03 E0= -.41786348E+03  d E =-.136824E-26
```

The transitions use 1040 bands on a 3×2×2 mesh, and are amplified 7e+06 times. These are VASP's rows round the strongest, with the energy in eV on its own scale and ε₂ along xx, yy and zz, cut of the off-diagonal columns, which aren't used:

```
  13317.068569335441      0.140621301888      0.224823029263      0.010109473628
  13317.093275807400      0.284671112468      0.458203552023      0.020519454958
  13317.117982279360      0.371684881148      0.609594376017      0.026054146927
  13317.142688751319      0.379664648298      0.669530542660      0.021078142095
  13317.167395223280      0.499576589873      0.997789991531      0.012098634239
  13317.192101695238      0.825948316924      1.741728276027      0.007284047569
  13317.216808167199      1.045693789925      2.231112365450      0.005970769629
  13317.241514639158      0.847269115999      1.814549120259      0.004328869833
  13317.266221111116      0.425985924684      0.914705721053      0.002081216650
  13317.290927583077      0.132275869213      0.284736833844      0.000623092346
  13317.315634055036      0.025344860082      0.054692132650      0.000114979730
  13317.340340526996      0.002995564688      0.006480154729      0.000013055180
  13317.365046998955      0.000218355017      0.000473505830      0.000000917245
```

In the strongest row the mean of xx, yy and zz is 1.09, so before any further broadening σ = 13317.2 eV × (1.09/7e+06) × 1555 Å³/(ħc = 1973.3 eV Å) = 0.164 Mb, as 1 Å² is 100 Mb. The table's scale differs from the bands' by a constant, and on theirs that row is at 0.86 eV.

With the PAW file's arbitrary constant, the hole changes the energy by (-417.863) − (-711.821) = 293.958 eV, and the lowest empty level is at 0.372 eV. So on the scale with that constant, which isn't the photon's energy, the transitions begin at 294.330 eV. This site stands for Br3, Br4, Br5, Br6, Br7, Br9, Br10, Br11, Br13, Br16, Br17, Br18, Br20, Br22, Br23, Br26, Br27, Br28, Br29, Br30, Br32, Br33, Br35, Br36.

A hole in Sn2's 1s shell, on a 3×2×2 mesh. The settings with the hole are below, and then the last cycles without it and with it.

```
ENCUT = 450
LREAL = Auto
NBANDS = 175
ISMEAR = 0
SIGMA = 0.03
NELECT = 334.0
METAGGA = R2SCAN
ICORELEVEL = 2
CLNT = 3
CLN = 1
CLL = 0
CLZ = 1

       N       E                     dE             d eps       ncg     rms          rms(c)
DAV:   8    -0.711771807974E+03    0.47468E-04   -0.34946E-04  3176   0.693E-02    0.299E-02
DAV:   9    -0.711771792429E+03    0.15545E-04   -0.44153E-05  1760   0.509E-02
   1 F= -.71177179E+03 E0= -.71177179E+03  d E =-.243957E-21
the core state eigenenergies are
  43-  1s -29121.8429  2s  -4418.5037  2p  -3972.3138  3s   -860.7235  3p   -713.6992
       3d   -487.4278  4s   -137.9872  4p    -93.0691

       N       E                     dE             d eps       ncg     rms          rms(c)
DAV:  15    -0.452425871846E+03   -0.64350E-04   -0.12521E-03  3960   0.108E-01    0.547E-02
DAV:  16    -0.452425888651E+03   -0.16805E-04   -0.38290E-05  1704   0.301E-02
   1 F= -.45242589E+03 E0= -.45242589E+03  d E =-.102422E-24
```

The transitions use 1040 bands on a 3×2×2 mesh, and are amplified 3e+07 times. These are VASP's rows round the strongest, with the energy in eV on its own scale and ε₂ along xx, yy and zz, cut of the off-diagonal columns, which aren't used:

```
  29009.968330598564      2.233951674518      3.209621509828      3.931076674839
  29009.993140505958      3.419251522738      4.874408614372      5.510824221944
  29010.017950413348      4.028593650307      5.901348725457      6.304695760130
  29010.042760320743      3.871785859091      6.280496283598      5.883449333740
  29010.067570228137      4.901039860163      7.827933921104      6.156073617114
  29010.092380135527      8.580813907899     10.021409031001      7.902526250608
  29010.117190042922     12.104122302549      9.439437269870      8.577219497662
  29010.141999950316     11.166627676208      5.763944012774      6.414244952190
  29010.166809857707      6.505295000066      2.238212784549      3.156961642052
  29010.191619765101      2.382042262945      0.558496006840      1.012621549401
  29010.216429672495      0.548426097760      0.091434860985      0.210537845668
  29010.241239579889      0.079502909270      0.010052571260      0.028226591865
  29010.266049487280      0.007266787266      0.000753929646      0.002428654856
```

In the strongest row the mean of xx, yy and zz is 10, so before any further broadening σ = 29010.1 eV × (10/3e+07) × 1555 Å³/(ħc = 1973.3 eV Å) = 0.765 Mb, as 1 Å² is 100 Mb. The table's scale differs from the bands' by a constant, and on theirs that row is at 2.71 eV.

With the PAW file's arbitrary constant, the hole changes the energy by (-452.426) − (-711.772) = 259.346 eV, and the lowest empty level is at -0.333 eV. So on the scale with that constant, which isn't the photon's energy, the transitions begin at 259.013 eV. This site stands for Sn1, Sn2.

### Ti6Sn2PbBr36, polymorph F1, ordering F1-1

Within 0.02 Å its space group is I222, and its cell of 45 atoms has these vectors in Å, which fix x, y and z: a₁ = (11.0453, 0.0000, 0.0000); a₂ = (-5.5227, 8.3667, 8.4044); a₃ = (5.5227, -8.3667, 8.4044). Each atom's number in VASP's tables for this cell (a supercell has its own), its site and its fractional coordinates are:

(This output is printed above, under “Field gradients at the nuclei of Ti6Sn2PbBr36, polymorph F1”.)

(This table is printed above, under “NMR shieldings of Ti6Sn2PbBr36, polymorph F1”.)

Its holes are made in a supercell of 45 atoms, in which a hole's images lie at least 11.0 Å away. The electron leaves the cell, whose charge a uniform background cancels.

With this electronic permittivity, from r²SCAN for independent particles, the images' energy is 0.413 eV.

```
  frequency dependent      REAL DIELECTRIC FUNCTION (independent particle, no local field effects) density-density
     E(ev)        X           Y           Z
  ------------------------------------------------
    0.000000    4.310519    4.317884    4.235264
```

Only the diagonal is shown and used.

A hole in Ti2's 1s shell, on a 3×2×2 mesh. The settings with the hole are below, and then the last cycles without it and with it.

```
ENCUT = 450
LREAL = Auto
NBANDS = 171
ISMEAR = 0
SIGMA = 0.03
NELECT = 326.0
METAGGA = R2SCAN
ICORELEVEL = 2
CLNT = 1
CLN = 1
CLL = 0
CLZ = 1

       N       E                     dE             d eps       ncg     rms          rms(c)
DAV:  11    -0.714103041020E+03   -0.70478E-05   -0.48038E-04  2744   0.547E-02    0.256E-02
DAV:  12    -0.714103036837E+03    0.41833E-05   -0.26945E-05  1444   0.390E-02
   1 F= -.71410304E+03 E0= -.71410304E+03  d E =-.115823E-50
the core state eigenenergies are
   1-  1s  -4909.4874  2s   -546.8618  2p   -454.7487

       N       E                     dE             d eps       ncg     rms          rms(c)
DAV:  19    -0.820830490451E+03    0.26192E-04   -0.68112E-04  3312   0.846E-02    0.495E-02
DAV:  20    -0.820830498060E+03   -0.76091E-05   -0.67680E-05  1496   0.241E-02
   1 F= -.82083050E+03 E0= -.82083050E+03  d E =-.243227E-28
```

The transitions use 1040 bands on a 3×2×2 mesh, and are amplified 900000 times. These are VASP's rows round the strongest, with the energy in eV on its own scale and ε₂ along xx, yy and zz, cut of the off-diagonal columns, which aren't used:

```
   4864.380126998145      0.001252648771      0.000244416317      0.000347853957
   4864.406114842994      0.014128313547      0.003816992544      0.004269968112
   4864.432102687842      0.093498499081      0.035095023862      0.032496463998
   4864.458090532692      0.364815428828      0.189576243847      0.156701498081
   4864.484078377541      0.846110434048      0.600689212009      0.484848181135
   4864.510066222389      1.181499470997      1.115187644284      0.958749601757
   4864.536054067239      1.011397311968      1.212090352917      1.189915772843
   4864.562041912088      0.541883842510      0.770880775195      0.906222200893
   4864.588029756937      0.184730894100      0.286797677866      0.415441253805
   4864.614017601786      0.040222307614      0.062409205544      0.113120159705
   4864.640005446635      0.005531486620      0.007943665350      0.018144145075
   4864.665993291484      0.000471039348      0.000591516930      0.001706149464
   4864.691981136333      0.000024346299      0.000025776240      0.000093802682
```

In the strongest row the mean of xx, yy and zz is 1.14, so before any further broadening σ = 4864.5 eV × (1.14/900000) × 1553 Å³/(ħc = 1973.3 eV Å) = 0.484 Mb, as 1 Å² is 100 Mb. The table's scale differs from the bands' by a constant, and on theirs that row is at 0.19 eV.

With the PAW file's arbitrary constant, the hole changes the energy by (-820.830) − (-714.103) = -106.727 eV, and the lowest empty level is at -0.525 eV. So on the scale with that constant, which isn't the photon's energy, the transitions begin at -107.252 eV. This site stands for Ti1, Ti2.

A hole in Br5's 1s shell, on a 3×2×2 mesh. The settings with the hole are below, and then the last cycles without it and with it.

```
ENCUT = 450
LREAL = Auto
NBANDS = 170
ISMEAR = 0
SIGMA = 0.03
METAGGA = R2SCAN
ICORELEVEL = 2
CLNT = 2
CLN = 1
CLL = 0
CLZ = 1
NELECT = 324.0

       N       E                     dE             d eps       ncg     rms          rms(c)
DAV:   7    -0.711826264200E+03    0.54595E-04   -0.11071E-03  3540   0.886E-02    0.703E-02
DAV:   8    -0.711826249975E+03    0.14226E-04   -0.22729E-04  2544   0.441E-02
   1 F= -.71182625E+03 E0= -.71182625E+03  d E =-.237364E-21
the core state eigenenergies are
   7-  1s -13387.4210  2s  -1752.9338  2p  -1549.9414  3s   -243.0751  3p   -177.7248
       3d    -69.1418

       N       E                     dE             d eps       ncg     rms          rms(c)
DAV:  16    -0.417862333165E+03   -0.58480E-04   -0.91587E-04  3472   0.743E-02    0.658E-02
DAV:  17    -0.417862315485E+03    0.17680E-04   -0.15511E-04  1960   0.365E-02
   1 F= -.41786232E+03 E0= -.41786232E+03  d E =-.270715E-11
```

The transitions use 1040 bands on a 3×2×2 mesh, and are amplified 7e+06 times. These are VASP's rows round the strongest, with the energy in eV on its own scale and ε₂ along xx, yy and zz, cut of the off-diagonal columns, which aren't used:

```
  13317.054512561503      0.014491415998      0.055401026842      0.025492365974
  13317.079220605501      0.015837636701      0.063312471592      0.029827398644
  13317.103928649502      0.034730129810      0.068176597913      0.043464778921
  13317.128636693502      0.157968533548      0.162151313710      0.147784745033
  13317.153344737500      0.542022984662      0.502392547303      0.487997118552
  13317.178052781501      1.158645019324      1.063726441227      1.039377538607
  13317.202760825499      1.521566236975      1.395550319370      1.364360727145
  13317.227468869500      1.226414995755      1.124589936277      1.099553085690
  13317.252176913498      0.606685213486      0.556226003587      0.543868142710
  13317.276884957499      0.184190425415      0.168845211705      0.165100920015
  13317.301593001499      0.034320086776      0.031456053962      0.030759756881
  13317.326301045498      0.003924709249      0.003596645806      0.003517174064
  13317.351009089498      0.000275451591      0.000252388396      0.000246821636
```

In the strongest row the mean of xx, yy and zz is 1.43, so before any further broadening σ = 13317.2 eV × (1.43/7e+06) × 1553 Å³/(ħc = 1973.3 eV Å) = 0.214 Mb, as 1 Å² is 100 Mb. The table's scale differs from the bands' by a constant, and on theirs that row is at 0.84 eV.

With the PAW file's arbitrary constant, the hole changes the energy by (-417.862) − (-711.826) = 293.964 eV, and the lowest empty level is at 0.368 eV. So on the scale with that constant, which isn't the photon's energy, the transitions begin at 294.332 eV. This site stands for Br1, Br2, Br4, Br5, Br6, Br9.

A hole in Br7's 1s shell, on a 3×2×2 mesh. The settings with the hole are below, and then the last cycles without it and with it.

```
ENCUT = 450
LREAL = Auto
NBANDS = 170
ISMEAR = 0
SIGMA = 0.03
METAGGA = R2SCAN
ICORELEVEL = 2
CLNT = 2
CLN = 1
CLL = 0
CLZ = 1
NELECT = 324.0

       N       E                     dE             d eps       ncg     rms          rms(c)
DAV:   7    -0.711826006573E+03    0.22776E-04   -0.99218E-04  3526   0.847E-02    0.666E-02
DAV:   8    -0.711825984793E+03    0.21780E-04   -0.25062E-04  2536   0.467E-02
   1 F= -.71182598E+03 E0= -.71182598E+03  d E =-.277639E-21
the core state eigenenergies are
   7-  1s -13387.5039  2s  -1752.9991  2p  -1550.0093  3s   -243.1070  3p   -177.7557
       3d    -69.1695

       N       E                     dE             d eps       ncg     rms          rms(c)
DAV:  14    -0.417995273002E+03   -0.65086E-04   -0.98629E-04  3136   0.746E-02    0.590E-02
DAV:  15    -0.417995277364E+03   -0.43623E-05   -0.10408E-04  1696   0.272E-02
   1 F= -.41799528E+03 E0= -.41799528E+03  d E =-.167814E-18
```

The transitions use 1040 bands on a 3×2×2 mesh, and are amplified 7e+06 times. These are VASP's rows round the strongest, with the energy in eV on its own scale and ε₂ along xx, yy and zz, cut of the off-diagonal columns, which aren't used:

```
  13315.549692936816      0.000570571252      0.000579092689      0.000544945187
  13315.574372158642      0.006614964387      0.006716025243      0.006308869188
  13315.599051380468      0.048977706894      0.049738915945      0.046622689938
  13315.623730602294      0.233905791986      0.237572408610      0.222131301246
  13315.648409824120      0.726439248752      0.737807007036      0.688003477026
  13315.673089045946      1.472467709660      1.495251648334      1.390665698399
  13315.697768267772      1.943200247003      1.972742998027      1.830491519361
  13315.722447489597      1.656826987797      1.681525782195      1.557319529500
  13315.747126711423      0.903300023340      0.916526007535      0.847602631330
  13315.771805933249      0.311666859244      0.316166350915      0.292082204948
  13315.796485155075      0.067462846319      0.068427523867      0.063167002683
  13315.821164376901      0.009100872985      0.009230314203      0.008516002431
  13315.845843598727      0.000761574861      0.000772385943      0.000712317492
```

In the strongest row the mean of xx, yy and zz is 1.92, so before any further broadening σ = 13315.7 eV × (1.92/7e+06) × 1553 Å³/(ħc = 1973.3 eV Å) = 0.287 Mb, as 1 Å² is 100 Mb. The table's scale differs from the bands' by a constant, and on theirs that row is at -0.66 eV.

With the PAW file's arbitrary constant, the hole changes the energy by (-417.995) − (-711.826) = 293.831 eV, and the lowest empty level is at -0.680 eV. So on the scale with that constant, which isn't the photon's energy, the transitions begin at 293.151 eV. This site stands for Br7.

A hole in Br8's 1s shell, on a 3×2×2 mesh. The settings with the hole are below, and then the last cycles without it and with it.

```
ENCUT = 450
LREAL = Auto
NBANDS = 170
ISMEAR = 0
SIGMA = 0.03
METAGGA = R2SCAN
ICORELEVEL = 2
CLNT = 2
CLN = 1
CLL = 0
CLZ = 1
NELECT = 324.0

       N       E                     dE             d eps       ncg     rms          rms(c)
DAV:   7    -0.711827122843E+03    0.54113E-04   -0.11230E-03  3534   0.888E-02    0.699E-02
DAV:   8    -0.711827109926E+03    0.12917E-04   -0.23870E-04  2560   0.453E-02
   1 F= -.71182711E+03 E0= -.71182711E+03  d E =-.221551E-21
the core state eigenenergies are
   7-  1s -13387.5067  2s  -1753.0063  2p  -1550.0157  3s   -243.1256  3p   -177.7745
       3d    -69.1892

       N       E                     dE             d eps       ncg     rms          rms(c)
DAV:  15    -0.417647255785E+03   -0.73327E-04   -0.12994E-03  3512   0.794E-02    0.574E-02
DAV:  16    -0.417647239697E+03    0.16089E-04   -0.71232E-05  1728   0.230E-02
   1 F= -.41764724E+03 E0= -.41764724E+03  d E =-.228755E-15
```

The transitions use 1040 bands on a 3×2×2 mesh, and are amplified 7e+06 times. These are VASP's rows round the strongest, with the energy in eV on its own scale and ε₂ along xx, yy and zz, cut of the off-diagonal columns, which aren't used:

```
  13316.469466714510      0.000376762700      0.000376169803      0.000355533295
  13316.494146516789      0.005369380968      0.005360513416      0.005062982354
  13316.518826319067      0.047993834847      0.047908197709      0.045216290920
  13316.543506121345      0.269555707067      0.269024800412      0.253719821547
  13316.568185923623      0.952245757462      0.950151963013      0.895440545889
  13316.592865725901      2.115851050051      2.110648416780      1.987735986726
  13316.617545528181      2.954027905850      2.945950922434      2.772654511991
  13316.642225330459      2.586587510373      2.578802907909      2.425779404967
  13316.666905132737      1.416988356262      1.412351258630      1.327936014924
  13316.691584935015      0.484356506303      0.482654308274      0.453638035596
  13316.716264737293      0.103030264178      0.102645900543      0.096446814796
  13316.740944539572      0.013604958645      0.013551627252      0.012730342668
  13316.765624341850      0.001112835091      0.001108290634      0.001040947550
```

In the strongest row the mean of xx, yy and zz is 2.89, so before any further broadening σ = 13316.6 eV × (2.89/7e+06) × 1553 Å³/(ħc = 1973.3 eV Å) = 0.433 Mb, as 1 Å² is 100 Mb. The table's scale differs from the bands' by a constant, and on theirs that row is at 0.26 eV.

With the PAW file's arbitrary constant, the hole changes the energy by (-417.647) − (-711.827) = 294.180 eV, and the lowest empty level is at 0.251 eV. So on the scale with that constant, which isn't the photon's energy, the transitions begin at 294.431 eV. This site stands for Br3, Br8.

A hole in Sn1's 1s shell, on a 3×2×2 mesh. The settings with the hole are below, and then the last cycles without it and with it.

```
ENCUT = 450
LREAL = Auto
NBANDS = 175
ISMEAR = 0
SIGMA = 0.03
NELECT = 334.0
METAGGA = R2SCAN
ICORELEVEL = 2
CLNT = 3
CLN = 1
CLL = 0
CLZ = 1

       N       E                     dE             d eps       ncg     rms          rms(c)
DAV:   7    -0.711776583697E+03    0.19590E-03   -0.18830E-03  3256   0.136E-01    0.777E-02
DAV:   8    -0.711776553686E+03    0.30011E-04   -0.31002E-04  2376   0.745E-02
   1 F= -.71177655E+03 E0= -.71177655E+03  d E =-.580958E-24
the core state eigenenergies are
  43-  1s -29121.8149  2s  -4418.4756  2p  -3972.2857  3s   -860.6956  3p   -713.6712
       3d   -487.3998  4s   -137.9594  4p    -93.0414

       N       E                     dE             d eps       ncg     rms          rms(c)
DAV:  16    -0.452453399842E+03   -0.50413E-04   -0.49533E-05  1512   0.502E-02    0.403E-02
DAV:  17    -0.452453375919E+03    0.23923E-04   -0.30914E-04  2320   0.679E-02
   1 F= -.45245338E+03 E0= -.45245338E+03  d E =-.512940E-24
```

The transitions use 1040 bands on a 3×2×2 mesh, and are amplified 3e+07 times. These are VASP's rows round the strongest, with the energy in eV on its own scale and ε₂ along xx, yy and zz, cut of the off-diagonal columns, which aren't used:

```
  29009.982454680117      0.149099408712      0.121978829465      6.749187841422
  29010.007265132237      0.131519640725      0.065102174546     13.309807680792
  29010.032075584357      0.524097331951      0.138774941883     16.821263640428
  29010.056886036476      2.455852032614      0.711911502910     13.191621146723
  29010.081696488596      7.511578088827      2.913859453745      6.394100798287
  29010.106506940716     14.394124835085      7.785266800439      1.920676700912
  29010.131317392836     17.304949662643     13.257702335295      0.365985996161
  29010.156127844955     13.121940146774     14.368154414837      0.052328588646
  29010.180938297075      6.314802553352      9.946543736524      0.010520747272
  29010.205748749195      1.941226629619      4.426796517886      0.003428693813
  29010.230559201314      0.383671602616      1.276106401448      0.000936285172
  29010.255369653431      0.049058511180      0.239640480794      0.000168242252
  29010.280180105550      0.004081811934      0.029354725759      0.000018998515
```

In the strongest row the mean of xx, yy and zz is 10.3, so before any further broadening σ = 29010.1 eV × (10.3/3e+07) × 1553 Å³/(ħc = 1973.3 eV Å) = 0.785 Mb, as 1 Å² is 100 Mb. The table's scale differs from the bands' by a constant, and on theirs that row is at 2.73 eV.

With the PAW file's arbitrary constant, the hole changes the energy by (-452.453) − (-711.777) = 259.323 eV, and the lowest empty level is at -0.317 eV. So on the scale with that constant, which isn't the photon's energy, the transitions begin at 259.006 eV. This site stands for Sn1.

### TiBr4, a competing phase

Within 0.02 Å its space group is C2/c, and its cell of 10 atoms has these vectors in Å, which fix x, y and z: a₁ = (-0.0550, 0.0000, 6.3127); a₂ = (6.1409, -3.7710, -0.0024); a₃ = (6.1409, 3.7710, -0.0024). Each atom's number in VASP's tables for this cell (a supercell has its own), its site and its fractional coordinates are:

(This output is printed above, under “NMR shieldings of Ti6Sn2PbBr36, polymorph F1”.)

(This table is printed above, under “NMR shieldings of Ti6Sn2PbBr36, polymorph F1”.)

Its holes are made in a supercell of 40 atoms, in which a hole's images lie at least 9.8 Å away. The electron leaves the cell, whose charge a uniform background cancels.

With this electronic permittivity, from r²SCAN for independent particles, the images' energy is 0.323 eV.

(This output is printed above, under “Core-level photoemission of Ti6Sn2PbBr36, polymorph F1”.)

A hole in Ti1's 1s shell, on a 2×2×2 mesh. The settings with the hole are below, and then the last cycles without it and with it.

```
ENCUT = 450
LREAL = Auto
NBANDS = 161
ISMEAR = 0
SIGMA = 0.03
NELECT = 306.0
METAGGA = R2SCAN
ICORELEVEL = 2
CLNT = 1
CLN = 1
CLL = 0
CLZ = 1

       N       E                     dE             d eps       ncg     rms          rms(c)
DAV:   8    -0.583649634867E+03    0.16022E-03   -0.15282E-03  2888   0.124E-01    0.664E-02
DAV:   9    -0.583649624667E+03    0.10200E-04   -0.11815E-04  1480   0.800E-02
   1 F= -.58364962E+03 E0= -.58364962E+03  d E =-.112164E-15
the core state eigenenergies are
   1-  1s  -4909.0737  2s   -546.4706  2p   -454.3563

       N       E                     dE             d eps       ncg     rms          rms(c)
DAV:  26    -0.691086267484E+03    0.15179E-03   -0.50244E-04  2504   0.732E-02    0.899E-02
DAV:  27    -0.691086265533E+03    0.19512E-05   -0.10440E-04  1384   0.341E-02
   1 F= -.69108627E+03 E0= -.69108627E+03  d E =-.121890E-11
```

The transitions use 816 bands on a 3×3×2 mesh, and are amplified 900000 times. These are VASP's rows round the strongest, with the energy in eV on its own scale and ε₂ along xx, yy and zz, cut of the off-diagonal columns, which aren't used:

```
   4874.507687058304      0.208924592514      0.265765854612      0.185266427308
   4874.533628343776      0.201401038681      0.217927805955      0.269429444726
   4874.559569629248      0.215165862763      0.152015381145      0.351510074695
   4874.585510914721      0.250637654601      0.111373941073      0.369122521619
   4874.611452200193      0.326364222658      0.143165280958      0.356416371909
   4874.637393485665      0.410931280256      0.241213326850      0.404013754486
   4874.663334771137      0.447383571815      0.337058784156      0.496692064309
   4874.689276056608      0.405500621453      0.350272647146      0.516289863282
   4874.715217342080      0.316626324742      0.297794122251      0.449785561163
   4874.741158627552      0.259583021359      0.261677266451      0.381504573759
   4874.767099913024      0.269015524535      0.253587143899      0.335032109547
   4874.793041198496      0.311419501301      0.238583550025      0.312403702307
   4874.818982483968      0.353511084683      0.211866930964      0.304788810959
```

In the strongest row the mean of xx, yy and zz is 0.427, so before any further broadening σ = 4874.7 eV × (0.427/900000) × 1169 Å³/(ħc = 1973.3 eV Å) = 0.137 Mb, as 1 Å² is 100 Mb. The table's scale differs from the bands' by a constant, and on theirs that row is at 10.31 eV.

With the PAW file's arbitrary constant, the hole changes the energy by (-691.086) − (-583.650) = -107.437 eV, and the lowest empty level is at 0.415 eV. So on the scale with that constant, which isn't the photon's energy, the transitions begin at -107.021 eV. This site stands for Ti1.

A hole in Br1's 1s shell, on a 2×2×2 mesh. The settings with the hole are below, and then the last cycles without it and with it.

```
ENCUT = 450
LREAL = Auto
NBANDS = 160
ISMEAR = 0
SIGMA = 0.03
METAGGA = R2SCAN
ICORELEVEL = 2
CLNT = 2
CLN = 1
CLL = 0
CLZ = 1
NELECT = 304.0

       N       E                     dE             d eps       ncg     rms          rms(c)
DAV:   8    -0.581390203773E+03   -0.29564E-05   -0.41090E-04  3056   0.581E-02    0.387E-02
DAV:   9    -0.581390195355E+03    0.84175E-05   -0.29968E-05  1472   0.249E-02
   1 F= -.58139020E+03 E0= -.58139020E+03  d E =-.236594E-26
the core state eigenenergies are
   9-  1s -13386.6183  2s  -1752.1296  2p  -1549.1373  3s   -242.2709  3p   -176.9204
       3d    -68.3371

       N       E                     dE             d eps       ncg     rms          rms(c)
DAV:  15    -0.288423563640E+03   -0.48567E-04   -0.32049E-04  2768   0.643E-02    0.404E-02
DAV:  16    -0.288423586935E+03   -0.23295E-04   -0.24122E-04  2416   0.503E-02
   1 F= -.28842359E+03 E0= -.28842359E+03  d E =-.815668E-19
```

The transitions use 816 bands on a 3×3×2 mesh, and are amplified 7e+06 times. These are VASP's rows round the strongest, with the energy in eV on its own scale and ε₂ along xx, yy and zz, cut of the off-diagonal columns, which aren't used:

```
  13319.091808267767      0.003906330714      0.000902413697      0.004599274370
  13319.116494578468      0.000536337540      0.002356935777      0.001500349446
  13319.141180889168      0.001297712150      0.022142700626      0.009995656052
  13319.165867199868      0.007913274296      0.135612606004      0.060732900731
  13319.190553510569      0.031239194147      0.524158026813      0.233322956703
  13319.215239821269      0.078397858466      1.282518084443      0.566919903687
  13319.239926131970      0.125347435437      1.992600428493      0.873960472181
  13319.264612442670      0.127816442331      1.970327229697      0.857037259588
  13319.289298753371      0.083085938284      1.241520399794      0.535494252343
  13319.313985064071      0.034366982347      0.498460180187      0.213262649498
  13319.338671374771      0.009027890416      0.127363686359      0.054108382271
  13319.363357685472      0.001632874052      0.021087483856      0.009152130974
  13319.388043996172      0.001410280124      0.006247643890      0.004954360116
```

In the strongest row the mean of xx, yy and zz is 0.997, so before any further broadening σ = 13319.2 eV × (0.997/7e+06) × 1169 Å³/(ħc = 1973.3 eV Å) = 0.112 Mb, as 1 Å² is 100 Mb. The table's scale differs from the bands' by a constant, and on theirs that row is at 2.88 eV.

With the PAW file's arbitrary constant, the hole changes the energy by (-288.424) − (-581.390) = 292.967 eV, and the lowest empty level is at 1.417 eV. So on the scale with that constant, which isn't the photon's energy, the transitions begin at 294.384 eV. This site stands for Br1.

A hole in Br2's 1s shell, on a 2×2×2 mesh. The settings with the hole are below, and then the last cycles without it and with it.

```
ENCUT = 450
LREAL = Auto
NBANDS = 160
ISMEAR = 0
SIGMA = 0.03
METAGGA = R2SCAN
ICORELEVEL = 2
CLNT = 2
CLN = 1
CLL = 0
CLZ = 1
NELECT = 304.0

       N       E                     dE             d eps       ncg     rms          rms(c)
DAV:   8    -0.581390968727E+03    0.51636E-05   -0.43960E-04  3104   0.671E-02    0.389E-02
DAV:   9    -0.581390959359E+03    0.93682E-05   -0.35297E-05  1472   0.275E-02
   1 F= -.58139096E+03 E0= -.58139096E+03  d E =-.263576E-26
the core state eigenenergies are
   9-  1s -13386.4022  2s  -1751.9167  2p  -1548.9240  3s   -242.0625  3p   -176.7123
       3d    -68.1296

       N       E                     dE             d eps       ncg     rms          rms(c)
DAV:  27    -0.288716802876E+03    0.41127E-04   -0.28019E-04  2432   0.537E-02    0.273E-02
DAV:  28    -0.288716787891E+03    0.14985E-04   -0.40189E-05  1472   0.267E-02
   1 F= -.28871679E+03 E0= -.28871679E+03  d E =-.379200E-14
```

The transitions use 816 bands on a 3×3×2 mesh, and are amplified 7e+06 times. These are VASP's rows round the strongest, with the energy in eV on its own scale and ε₂ along xx, yy and zz, cut of the off-diagonal columns, which aren't used:

```
  13317.267449028834      0.000331856552      0.000001544903      0.001211606380
  13317.292142704002      0.003768713450      0.000017828540      0.013728926820
  13317.316836379168      0.026363387987      0.000126638007      0.095826270407
  13317.341530054337      0.113590147065      0.000553769132      0.411978238683
  13317.366223729503      0.301421202981      0.001496378462      1.090859309284
  13317.390917404671      0.492589393926      0.002640943066      1.778802256923
  13317.415611079839      0.496201625129      0.005204880543      1.786199924256
  13317.440304755006      0.312698658464      0.027054777265      1.105375912508
  13317.464998430174      0.150003774231      0.149035875114      0.427217591709
  13317.489692105341      0.144848302964      0.532539578233      0.123571615531
  13317.514385780509      0.261541547834      1.176039987973      0.069899499012
  13317.539079455675      0.348396318849      1.599982224075      0.077331532338
  13317.563773130843      0.289627365876      1.340873784423      0.064055044919
```

In the strongest row the mean of xx, yy and zz is 0.763, so before any further broadening σ = 13317.4 eV × (0.763/7e+06) × 1169 Å³/(ħc = 1973.3 eV Å) = 0.086 Mb, as 1 Å² is 100 Mb. The table's scale differs from the bands' by a constant, and on theirs that row is at 1.06 eV.

With the PAW file's arbitrary constant, the hole changes the energy by (-288.717) − (-581.391) = 292.674 eV, and the lowest empty level is at 1.040 eV. So on the scale with that constant, which isn't the photon's energy, the transitions begin at 293.714 eV. This site stands for Br2.

### SnBr4, a competing phase

Within 0.02 Å its space group is P21/c, and its cell of 20 atoms has these vectors in Å, which fix x, y and z: a₁ = (0.0000, -6.9021, 0.0000); a₂ = (-10.2255, 0.0000, -0.0161); a₃ = (2.1557, 0.0000, -10.1028). Each atom's number in VASP's tables for this cell (a supercell has its own), its site and its fractional coordinates are:

(This output is printed above, under “NMR shieldings of Ti6Sn2PbBr36, polymorph F1”.)

(This table is printed above, under “NMR shieldings of Ti6Sn2PbBr36, polymorph F1”.)

Its holes are made in a supercell of 40 atoms, in which a hole's images lie at least 12.3 Å away. The electron leaves the cell, whose charge a uniform background cancels.

With this electronic permittivity, from r²SCAN for independent particles, the images' energy is 0.486 eV.

(This output is printed above, under “Core-level photoemission of Ti6Sn2PbBr36, polymorph F1”.)

A hole in Br2's 1s shell, on a 2×2×2 mesh. The settings with the hole are below, and then the last cycles without it and with it.

```
ENCUT = 450
LREAL = Auto
NBANDS = 136
ISMEAR = 0
SIGMA = 0.03
METAGGA = R2SCAN
ICORELEVEL = 2
CLNT = 1
CLN = 1
CLL = 0
CLZ = 1
NELECT = 256.0

       N       E                     dE             d eps       ncg     rms          rms(c)
DAV:   6    -0.653304471940E+03    0.18314E-03   -0.91810E-04  2640   0.680E-02    0.262E-02
DAV:   7    -0.653304496725E+03   -0.24785E-04   -0.16363E-04  2160   0.248E-02
   1 F= -.65330450E+03 E0= -.65330450E+03  d E =-.952023E-15
the core state eigenenergies are
   1-  1s -13387.4240  2s  -1752.9229  2p  -1549.9324  3s   -243.0408  3p   -177.6896
       3d    -69.1043

       N       E                     dE             d eps       ncg     rms          rms(c)
DAV:  13    -0.359229837862E+03   -0.44857E-04   -0.10788E-04  2100   0.275E-02    0.426E-02
DAV:  14    -0.359229848127E+03   -0.10265E-04   -0.10166E-04  2040   0.258E-02
   1 F= -.35922985E+03 E0= -.35922985E+03  d E =-.806206E-24
```

The transitions use 960 bands on a 3×3×3 mesh, and are amplified 7e+06 times. These are VASP's rows round the strongest, with the energy in eV on its own scale and ε₂ along xx, yy and zz, cut of the off-diagonal columns, which aren't used:

```
  13316.621946332871      0.000383919433      0.000000055751      0.000582833566
  13316.646361556701      0.005583975303      0.000000873052      0.008478549501
  13316.670776780531      0.051699379797      0.000008563848      0.078509993317
  13316.695192004361      0.303259149177      0.000052513619      0.460578136010
  13316.719607228191      1.122200979823      0.000201011434      1.704509951400
  13316.744022452020      2.610405804844      0.000479809826      3.965226178255
  13316.768437675850      3.806380139834      0.000713681899      5.782245369422
  13316.792852899680      3.471925240336      0.000661166106      5.274412641780
  13316.817268123510      1.977956146414      0.000381361407      3.004941339036
  13316.841683347338      0.703031588954      0.000136923722      1.068087805706
  13316.866098571169      0.155778878838      0.000030595851      0.236674432672
  13316.890513794999      0.021507076706      0.000004254361      0.032676323333
  13316.914929018829      0.001849380542      0.000000368089      0.002809867515
```

In the strongest row the mean of xx, yy and zz is 3.2, so before any further broadening σ = 13316.8 eV × (3.2/7e+06) × 1427 Å³/(ħc = 1973.3 eV Å) = 0.44 Mb, as 1 Å² is 100 Mb. The table's scale differs from the bands' by a constant, and on theirs that row is at 0.41 eV.

With the PAW file's arbitrary constant, the hole changes the energy by (-359.230) − (-653.304) = 294.075 eV, and the lowest empty level is at 0.398 eV. So on the scale with that constant, which isn't the photon's energy, the transitions begin at 294.473 eV. This site stands for Br1, Br2, Br3, Br4.

A hole in Sn1's 1s shell, on a 2×2×2 mesh. The settings with the hole are below, and then the last cycles without it and with it.

```
ENCUT = 450
LREAL = Auto
NBANDS = 141
ISMEAR = 0
SIGMA = 0.03
NELECT = 266.0
METAGGA = R2SCAN
ICORELEVEL = 2
CLNT = 2
CLN = 1
CLL = 0
CLZ = 1

       N       E                     dE             d eps       ncg     rms          rms(c)
DAV:   6    -0.653253126092E+03    0.22525E-03   -0.78697E-04  3225   0.110E-01    0.330E-02
DAV:   7    -0.653253125647E+03    0.44462E-06   -0.11915E-04  2355   0.280E-02
   1 F= -.65325313E+03 E0= -.65325313E+03  d E =-.150717E-25
the core state eigenenergies are
  33-  1s -29121.7142  2s  -4418.3754  2p  -3972.1854  3s   -860.5957  3p   -713.5713
       3d   -487.2999  4s   -137.8602  4p    -92.9423

       N       E                     dE             d eps       ncg     rms          rms(c)
DAV:  11    -0.394051714287E+03    0.16826E-03   -0.30729E-04  2805   0.979E-02    0.881E-02
DAV:  12    -0.394051710936E+03    0.33514E-05   -0.21558E-04  2865   0.420E-02
   1 F= -.39405171E+03 E0= -.39405171E+03  d E =-.367148E-28
```

The transitions use 960 bands on a 3×3×3 mesh, and are amplified 3e+07 times. These are VASP's rows round the strongest, with the energy in eV on its own scale and ε₂ along xx, yy and zz, cut of the off-diagonal columns, which aren't used:

```
  29010.061515477559      0.960997131706      0.554638856737      0.582759211473
  29010.086327029352      3.400706546560      1.984591390182      2.099867957128
  29010.111138581145      7.445653383401      4.504506185048      4.849190502295
  29010.135950132943     10.489950676188      7.142299413830      7.959981847273
  29010.160761684736     11.009575707829      9.884498827144     11.292153538283
  29010.185573236529     11.474570986044     13.754017415193     15.030000909597
  29010.210384788323     12.322348453690     16.055625487646     15.917177167626
  29010.235196340116     10.276691806008     12.883955714111     11.419442630195
  29010.260007891913      5.605426364977      6.584144794883      5.207809036737
  29010.284819443707      1.904145374938      2.098438398376      1.483901144838
  29010.309630995500      0.398273565566      0.414655083509      0.263316711340
  29010.334442547293      0.051147448580      0.050680857671      0.029105995097
  29010.359254099087      0.004029175089      0.003825527613      0.002005687424
```

In the strongest row the mean of xx, yy and zz is 14.8, so before any further broadening σ = 29010.2 eV × (14.8/3e+07) × 1427 Å³/(ħc = 1973.3 eV Å) = 1.03 Mb, as 1 Å² is 100 Mb. The table's scale differs from the bands' by a constant, and on theirs that row is at 2.81 eV.

With the PAW file's arbitrary constant, the hole changes the energy by (-394.052) − (-653.253) = 259.201 eV, and the lowest empty level is at -0.171 eV. So on the scale with that constant, which isn't the photon's energy, the transitions begin at 259.031 eV. This site stands for Sn1.

### PbBr2, a competing phase

Within 0.02 Å its space group is Pnma, and its cell of 12 atoms has these vectors in Å, which fix x, y and z: a₁ = (0.0000, -4.7357, 0.0000); a₂ = (-8.0110, 0.0000, 0.0000); a₃ = (0.0000, 0.0000, -9.5830). Each atom's number in VASP's tables for this cell (a supercell has its own), its site and its fractional coordinates are:

(This output is printed above, under “NMR shieldings of Ti6Sn2PbBr36, polymorph F1”.)

(This table is printed above, under “NMR shieldings of Ti6Sn2PbBr36, polymorph F1”.)

Its holes are made in a supercell of 48 atoms, in which a hole's images lie at least 12.4 Å away. The electron leaves the cell, whose charge a uniform background cancels.

With this electronic permittivity, from r²SCAN for independent particles, the images' energy is 0.322 eV.

(This output is printed above, under “Core-level photoemission of Ti6Sn2PbBr36, polymorph F1”.)

A hole in Br1's 1s shell, on a 2×2×2 mesh. The settings with the hole are below, and then the last cycles without it and with it.

```
ENCUT = 450
LREAL = Auto
NBANDS = 152
ISMEAR = 0
SIGMA = 0.03
METAGGA = R2SCAN
ICORELEVEL = 2
CLNT = 1
CLN = 1
CLL = 0
CLZ = 1
NELECT = 288.0

       N       E                     dE             d eps       ncg     rms          rms(c)
DAV:   6    -0.137674528484E+04    0.13480E-02   -0.56024E-03  2400   0.143E-01    0.198E-01
DAV:   7    -0.137674532571E+04   -0.40867E-04   -0.44587E-04  2280   0.384E-02
   1 F= -.13767453E+04 E0= -.13767453E+04  d E =-.202646E-12
the core state eigenenergies are
   1-  1s -13385.1790  2s  -1750.6842  2p  -1547.6930  3s   -240.8059  3p   -175.4549
       3d    -66.8706

       N       E                     dE             d eps       ncg     rms          rms(c)
DAV:  13    -0.108526199375E+04   -0.73084E-04   -0.34924E-04  2160   0.343E-02    0.168E-01
DAV:  14    -0.108526202950E+04   -0.35749E-04   -0.81961E-05  1650   0.244E-02
   1 F= -.10852620E+04 E0= -.10852620E+04  d E =-.835210E-17
```

The transitions use 960 bands on a 3×3×3 mesh, and are amplified 7e+06 times. These are VASP's rows round the strongest, with the energy in eV on its own scale and ε₂ along xx, yy and zz, cut of the off-diagonal columns, which aren't used:

```
  13321.093969780064      0.189551549124      0.379045079768      0.167595134511
  13321.118299732798      0.188318011897      0.357850702516      0.178914016510
  13321.142629685532      0.203720971336      0.340058899520      0.179842715938
  13321.166959638265      0.236964567873      0.329558844005      0.195202356767
  13321.191289590999      0.283423673077      0.338754014067      0.241911164597
  13321.215619543733      0.319006090157      0.372528638033      0.293752026349
  13321.239949496467      0.320861152801      0.381160085753      0.313795588195
  13321.264279449200      0.293483822302      0.357461349746      0.305078777286
  13321.288609401934      0.264632296430      0.380123402658      0.287264771256
  13321.312939354668      0.253571838450      0.463707220029      0.259341660996
  13321.337269307402      0.268904790585      0.516978508114      0.224609098201
  13321.361599260135      0.303237915182      0.479621501234      0.196011183932
  13321.385929212869      0.336944464987      0.406637745958      0.171422521183
```

In the strongest row the mean of xx, yy and zz is 0.339, so before any further broadening σ = 13321.2 eV × (0.339/7e+06) × 1454 Å³/(ħc = 1973.3 eV Å) = 0.0475 Mb, as 1 Å² is 100 Mb. The table's scale differs from the bands' by a constant, and on theirs that row is at 4.88 eV.

With the PAW file's arbitrary constant, the hole changes the energy by (-1085.262) − (-1376.745) = 291.483 eV, and the lowest empty level is at 4.362 eV. So on the scale with that constant, which isn't the photon's energy, the transitions begin at 295.845 eV. This site stands for Br1.

A hole in Br2's 1s shell, on a 2×2×2 mesh. The settings with the hole are below, and then the last cycles without it and with it.

```
ENCUT = 450
LREAL = Auto
NBANDS = 152
ISMEAR = 0
SIGMA = 0.03
METAGGA = R2SCAN
ICORELEVEL = 2
CLNT = 1
CLN = 1
CLL = 0
CLZ = 1
NELECT = 288.0

       N       E                     dE             d eps       ncg     rms          rms(c)
DAV:   6    -0.137674585061E+04    0.13350E-02   -0.55794E-03  2370   0.143E-01    0.196E-01
DAV:   7    -0.137674589167E+04   -0.41063E-04   -0.44969E-04  2280   0.385E-02
   1 F= -.13767459E+04 E0= -.13767459E+04  d E =-.200402E-12
the core state eigenenergies are
   1-  1s -13385.1563  2s  -1750.6699  2p  -1547.6775  3s   -240.8074  3p   -175.4569
       3d    -66.8739

       N       E                     dE             d eps       ncg     rms          rms(c)
DAV:  17    -0.108532146677E+04    0.27157E-04   -0.16513E-03  2400   0.780E-02    0.121E-01
DAV:  18    -0.108532144562E+04    0.21146E-04   -0.20266E-04  2025   0.311E-02
   1 F= -.10853214E+04 E0= -.10853214E+04  d E =-.111082E-16
```

The transitions use 960 bands on a 3×3×3 mesh, and are amplified 7e+06 times. These are VASP's rows round the strongest, with the energy in eV on its own scale and ε₂ along xx, yy and zz, cut of the off-diagonal columns, which aren't used:

```
  13321.015080843283      0.270589165779      0.669294383605      0.186025010963
  13321.039410688612      0.291659130956      0.603393720006      0.164912071265
  13321.063740533942      0.294081650944      0.457197935593      0.189443320441
  13321.088070379272      0.310095206909      0.348506459321      0.252431313050
  13321.112400224600      0.356275723028      0.348089296681      0.315436025421
  13321.136730069929      0.397399547709      0.397666840421      0.348043347044
  13321.161059915259      0.392145960715      0.395425845636      0.359156772318
  13321.185389760589      0.349519833713      0.340818400436      0.350877235443
  13321.209719605919      0.317390073394      0.303376084513      0.329533761669
  13321.234049451248      0.306878768667      0.294025479377      0.322588327052
  13321.258379296576      0.282766493053      0.280593480595      0.321044397380
  13321.282709141906      0.240870881857      0.283566831906      0.301488095525
  13321.307038987236      0.210180136765      0.348275519615      0.278441572390
```

In the strongest row the mean of xx, yy and zz is 0.382, so before any further broadening σ = 13321.2 eV × (0.382/7e+06) × 1454 Å³/(ħc = 1973.3 eV Å) = 0.0536 Mb, as 1 Å² is 100 Mb. The table's scale differs from the bands' by a constant, and on theirs that row is at 4.80 eV.

With the PAW file's arbitrary constant, the hole changes the energy by (-1085.321) − (-1376.746) = 291.424 eV, and the lowest empty level is at 4.377 eV. So on the scale with that constant, which isn't the photon's energy, the transitions begin at 295.802 eV. This site stands for Br2.

### Br2, a competing phase

Within 0.02 Å its space group is Cmce, and its cell of 4 atoms has these vectors in Å, which fix x, y and z: a₁ = (3.3875, -2.0858, 0.0000); a₂ = (3.3875, 2.0858, 0.0000); a₃ = (0.0000, 0.0000, 8.6722). Each atom's number in VASP's tables for this cell (a supercell has its own), its site and its fractional coordinates are:

```
  1 Br1   0.85500 0.14500 0.11668
  2 Br1   0.64500 0.35500 0.61668
  3 Br1   0.14500 0.85500 0.88332
  4 Br1   0.35500 0.64500 0.38332
```

| Site | Atoms in the cell | Neighbours (within 1.2 times either atom's nearest, as they are or scaled by covalent radii, with no atom but hydrogen between; a cation among anions lists only those) |
| --- | --- | --- |
| Br1 | 4 | 1 Br at 2.36 Å |

Its holes are made in a supercell of 32 atoms, in which a hole's images lie at least 10.7 Å away. The electron leaves the cell, whose charge a uniform background cancels.

With this electronic permittivity, from r²SCAN for independent particles, the images' energy is 0.326 eV.

(This output is printed above, under “Core-level photoemission of Ti6Sn2PbBr36, polymorph F1”.)

A hole in Br1's 1s shell, on a 3×3×3 mesh. The settings with the hole are below, and then the last cycles without it and with it.

```
ENCUT = 450
LREAL = Auto
NBANDS = 120
ISMEAR = 0
SIGMA = 0.03
METAGGA = R2SCAN
ICORELEVEL = 2
CLNT = 1
CLN = 1
CLL = 0
CLZ = 1
NELECT = 224.0

       N       E                     dE             d eps       ncg     rms          rms(c)
DAV:   5    -0.424051185705E+03   -0.36473E-04   -0.34460E-04  3152   0.371E-02    0.744E-02
DAV:   6    -0.424051198263E+03   -0.12558E-04   -0.54918E-05  1448   0.246E-02
   1 F= -.42405120E+03 E0= -.42405120E+03  d E =-.358151E-15
the core state eigenenergies are
   1-  1s -13387.6203  2s  -1753.0830  2p  -1550.0971  3s   -243.1572  3p   -177.8046
       3d    -69.2124

       N       E                     dE             d eps       ncg     rms          rms(c)
DAV:  13    -0.130478451733E+03   -0.95629E-04   -0.54549E-04  3104   0.657E-02    0.513E-02
DAV:  14    -0.130478451878E+03   -0.14454E-06   -0.60894E-05  1616   0.302E-02
   1 F= -.13047845E+03 E0= -.13047845E+03  d E =-.102949E-05
```

The transitions use 672 bands on a 3×3×3 mesh, and are amplified 7e+06 times. These are VASP's rows round the strongest, with the energy in eV on its own scale and ε₂ along xx, yy and zz, cut of the off-diagonal columns, which aren't used:

```
  13316.577224948418      0.001031582170      0.006900448627      0.018840774522
  13316.601606725424      0.000299890343      0.059987917604      0.164243487907
  13316.625988502430      0.000060825765      0.332256438991      0.912993386325
  13316.650370279438      0.000027981142      1.180050306207      3.256200223211
  13316.674752056444      0.000049611054      2.712241807104      7.519417881165
  13316.699133833450      0.000074536089      4.081829251210     11.373375077101
  13316.723515610456      0.000077210660      4.102054191106     11.480572483212
  13316.747897387464      0.000055914945      2.960188106286      8.280927243205
  13316.772279164470      0.000031452682      2.104554365970      5.781314096840
  13316.796660941476      0.000020378602      2.244999731263      6.025746220233
  13316.821042718482      0.000018597802      2.534155299586      6.768865525402
  13316.845424495488      0.000014899271      2.033261252340      5.441083488583
  13316.869806272496      0.000007952192      1.048637433188      2.813759832943
```

In the strongest row the mean of xx, yy and zz is 5.19, so before any further broadening σ = 13316.7 eV × (5.19/7e+06) × 980 Å³/(ħc = 1973.3 eV Å) = 0.491 Mb, as 1 Å² is 100 Mb. The table's scale differs from the bands' by a constant, and on theirs that row is at 0.37 eV.

With the PAW file's arbitrary constant, the hole changes the energy by (-130.478) − (-424.051) = 293.573 eV, and the lowest empty level is at 0.337 eV. So on the scale with that constant, which isn't the photon's energy, the transitions begin at 293.909 eV. This site stands for Br1.

### The spectra

Each is the mean over directions and sites, broadened by a Gaussian of 0.7 eV and a Lorentzian of 0.4 eV. Energies are counted from where the reference's curve first reaches half its greatest height. Two crystals' maxima need not be the same features. So the reference's whole curve is moved, in steps of 0.01 eV up to 4 either way, and scaled, until it fits the other best by least squares, leaving out the last 4 eV. The misfit is the root mean square of what is left, as a share of the curve's own, and the shift is given only where that is under 15%. Transitions are kept up to 20 eV above the lowest empty level, or until bands run out, so an edge with weak low states ends soon after its main peak. A charged cell's images would raise a tightly bound final state by their energy and lower a free one by as much, so they aren't corrected for. The error bar is the largest of the difference between two crystals' image energies, the fit's own uncertainty, taken as half the range of shifts whose misfit is within a tenth of the best, and the spectra's step of 0.05 eV. Pb's edge in Ti6Sn2PbBr36 wasn't calculated. In F1-10 these sites' edges stand in for their element's other sites: Ti2 (of 6 sites); Br8, Br25 and Br36 (of 36 sites); Sn2 (of 2 sites). In F1-1 these sites' edges stand in for their element's other sites: Ti2 (of 2 sites); Br5, Br7 and Br8 (of 9 sites).

#### Ti

The curves' zero, the half height of TiBr4's, lies at -99.75 eV on the scale with the file's constant. The cross-sections are in Mb per atom.

| Energy (eV) | Ti6Sn2PbBr36 (F1) | TiBr4 |
| --- | --- | --- |
| -10.50 | 0.00023 | 0 |
| -10.25 | 0.000266 | 0 |
| -10.00 | 0.00031 | 0 |
| -9.75 | 0.000366 | 0 |
| -9.50 | 0.000439 | 0 |
| -9.25 | 0.000536 | 0.000097 |
| -9.00 | 0.000672 | 0.000116 |
| -8.75 | 0.000868 | 0.000143 |
| -8.50 | 0.00117 | 0.000184 |
| -8.25 | 0.00167 | 0.000253 |
| -8.00 | 0.0026 | 0.00039 |
| -7.75 | 0.00473 | 0.000671 |
| -7.50 | 0.01 | 0.00112 |
| -7.25 | 0.0212 | 0.00156 |
| -7.00 | 0.0353 | 0.0018 |
| -6.75 | 0.0405 | 0.00228 |
| -6.50 | 0.0309 | 0.00391 |
| -6.25 | 0.0168 | 0.00698 |
| -6.00 | 0.00787 | 0.00975 |
| -5.75 | 0.00409 | 0.00978 |
| -5.50 | 0.00266 | 0.00732 |
| -5.25 | 0.00209 | 0.00452 |
| -5.00 | 0.0018 | 0.00264 |
| -4.75 | 0.00157 | 0.00172 |
| -4.50 | 0.00137 | 0.00142 |
| -4.25 | 0.0012 | 0.00137 |
| -4.00 | 0.0011 | 0.00129 |
| -3.75 | 0.0011 | 0.00116 |
| -3.50 | 0.00117 | 0.00105 |
| -3.25 | 0.00131 | 0.00103 |
| -3.00 | 0.00154 | 0.0011 |
| -2.75 | 0.00193 | 0.00122 |
| -2.50 | 0.00254 | 0.0014 |
| -2.25 | 0.00333 | 0.00164 |
| -2.00 | 0.00409 | 0.00197 |
| -1.75 | 0.00479 | 0.00242 |
| -1.50 | 0.00591 | 0.00307 |
| -1.25 | 0.00841 | 0.00413 |
| -1.00 | 0.0141 | 0.00608 |
| -0.75 | 0.0264 | 0.0101 |
| -0.50 | 0.0483 | 0.0177 |
| -0.25 | 0.0734 | 0.0292 |
| +0.00 | 0.0851 | 0.0423 |
| +0.25 | 0.0766 | 0.0543 |
| +0.50 | 0.0603 | 0.0648 |
| +0.75 | 0.0482 | 0.0732 |
| +1.00 | 0.0417 | 0.0776 |
| +1.25 | 0.0392 | 0.0767 |
| +1.50 | 0.0408 | 0.0737 |
| +1.75 | 0.0468 | 0.0733 |
| +2.00 | 0.0562 | 0.0762 |
| +2.25 | 0.0658 | 0.0804 |
| +2.50 | 0.0731 | 0.0834 |
| +2.75 | 0.0774 | 0.0826 |
| +3.00 | 0.0794 | 0.0777 |
| +3.25 | 0.0798 | 0.0724 |
| +3.50 | 0.0779 | 0.071 |
| +3.75 | 0.0724 | 0.0734 |
| +4.00 | 0.0642 | 0.075 |
| +4.25 | 0.0555 | 0.0732 |
| +4.50 | 0.048 | 0.069 |
| +4.75 | 0.0425 | 0.0633 |
| +5.00 | 0.039 | 0.0568 |
| +5.25 | 0.0369 | 0.0511 |
| +5.50 | 0.0357 | 0.0465 |
| +5.75 | 0.0356 | 0.0422 |
| +6.00 | 0.037 | 0.0383 |
| +6.25 | 0.0401 | 0.0356 |
| +6.50 | 0.0443 | 0.0346 |
| +6.75 | 0.0482 | 0.0344 |
| +7.00 | 0.0506 | 0.0345 |
| +7.25 | 0.0516 | 0.0356 |
| +7.50 | 0.0516 | 0.0387 |
| +7.75 | 0.0509 | 0.044 |
| +8.00 | 0.0496 | 0.0506 |
| +8.25 | 0.048 | 0.0554 |
| +8.50 | 0.0465 | 0.0568 |
| +8.75 | 0.0455 | 0.056 |
| +9.00 | 0.0453 | 0.0547 |
| +9.25 | 0.0461 | 0.0529 |
| +9.50 | 0.0478 | 0.0497 |
| +9.75 | 0.0496 | 0.0457 |
| +10.00 | 0.0504 | 0.0421 |
| +10.25 | 0.0499 | 0.0396 |
| +10.50 | 0.0485 | 0.0387 |
| +10.75 | 0.0466 | 0.0395 |
| +11.00 | 0.045 | 0.041 |
| +11.25 | 0.0437 | 0.0415 |
| +11.50 |  | 0.0402 |

#### Br

The curves' zero, the half height of TiBr4's, lies at 300.71 eV on the scale with the file's constant. The cross-sections are in Mb per atom.

| Energy (eV) | Ti6Sn2PbBr36 (F1) | TiBr4 | SnBr4 | PbBr2 | Br2 |
| --- | --- | --- | --- | --- | --- |
| -10.55 | 0.000141 | 0.000113 | 0.000141 | 0 | 0.000362 |
| -10.30 | 0.00016 | 0.000131 | 0.00016 | 0.0000362 | 0.000416 |
| -10.05 | 0.000185 | 0.000151 | 0.000182 | 0.0000607 | 0.000482 |
| -9.80 | 0.000215 | 0.000173 | 0.000209 | 0.0000829 | 0.000565 |
| -9.55 | 0.000253 | 0.000201 | 0.000242 | 0.000103 | 0.000671 |
| -9.30 | 0.000304 | 0.000237 | 0.000284 | 0.000124 | 0.000811 |
| -9.05 | 0.000378 | 0.000284 | 0.000337 | 0.000146 | 0.001 |
| -8.80 | 0.000493 | 0.000349 | 0.000424 | 0.000168 | 0.00127 |
| -8.55 | 0.000688 | 0.000444 | 0.000554 | 0.000193 | 0.00167 |
| -8.30 | 0.00107 | 0.000593 | 0.000703 | 0.00022 | 0.00231 |
| -8.05 | 0.00184 | 0.000857 | 0.000912 | 0.000252 | 0.00346 |
| -7.80 | 0.003 | 0.00141 | 0.00124 | 0.00029 | 0.00589 |
| -7.55 | 0.004 | 0.00266 | 0.00181 | 0.000337 | 0.0118 |
| -7.30 | 0.00457 | 0.00493 | 0.00296 | 0.000396 | 0.0255 |
| -7.05 | 0.00601 | 0.0075 | 0.00576 | 0.000473 | 0.0471 |
| -6.80 | 0.0104 | 0.00895 | 0.0124 | 0.000576 | 0.0627 |
| -6.55 | 0.0176 | 0.00953 | 0.0239 | 0.000721 | 0.0564 |
| -6.30 | 0.0236 | 0.0106 | 0.0337 | 0.000935 | 0.0353 |
| -6.05 | 0.0244 | 0.0124 | 0.0318 | 0.00128 | 0.0181 |
| -5.80 | 0.0201 | 0.0141 | 0.0205 | 0.00191 | 0.0108 |
| -5.55 | 0.0138 | 0.0149 | 0.0102 | 0.00325 | 0.00952 |
| -5.30 | 0.00833 | 0.0148 | 0.00509 | 0.00623 | 0.00992 |
| -5.05 | 0.00493 | 0.014 | 0.00326 | 0.0119 | 0.00936 |
| -4.80 | 0.00329 | 0.012 | 0.0028 | 0.0196 | 0.00753 |
| -4.55 | 0.00262 | 0.00883 | 0.00274 | 0.0266 | 0.00529 |
| -4.30 | 0.00233 | 0.00569 | 0.00269 | 0.0297 | 0.00335 |
| -4.05 | 0.00226 | 0.00346 | 0.00277 | 0.0284 | 0.00205 |
| -3.80 | 0.00265 | 0.00215 | 0.00355 | 0.0245 | 0.00133 |
| -3.55 | 0.004 | 0.00144 | 0.00615 | 0.0201 | 0.000981 |
| -3.30 | 0.00639 | 0.00107 | 0.0123 | 0.0164 | 0.000796 |
| -3.05 | 0.0088 | 0.000891 | 0.0218 | 0.0131 | 0.00069 |
| -2.80 | 0.00936 | 0.000823 | 0.0277 | 0.01 | 0.000627 |
| -2.55 | 0.00754 | 0.00082 | 0.0242 | 0.00736 | 0.000589 |
| -2.30 | 0.00515 | 0.000866 | 0.0156 | 0.00513 | 0.000572 |
| -2.05 | 0.00393 | 0.000965 | 0.00988 | 0.00349 | 0.000574 |
| -1.80 | 0.00387 | 0.00114 | 0.00788 | 0.00247 | 0.000591 |
| -1.55 | 0.00433 | 0.00144 | 0.00697 | 0.00203 | 0.000627 |
| -1.30 | 0.00492 | 0.00198 | 0.00567 | 0.00205 | 0.000684 |
| -1.05 | 0.00555 | 0.00298 | 0.00426 | 0.00254 | 0.000764 |
| -0.80 | 0.00663 | 0.0047 | 0.00343 | 0.00363 | 0.000866 |
| -0.55 | 0.0087 | 0.00736 | 0.00346 | 0.00566 | 0.0011 |
| -0.30 | 0.0117 | 0.0109 | 0.00425 | 0.00899 | 0.00163 |
| -0.05 | 0.0153 | 0.0149 | 0.00572 | 0.0135 | 0.00258 |
| +0.20 | 0.0189 | 0.0191 | 0.00825 | 0.018 | 0.00413 |
| +0.45 | 0.0217 | 0.0229 | 0.0119 | 0.021 | 0.00639 |
| +0.70 | 0.0235 | 0.0256 | 0.0162 | 0.0221 | 0.00911 |
| +0.95 | 0.0247 | 0.0271 | 0.0203 | 0.022 | 0.0117 |
| +1.20 | 0.0256 | 0.0278 | 0.0237 | 0.0212 | 0.0139 |
| +1.45 | 0.0263 | 0.0284 | 0.0265 | 0.0201 | 0.0162 |
| +1.70 | 0.0273 | 0.0293 | 0.0283 | 0.0189 | 0.0188 |
| +1.95 | 0.0282 | 0.0304 | 0.0286 | 0.0175 | 0.0211 |
| +2.20 | 0.0284 | 0.0311 | 0.0275 | 0.0162 | 0.0225 |
| +2.45 | 0.0272 | 0.0306 | 0.0257 | 0.0156 | 0.0226 |
| +2.70 | 0.0252 | 0.0291 | 0.0234 | 0.0159 | 0.0221 |
| +2.95 | 0.0239 | 0.0276 | 0.0212 | 0.0168 | 0.0216 |
| +3.20 | 0.0236 | 0.0272 | 0.0194 | 0.0175 | 0.0213 |
| +3.45 | 0.0235 | 0.0277 | 0.0181 | 0.0177 | 0.0211 |
| +3.70 | 0.0226 | 0.0284 | 0.0171 | 0.0174 | 0.0209 |
| +3.95 | 0.0209 | 0.0283 | 0.0163 | 0.0167 | 0.0203 |
| +4.20 | 0.0186 | 0.0272 | 0.0158 | 0.0159 | 0.0194 |
| +4.45 | 0.0164 | 0.0253 | 0.0155 | 0.0155 | 0.0185 |
| +4.70 | 0.0149 | 0.0229 | 0.0149 | 0.0156 | 0.0177 |
| +4.95 | 0.0141 | 0.0206 | 0.0138 | 0.0161 | 0.0169 |
| +5.20 | 0.0136 | 0.0186 | 0.0126 | 0.0166 | 0.0163 |
| +5.45 | 0.0128 | 0.0167 | 0.0117 | 0.0169 | 0.0161 |
| +5.70 | 0.0119 | 0.0149 | 0.0113 | 0.017 | 0.0161 |
| +5.95 | 0.0111 | 0.0133 | 0.0114 | 0.0171 | 0.0158 |
| +6.20 | 0.0108 | 0.012 | 0.0121 | 0.0175 | 0.0148 |
| +6.45 | 0.011 | 0.0109 | 0.0131 | 0.0178 | 0.014 |
| +6.70 | 0.0115 | 0.0101 | 0.014 | 0.018 | 0.014 |
| +6.95 | 0.012 | 0.00976 | 0.0144 | 0.0182 | 0.0146 |
| +7.20 | 0.0126 | 0.01 | 0.0145 | 0.0184 | 0.0149 |
| +7.45 | 0.0131 | 0.0108 | 0.0144 | 0.0187 | 0.015 |
| +7.70 | 0.0135 | 0.012 | 0.0141 | 0.0188 | 0.0154 |
| +7.95 | 0.0136 | 0.0134 | 0.0139 | 0.0188 | 0.016 |
| +8.20 | 0.0134 | 0.0143 | 0.0139 | 0.0189 | 0.0166 |
| +8.45 | 0.0132 | 0.0146 | 0.0142 | 0.019 | 0.0168 |
| +8.70 | 0.0131 | 0.0147 | 0.0148 | 0.0188 | 0.0165 |
| +8.95 | 0.0134 | 0.0148 | 0.0155 | 0.0184 | 0.016 |
| +9.20 | 0.0141 | 0.0147 | 0.0165 | 0.0179 | 0.0161 |
| +9.45 | 0.0147 | 0.0142 | 0.0178 | 0.0175 | 0.0169 |
| +9.70 | 0.0152 | 0.0136 | 0.0191 | 0.0173 | 0.0181 |
| +9.95 | 0.0155 | 0.0131 | 0.0201 | 0.0176 | 0.0193 |
| +10.20 | 0.0163 | 0.013 | 0.0205 | 0.0182 | 0.0201 |
| +10.45 | 0.0174 | 0.0134 | 0.0209 | 0.0189 | 0.0202 |
| +10.70 | 0.0188 | 0.0142 | 0.0216 | 0.0196 | 0.0194 |
| +10.95 | 0.0202 | 0.0153 | 0.0226 | 0.0205 | 0.0183 |
| +11.20 | 0.0215 | 0.0162 | 0.0234 | 0.0214 | 0.0182 |
| +11.45 |  | 0.0169 | 0.0236 | 0.022 | 0.019 |
| +11.70 |  | 0.0173 | 0.0234 | 0.0219 | 0.0201 |
| +11.95 |  |  | 0.0228 | 0.0214 | 0.0206 |
| +12.20 |  |  | 0.0222 | 0.021 |  |
| +12.45 |  |  | 0.0217 | 0.0207 |  |
| +12.70 |  |  |  | 0.0206 |  |
| +12.95 |  |  |  | 0.0204 |  |
| +13.20 |  |  |  | 0.0205 |  |
| +13.45 |  |  |  | 0.0207 |  |
| +13.70 |  |  |  | 0.0207 |  |
| +13.95 |  |  |  | 0.0203 |  |

#### Sn

The curves' zero, the half height of SnBr4's, lies at 261.55 eV on the scale with the file's constant. The cross-sections are in Mb per atom.

| Energy (eV) | Ti6Sn2PbBr36 (F1) | SnBr4 |
| --- | --- | --- |
| -5.55 | 0 | 0 |
| -5.30 | 0.000228 | 0.000227 |
| -5.05 | 0.000284 | 0.000282 |
| -4.80 | 0.000322 | 0.000319 |
| -4.55 | 0.000357 | 0.000353 |
| -4.30 | 0.000397 | 0.000392 |
| -4.05 | 0.000444 | 0.000438 |
| -3.80 | 0.0005 | 0.000493 |
| -3.55 | 0.000567 | 0.000558 |
| -3.30 | 0.000649 | 0.000638 |
| -3.05 | 0.00075 | 0.000736 |
| -2.80 | 0.000878 | 0.000857 |
| -2.55 | 0.00104 | 0.00101 |
| -2.30 | 0.00125 | 0.00121 |
| -2.05 | 0.00152 | 0.00148 |
| -1.80 | 0.00191 | 0.00184 |
| -1.55 | 0.00249 | 0.00238 |
| -1.30 | 0.00343 | 0.00319 |
| -1.05 | 0.00508 | 0.00457 |
| -0.80 | 0.00824 | 0.00719 |
| -0.55 | 0.0147 | 0.0129 |
| -0.30 | 0.029 | 0.0265 |
| -0.05 | 0.0567 | 0.055 |
| +0.20 | 0.0921 | 0.0938 |
| +0.45 | 0.109 | 0.113 |
| +0.70 | 0.089 | 0.091 |
| +0.95 | 0.0519 | 0.0517 |
| +1.20 | 0.0247 | 0.0242 |
| +1.45 | 0.012 | 0.0118 |
| +1.70 | 0.00687 | 0.00694 |
| +1.95 | 0.00467 | 0.00494 |
| +2.20 | 0.00367 | 0.00421 |
| +2.45 | 0.00324 | 0.00409 |
| +2.70 | 0.00295 | 0.004 |
| +2.95 | 0.00256 | 0.00358 |
| +3.20 | 0.00212 | 0.00288 |
| +3.45 | 0.00183 | 0.00225 |
| +3.70 | 0.00177 | 0.0019 |
| +3.95 | 0.00197 | 0.00192 |
| +4.20 | 0.0026 | 0.00234 |
| +4.45 | 0.00402 | 0.00335 |
| +4.70 | 0.00665 | 0.00528 |
| +4.95 | 0.0104 | 0.00839 |
| +5.20 | 0.0143 | 0.0122 |
| +5.45 | 0.0171 | 0.0152 |
| +5.70 | 0.0178 | 0.016 |
| +5.95 | 0.0164 | 0.015 |
| +6.20 | 0.0137 | 0.0132 |
| +6.45 | 0.0108 | 0.0115 |
| +6.70 | 0.00872 | 0.0101 |
| +6.95 | 0.00768 | 0.00897 |
| +7.20 | 0.00736 | 0.00816 |
| +7.45 | 0.00736 | 0.00768 |
| +7.70 | 0.00732 | 0.00745 |
| +7.95 | 0.00702 | 0.00734 |
| +8.20 | 0.00653 | 0.00732 |
| +8.45 | 0.00607 | 0.00747 |
| +8.70 | 0.00584 | 0.00778 |
| +8.95 | 0.00592 | 0.0081 |
| +9.20 | 0.00633 | 0.00827 |
| +9.45 | 0.00702 | 0.00832 |
| +9.70 | 0.00787 | 0.00832 |
| +9.95 | 0.00871 | 0.00838 |
| +10.20 | 0.0094 | 0.00854 |
| +10.45 | 0.00989 | 0.00869 |
| +10.70 | 0.0101 | 0.00864 |
| +10.95 | 0.00993 | 0.00834 |
| +11.20 | 0.0092 | 0.00792 |
| +11.45 | 0.00828 | 0.00756 |
| +11.70 | 0.00765 | 0.00737 |
| +11.95 | 0.00736 | 0.0073 |
| +12.20 | 0.00712 | 0.00728 |
| +12.45 | 0.0069 | 0.00726 |
| +12.70 | 0.00681 | 0.00721 |
| +12.95 | 0.00686 | 0.0072 |
| +13.20 | 0.00699 | 0.00732 |
| +13.45 | 0.00713 | 0.00754 |
| +13.70 | 0.00731 | 0.0078 |
| +13.95 | 0.00759 | 0.00801 |
| +14.20 | 0.00802 | 0.00813 |
| +14.45 | 0.0084 | 0.00816 |
| +14.70 | 0.00849 | 0.00806 |
| +14.95 | 0.00832 | 0.00788 |
| +15.20 | 0.00811 | 0.00778 |
| +15.45 | 0.008 | 0.00781 |
| +15.70 | 0.00806 | 0.00783 |
| +15.95 | 0.00825 | 0.00771 |
| +16.20 | 0.00844 | 0.0076 |

| Element | Phase | Fitted shift (eV) | The fit's uncertainty (eV) | Difference of image energies (eV) |
| --- | --- | --- | --- | --- |
| Sn | Ti6Sn2PbBr36 (F1) | -0.01 | 0.01 | 0.07 |

| Element | Phase | Reference | Up to five most prominent maxima, in eV (height in Mb) | Misfit to the reference (%) | Shift that aligns them (eV) |
| --- | --- | --- | --- | --- | --- |
| Ti | Ti6Sn2PbBr36 (F1) | TiBr4 | -6.8 (0.0408), +0.0 (0.0851), +3.2 (0.0799), +7.3 (0.0517), +10.0 (0.0504) | 28.6 | shapes differ |
| Ti | TiBr4 | TiBr4 | -5.8 (0.0102), +1.0 (0.0778), +2.6 (0.0836), +4.0 (0.075), +8.5 (0.0568) | the reference |  |
| Br | Ti6Sn2PbBr36 (F1) | TiBr4 | -6.1 (0.0248), -2.8 (0.00946), +2.1 (0.0285) | 22.9 | shapes differ |
| Br | TiBr4 | TiBr4 | -5.4 (0.015), +2.2 (0.0311), +3.8 (0.0285), +9.0 (0.0148) | the reference |  |
| Br | SnBr4 | TiBr4 | -6.2 (0.0346), -2.8 (0.0278), +1.9 (0.0286), +11.4 (0.0236) | 52.3 | shapes differ |
| Br | PbBr2 | TiBr4 | -4.2 (0.0298), +0.8 (0.0222), +3.4 (0.0177), +8.4 (0.019), +11.5 (0.022) | 50.1 | shapes differ |
| Br | Br2 | TiBr4 | -6.7 (0.0634), +2.4 (0.0227), +10.3 (0.0203) | 67.1 | shapes differ |
| Sn | Ti6Sn2PbBr36 (F1) | SnBr4 | +0.5 (0.109), +5.7 (0.0179), +10.8 (0.0101) | 4.5 | -0.01 ± 0.07 |
| Sn | SnBr4 | SnBr4 | +0.5 (0.113), +5.7 (0.0161) | the reference |  |

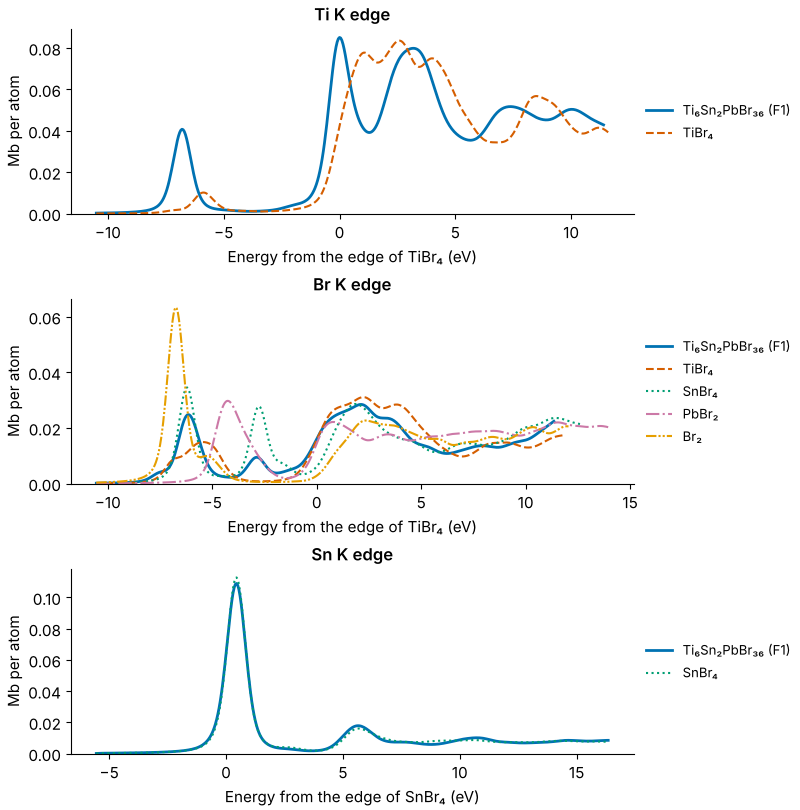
The K edges of a powder of Ti6Sn2PbBr36 (F1) and of its competing phases, with a whole core hole, in r²SCAN. Lines are broadened by a Gaussian of 0.7 eV and a Lorentzian of 0.4 eV. The hole's lifetime isn't included, and would blur a heavy element's edge much more.

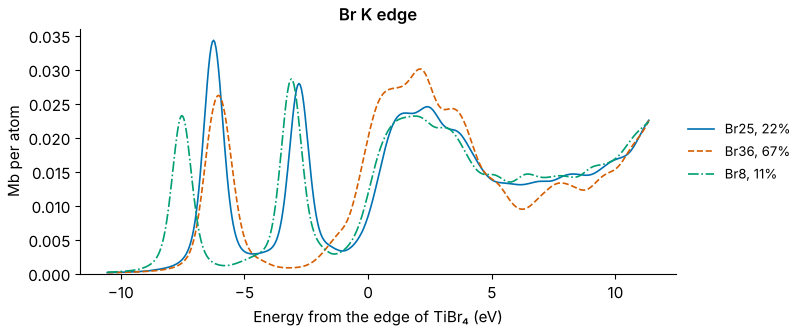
The K edges of single sites of Ti6Sn2PbBr36 (F1-10), each with the share of the element's atoms that it stands for.

Each is the whole time from the start to the converged result. Like runs can differ several times over from one machine to another.

```
```

## Surface energies, cleavage and equilibrium shape of Ti₆Sn₂PbBr₃₆, polymorph F1

### Set-up

The slabs are cut from F1-10, the ordering of polymorph F1 that stands for the most weight at 300 K, 51%. Miller indices refer to the conventional P1 cell with a = 11.040, b = 13.076 and c = 13.078 Å, α = 79.4°, β = 65.2° and γ = 65.2°.

A face's energy γ is what it costs to make a unit of its area, found from a slab with two faces: γ = (E_slab − N e_crystal)/2A, where the slab has N atoms and A is the area of one side. It sets which faces a crystal shows, where it cleaves, and how much small particles or thin films pay for their surface.

The many faces and cuts are ranked first in PET-MAD, an open machine-learned potential trained on r²SCAN, with the D3 dispersion correction added. The faces tried are the lattice's densest planes and those whose planes of atoms lie furthest apart. Each is cut between every two planes of atoms, through a plane whose atoms can be shared between the two sides, and along the path that breaks the weakest bonds, which needn't be flat. Every slab has the crystal's own composition. The lowest cuts are relaxed with their middle held, first in their own symmetry and then after a random shake of 0.1 Å.

### The ranking in PET-MAD

| Face | Spacing of lattice planes (Å) | Widest empty space between planes of atoms (Å) | Faces of its kind, with their opposites |
| --- | --- | --- | --- |
| (001) | 11.87 | 1.84 | 2 |
| (010) | 11.87 | 1.86 | 2 |
| (100) | 9.25 | 0.74 | 2 |
| (111) | 9.22 | 0.69 | 2 |
| (110) | 9.21 | 0.78 | 2 |
| (101) | 9.21 | 0.78 | 2 |
| (011) | 8.43 | 1.31 | 2 |
| (0 1 −1) | 8.35 | 1.34 | 2 |
| (1 0 −1) | 6.23 | 0.46 | 2 |
| (1 −1 0) | 6.23 | 0.48 | 2 |
| (211) | 5.52 | 2.55 | 2 |
| (−4 1 1) | 1.97 | 1.76 | 2 |
| (455) | 1.97 | 1.73 | 2 |

(−4 1 1) and (455) gave no usable slab, being too large or rejected as below.

For the cuts that were relaxed the program returned the following, with energies in J/m². Each relaxation has at most 90 steps, and a shake is kept only if it gains over 0.02 J/m² and 4%. A result is rejected if an atom moves over 3 Å, atoms come too close, the slab swells by 2.4 Å or its surface energy falls below −0.03 J/m², which may also drop a real reconstruction. Broken bonds are counted for one surface cell, whose area is given. A bond's cutoff is put in the widest gap among that pair's distances in the crystal, between 1.15 and 1.4 times the shortest, which gives 3.25 Å for Pb–Br, 3.13 Å for Sn–Br and 2.96 Å for Ti–Br.

| Face | Atoms | Area (Å²) | Like sides | Broken bonds | Largest move (Å) | As cut | Relaxed | Shaken |
| --- | --- | --- | --- | --- | --- | --- | --- | --- |
| (211) | 90 | 281.7 | no | none | 0.06 | 0.096 | 0.096 | 0.096 |
| (011) | 90 | 184.4 | no | none | 0.27 | 0.104 | 0.102 | 0.102 |
| (1 −1 0) | 90 | 249.7 | no | none | 0.22 | 0.109 | 0.108 | 0.108 |
| (001) | 45 | 131.0 | no | none | 0.10 | 0.109 | 0.108 | 0.108 |
| (0 1 −1) | 90 | 186.2 | no | none | 0.25 | 0.111 | 0.108 | 0.108 |
| (1 −1 0) | 90 | 249.7 | no | none | 0.29 | 0.110 | 0.108 | 0.108 |
| (1 0 −1) | 90 | 249.6 | no | none | 0.36 | 0.110 | 0.108 | 0.108 |
| (010) | 45 | 131.1 | no | none | 0.12 | 0.110 | 0.108 | 0.108 |
| (1 0 −1) | 90 | 249.6 | no | none | 0.21 | 0.110 | 0.109 | 0.109 |
| (010) | 45 | 131.1 | no | none | 0.10 | 0.110 | 0.109 | 0.109 |
| (1 0 −1) | 90 | 249.6 | no | none | 0.15 | 0.111 | 0.109 | 0.109 |
| (001) | 45 | 131.0 | no | none | 0.15 | 0.111 | 0.110 | 0.110 |
| (110) | 45 | 168.8 | no | none | 0.08 | 0.112 | 0.111 | 0.111 |
| (101) | 45 | 168.9 | no | none | 0.08 | 0.112 | 0.111 | 0.111 |
| (111) | 45 | 168.7 | no | none | 0.46 | 0.115 | 0.113 | 0.113 |
| (100) | 45 | 168.1 | no | none | 0.18 | 0.114 | 0.113 | 0.113 |
| (111) | 45 | 168.7 | no | none | 0.18 | 0.115 | 0.113 | 0.113 |
| (0 1 −1) | 90 | 186.2 | no | 2 Pb–Br | 1.93 | 0.254 | 0.136 | 0.136 |
| (211) | 90 | 281.7 | no | 1 Pb–Br | 0.75 | 0.162 | 0.148 | 0.148 |
| (001) | 45 | 131.0 | no | 1 Pb–Br, 1 Sn–Br | 2.89 | 0.432 | 0.149 (cut to 40 steps, as more were rejected) | rejected |
| (211) | 90 | 281.7 | no | 1 Sn–Br | 0.52 | 0.193 | 0.184 | 0.184 |
| (011) | 90 | 184.4 | no | 1 Pb–Br | 0.62 | 0.203 | 0.184 | 0.184 |
| (211) | 90 | 281.7 | no | 2 Pb–Br, 1 Sn–Br | 1.96 | 0.294 | 0.190 (cut to 40 steps, as more were rejected) | rejected |
| (011) | 90 | 184.4 | no | 2 Sn–Br | 2.16 | 0.316 | 0.199 | 0.198 |
| (010) | 45 | 131.1 | no | 1 Ti–Br, 1 Sn–Br | 2.24 | 0.570 | 0.255 (cut to 40 steps, as more were rejected) | rejected |
| (011) | 90 | 184.4 | no | 1 Ti–Br, 2 Pb–Br | 2.07 | 0.428 | 0.259 | 0.259 |
| (100) | 90 | 336.1 | no | 3 Pb–Br, 2 Ti–Br, 2 Sn–Br | 2.98 | 0.585 | 0.267 | 0.267 |
| (001) | 45 | 131.0 | no | 1 Ti–Br | 2.13 | 0.373 | 0.267 | 0.267 |
| (0 1 −1) | 90 | 186.2 | no | 2 Ti–Br, 2 Pb–Br | 2.35 | 0.643 | 0.278 | 0.278 |
| (1 0 −1) | 180 | 499.2 | no | 5 Ti–Br, 2 Pb–Br, 2 Sn–Br | 2.87 | 0.606 | 0.288 (cut to 40 steps, as more were rejected) | rejected |
| (0 1 −1) | 90 | 186.2 | no | 4 Sn–Br | 2.55 | 0.528 | 0.296 | 0.296 |
| (111) | 45 | 168.7 | no | 1 Sn–Br, 1 Ti–Br, 1 Pb–Br | 2.73 | 0.561 | 0.298 (cut to 40 steps, as more were rejected) | rejected |
| (1 −1 0) | 90 | 249.7 | no | 1 Pb–Br, 1 Sn–Br, 2 Ti–Br | 2.26 | 0.536 | 0.315 | 0.315 |
| (010) | 45 | 131.1 | no | 1 Sn–Br, 2 Pb–Br | 2.00 | 0.509 | 0.326 (cut to 40 steps, as more were rejected) | rejected |
| (101) | 45 | 168.9 | no | 1 Pb–Br, 2 Ti–Br | 2.75 | 0.626 | 0.348 | 0.347 |
| (1 −1 0) | 90 | 249.7 | no | 2 Pb–Br, 1 Sn–Br, 2 Ti–Br | 2.65 | 0.581 | 0.349 (cut to 40 steps, as more were rejected) | rejected |
| (100) | 45 | 168.1 | no | 1 Ti–Br, 2 Pb–Br, 1 Sn–Br | 2.96 | 0.606 | 0.350 | 0.350 |
| (110) | 45 | 168.8 | no | 2 Ti–Br, 1 Pb–Br | 2.67 | 0.626 | 0.350 (cut to 40 steps, as more were rejected) | rejected |
| (101) | 45 | 168.9 | no | 2 Ti–Br, 1 Pb–Br | 2.58 | 0.629 | 0.351 (cut to 40 steps, as more were rejected) | rejected |
| (1 0 −1) | 90 | 249.6 | no | 2 Pb–Br, 3 Ti–Br | 2.73 | 0.616 | 0.363 (cut to 40 steps, as more were rejected) | rejected |
| (110) | 45 | 168.8 | no | 1 Ti–Br, 2 Sn–Br | 2.13 | 0.630 | 0.387 (cut to 40 steps, as more were rejected) | rejected |
| (111) | 90 | 337.3 | no | 3 Sn–Br, 2 Ti–Br, 2 Pb–Br | 1.71 | 0.596 | 0.391 (cut to 15 steps, as more were rejected) | rejected |
| (110) | 45 | 168.8 | no | 2 Sn–Br, 1 Ti–Br | 2.60 | 0.628 | 0.415 | rejected |
| (101) | 45 | 168.9 | no | 1 Ti–Br, 2 Sn–Br | 2.41 | 0.628 | 0.426 | 0.426 |
| (100) | 45 | 168.1 | no | 1 Pb–Br, 1 Ti–Br, 1 Sn–Br | 1.34 | 0.564 | 0.466 (cut to 15 steps, as more were rejected) | rejected |
| (111) | 90 | 337.3 | no | 3 Pb–Br, 2 Sn–Br, 2 Ti–Br | 2.18 | 0.584 | 0.500 (cut to 15 steps, as more were rejected) | rejected |

A face's best cut is its lowest, though a tie within 5% goes to one with like sides, and then to the one with fewest atoms.

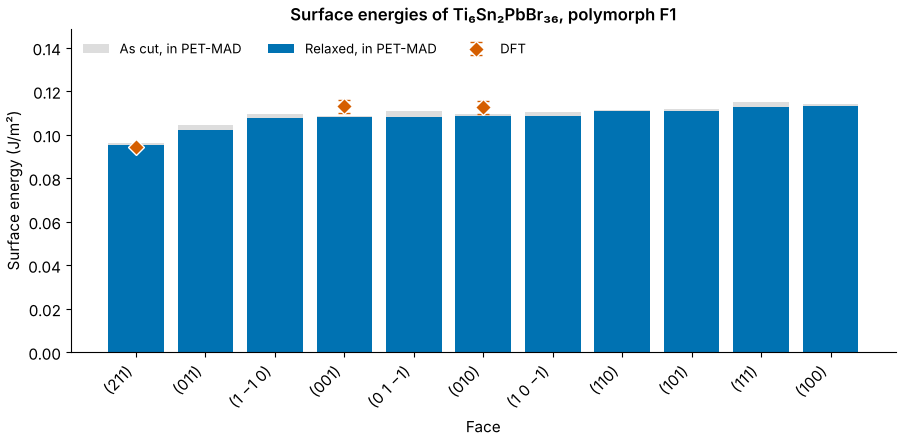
The energy of each face's best cut, before and after relaxing in PET-MAD, and in DFT for the faces that were run there, with their numerical errors where those are larger than the markers.

### The equilibrium shape

By Wulff's construction, the shape of least surface energy for its volume has each face at a distance from the centre in proportion to its γ. A face whose plane lies outside the others' doesn't appear. Where a slab's sides differ, both get their mean energy.

| Face | γ (J/m²) | Share of the area |
| --- | --- | --- |
| (211) | 0.096 | 15% |
| (011) | 0.102 | 13% |
| (1 −1 0) | 0.108 | 7% |
| (001) | 0.108 | 11% |
| (0 1 −1) | 0.108 | 12% |
| (010) | 0.108 | 11% |
| (1 0 −1) | 0.108 | 7% |
| (110) | 0.111 | 8% |
| (101) | 0.111 | 8% |
| (111) | 0.113 | 7% |
| (100) | 0.113 | 1% |

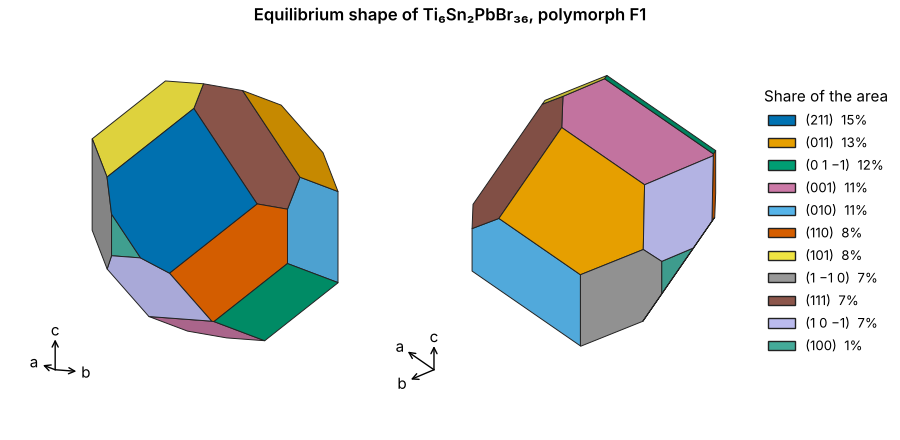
The equilibrium shape by Wulff's construction from PET-MAD's surface energies, seen from two directions. Faces that symmetry makes equal share a colour with their opposites, and the arrows are the cell's edges. It lacks (−4 1 1), (455), which gave no usable slab.

The mean over the area is Σ share × γ = 0.106 J/m², and the faces' spread about it is 5% of that. With the distances in units of γ, the shape has an area of 0.1753 and a volume of 0.006214, so its shape factor A/V^(2/3) is 5.19, against (36π)^(1/3) = 4.84 for a sphere. The crystal has 34.56 Å³ an atom, so a particle whose volume is that of a cube of side L has a surface energy per atom of 6.64 meV/Å² × 5.19 × 34.56 Å³/L, which is 24 meV for 5 nm, 6 meV for 20 nm and 1 meV for 100 nm.

### Slabs in DFT

The faces (211), (010) and (001) are calculated in r²SCAN+rVV10, in VASP with a 600 eV cutoff. Each run starts from PET-MAD's slab. After each DFT point, the next geometry is the least of PET-MAD's energy with its slope corrected to DFT's forces, within 0.2 Å.

#### The (211) face

The slab has 90 atoms in 2 repeats of the crystal, and as cut is 8.5 Å thick between its outermost atoms, with 14.7 Å of vacuum. Its surface cell is 16.704 by 16.866 Å at 90.0°, with an area of 281.74 Å², and its k-mesh is 1×1×1. The cut breaks no bond of the crystal's first shells. For speed the projectors are applied in real space, here and in the crystal's run. Its two sides differ, so a dipole correction is applied, and the energy is the mean of the two. The 36 atoms nearest the middle are held.

The crystal itself is calculated first, in a cell with the same surface vectors and a 1×1×3 mesh, so that errors of the mesh cancel. VASP printed:

```
  FREE ENERGIE OF THE ION-ELECTRON SYSTEM (eV)
  ---------------------------------------------------
  free  energy   TOTEN  =      -714.10466805 eV

  energy  without entropy=     -714.10466805  energy(sigma->0) =     -714.10466805

 POSITION                                       TOTAL-FORCE (eV/Angst)
 -----------------------------------------------------------------------------------
     -2.79099     -2.79675      2.74274         0.003400      0.004239     -0.002063
      8.36699     11.26778      2.75463        -0.005681     -0.002958     -0.005152
     -2.79619      8.46400      2.75956         0.003526     -0.007994     -0.000485
      8.35637      5.64016      2.75285        -0.004377      0.000529     -0.001295
      2.79665      2.83712      2.74424         0.013279     -0.019399      0.009189
     -2.77758      2.82500      2.75613        -0.001454     -0.001847     -0.000923
      4.22245      7.08795      1.30822         0.002195     -0.015402     -0.005443
      4.20458     -1.45160      4.24623         0.000139      0.009674     -0.012192
      9.69241      6.97761      1.40502         0.000655      0.003615      0.005647
     -4.11808      1.51612      4.12453        -0.001626     -0.000613      0.001830
     -1.45367      7.09813      1.44540        -0.005257     -0.009496     -0.003310
     -4.12669     -4.10141      4.12443         0.000358     -0.000675     -0.005956
      1.45977      4.19088      1.41145         0.006624      0.006497      0.011509
      9.82191     -1.44510      4.24269         0.002156     -0.014046      0.000707
      7.00970      4.31059      1.40530        -0.002148     -0.004395      0.000227
      7.01295     -4.26703      4.09782         0.010473     -0.000957      0.003203
     12.58003      4.13995      1.39810         0.010750     -0.000426      0.000018
      1.36739     -4.24113      4.15326        -0.007841     -0.010116      0.014260
      4.14112      1.52561      1.38068        -0.002589      0.004516     -0.003803
      4.21424      9.83384      4.19480         0.011559     -0.000256      0.009077
      9.83840      1.46375      1.27392         0.011400      0.023578     -0.012676
     -1.45611     -1.42243      4.05655        -0.004314      0.002003      0.001861
     -1.45363      1.45873      1.42351         0.009355     -0.004415     -0.005532
     -1.47675      9.83036      4.09534        -0.001371      0.004042      0.005118
      1.40703     -1.34543      1.35300        -0.000498     -0.002254      0.002081
      9.70212      9.93009      4.10491         0.007106     -0.008268     -0.004373
      6.86075     -1.45468      1.28223        -0.021766     -0.016045     -0.018049
      7.02455      6.98273      4.10115        -0.000642      0.002022     -0.002928
     12.56476     -1.49806      1.37289        -0.002328      0.000647     -0.002920
      1.38442      7.00526      4.15432        -0.007230      0.004558     -0.005117
      4.21014     12.69415      1.28213         0.008549     -0.015982      0.006936
      4.14236      4.14718      4.11104        -0.004467     -0.001787     -0.001597
      9.71191     12.59875      1.40741         0.004010      0.009399     -0.005793
     -4.14897      7.14669      4.10938        -0.000825      0.009567      0.004675
     -1.46139     12.69760      1.41541         0.007228     -0.009128     -0.003931
     -1.43682      4.18864      4.07574        -0.002642      0.008038      0.004967
      1.37302      9.89274      1.33482        -0.015363      0.008352     -0.000750
      9.69752      4.30083      4.09448         0.004161     -0.001270      0.004025
      7.03528      9.92699      1.40519        -0.003220      0.004801     -0.001022
      6.86864      1.49575      4.21462        -0.003898      0.010422      0.022152
     12.56532      9.77165      1.38739        -0.008751      0.013796      0.000939
      1.47419      1.47237      4.07965        -0.010729     -0.000987      0.002236
      2.79500     -2.80619      2.76012        -0.005796      0.015708     -0.004716
      2.77958      8.45941      2.74904         0.006134      0.000772     -0.002864
      8.34679      0.01139      2.75288         0.001756      0.001940      0.002233
 -----------------------------------------------------------------------------------
    total drift:                               -0.006644     -0.002380     -0.004908
```

Its 45 atoms have −714.1047 eV, or −15.86899 eV each, and its largest force is 0.033 eV/Å. Those leftover forces are taken off the slab's, and the work that they do is added back to its energy, so that only the face moves the atoms.

The slab's point 1:

```
       N       E                     dE             d eps       ncg     rms          rms(c)
DAV:   1    -0.143225988173E+04   -0.14323E+04   -0.18384E+01  1584   0.303E+01    0.146E+01
DAV:   2    -0.142467858512E+04    0.75813E+01   -0.50439E+00  1800   0.161E+01    0.363E+00
DAV:   3    -0.142487420938E+04   -0.19562E+00   -0.25441E+00  1832   0.625E+00    0.220E+00
DAV:   4    -0.142488306510E+04   -0.88557E-02   -0.27790E-01  1848   0.355E+00    0.135E+00
DAV:   5    -0.142514167594E+04   -0.25861E+00   -0.31418E-01  1736   0.458E+00    0.332E+00
DAV:   6    -0.142485574583E+04    0.28593E+00   -0.15797E-01  1824   0.415E+00    0.263E-01
DAV:   7    -0.142487759007E+04   -0.21844E-01   -0.67447E-02  1840   0.679E-01    0.446E-01
DAV:   8    -0.142487882150E+04   -0.12314E-02   -0.51618E-03  1808   0.272E-01    0.458E-01
DAV:   9    -0.142487441322E+04    0.44083E-02   -0.21654E-03  1576   0.476E-01    0.889E-02
DAV:  10    -0.142487498121E+04   -0.56799E-03   -0.37799E-03  1800   0.190E-01    0.750E-02
DAV:  11    -0.142487501779E+04   -0.36584E-04   -0.20522E-04  1064   0.139E-01    0.277E-02
DAV:  12    -0.142487559258E+04   -0.57479E-03   -0.49249E-04  1368   0.683E-02    0.204E-02
DAV:  13    -0.142487581923E+04   -0.22666E-03   -0.13218E-04   960   0.588E-02    0.159E-02
DAV:  14    -0.142487609163E+04   -0.27240E-03   -0.26192E-04  1208   0.608E-02    0.129E-02
DAV:  15    -0.142487635596E+04   -0.26433E-03   -0.79023E-05   864   0.492E-02    0.785E-03
DAV:  16    -0.142487647127E+04   -0.11531E-03   -0.22334E-05   712   0.416E-02    0.517E-03
DAV:  17    -0.142487661859E+04   -0.14732E-03   -0.78804E-05   800   0.424E-02    0.496E-03
DAV:  18    -0.142487669644E+04   -0.77846E-04   -0.25765E-05   648   0.453E-02    0.532E-03
DAV:  19    -0.142487675475E+04   -0.58312E-04   -0.27547E-05   584   0.416E-02    0.413E-03
DAV:  20    -0.142487679271E+04   -0.37957E-04   -0.23745E-05   584   0.448E-02    0.232E-03
DAV:  21    -0.142487682654E+04   -0.33836E-04   -0.19623E-05   560   0.358E-02    0.227E-03
DAV:  22    -0.142487685524E+04   -0.28702E-04   -0.16429E-05   560   0.377E-02    0.170E-03
DAV:  23    -0.142487686915E+04   -0.13910E-04   -0.13571E-05   560   0.297E-02
   1 F= -.14248769E+04 E0= -.14248769E+04  d E =-.612306E-86

  FREE ENERGIE OF THE ION-ELECTRON SYSTEM (eV)
  ---------------------------------------------------
  free  energy   TOTEN  =     -1424.87686915 eV

  energy  without entropy=    -1424.87686915  energy(sigma->0) =    -1424.87686915

 dipolmoment           0.000000      0.000000     -0.003752 electrons x Angstroem

 POSITION                                       TOTAL-FORCE (eV/Angst)
 -----------------------------------------------------------------------------------
     13.92008     14.07097      8.81300        -0.013405      0.005393     -0.008088
      2.79672      2.83588      8.81261         0.024167     -0.011640      0.023757
      8.35489      5.63875      8.82245         0.006346      0.002778      0.004747
      8.36619     11.26776      8.82418         0.003203      0.013551      0.001915
     13.92198      2.83149      8.82462        -0.010544     -0.007867      0.006717
     13.90704      8.46812      8.82533        -0.002438     -0.002474      0.007175
      5.56285      5.65339     14.34719        -0.001099      0.008790     -0.035322
     11.15632     11.29533     14.34679         0.022560     -0.031178     -0.018885
      0.00896     14.09423     14.35652         0.006993     -0.000280     -0.018344
      0.01299      2.85460     14.35823         0.005980     -0.001658     -0.023808
      5.57695     11.27521     14.36134        -0.002822      0.003268     -0.014099
      5.55162      0.04536     14.36437        -0.012078     -0.017216     -0.004287
      9.84812      1.42484      7.32152        -0.019194     -0.003351     -0.007017
      4.21471     12.70264      7.33851        -0.016227     -0.003398      0.006271
      6.85494     15.45582      7.31265         0.019678      0.018180     -0.001748
      4.21069      7.10012      7.34700        -0.009588      0.003407      0.002574
      1.37629      9.85425      7.37422         0.012995     -0.002548      0.018255
      1.41995     15.49441      7.40435        -0.000158     -0.003785      0.002857
     12.56437     15.37489      7.45225         0.020685     -0.021155      0.023359
      4.14895      1.52942      7.45168        -0.016369      0.002947      0.009260
     12.57470      9.77558      7.44266         0.003913     -0.023533      0.025507
     12.56707      4.14750      7.47259         0.020280     -0.004066      0.007341
      9.71288      6.95279      7.47201        -0.016619      0.001142      0.024106
      7.01436      9.95830      7.46310         0.019977     -0.004760      0.021022
      6.99516      4.33625      7.46226         0.017346      0.013084      0.036045
      9.72258     12.58732      7.47800        -0.027438     -0.010418      0.017294
      1.45568      4.17729      7.47131         0.038582     -0.014565      0.028363
     15.24678     12.71275      7.47386        -0.023436      0.028600      0.016811
     15.25043      1.47872      7.48121        -0.030316      0.022509      0.020386
     15.25994      7.12631      7.49652        -0.047953      0.012952      0.027572
     15.25455     15.44362     10.13263        -0.027541     -0.021704     -0.022059
     15.26754      4.18864     10.15182        -0.038253     -0.025876     -0.034095
      1.47419      1.47237     10.15573         0.039682      0.024428     -0.028582
      9.69752      4.30083     10.17057        -0.047755      0.008996     -0.021281
     15.22761      9.83036     10.17142        -0.030092     -0.028015     -0.041886
      7.01924     12.59902     10.17391         0.041691     -0.008295     -0.025666
      7.02455      6.98273     10.17723         0.043407     -0.018163     -0.033951
      9.70212      9.93009     10.18099        -0.044947      0.004559     -0.035070
     12.55539      7.14669     10.18546         0.062136      0.050235     -0.054677
      4.14236      4.14718     10.18713        -0.037177     -0.035400     -0.034956
     12.58397     12.76464     10.20051         0.039806      0.021779     -0.032964
     12.58628      1.51612     10.20061         0.043133      0.037932     -0.036932
      1.37368     12.62492     10.22934         0.039065      0.006918     -0.017949
      1.38442      7.00526     10.23040         0.017916      0.013096     -0.014585
      4.21424      9.83384     10.27088        -0.061403     -0.033198     -0.043266
      6.86864      1.49575     10.29071         0.038131     -0.019944     -0.005508
      9.82820     15.42095     10.31878        -0.039514      0.001313     -0.034810
      4.21087     15.41444     10.32231        -0.029735     -0.030400     -0.054712
      1.49094      9.91759     12.87015        -0.046720      0.001796      0.029116
     12.56075      4.28194     12.87836        -0.054190      0.036119      0.052552
     15.21765      6.99915     12.87846         0.020807      0.008253      0.030581
     12.57935     15.54179     12.90445        -0.053185      0.049381      0.050877
      9.72363      1.48053     12.93105         0.033560     -0.010190      0.025952
      9.76393      7.10841     12.94923         0.029084     -0.035819      0.015105
      4.21730      6.95578     12.96913         0.032039     -0.040366      0.043190
     12.49802      9.97944     12.97692        -0.037206      0.028617      0.033680
      4.21157      1.35943     12.98362         0.053994     -0.048659      0.058783
      4.23257     12.59379     12.99433         0.044156     -0.035734      0.040044
      1.34495     15.43144     13.00125        -0.043673     -0.026270      0.032748
     15.38589      1.51478     13.00142         0.037774     -0.000166      0.028832
     15.36661     12.76442     13.00154         0.040558     -0.001180      0.028219
      1.35816      4.18654     13.00364        -0.031801     -0.014523      0.045558
      9.81667     12.64471     13.00769         0.046442     -0.012138      0.033648
      6.88921      4.28538     13.01164        -0.034438      0.029509      0.030592
      6.90327      9.91256     13.01974        -0.055160      0.026462      0.049219
      6.90323     15.55197     13.04163        -0.041204      0.013008      0.027398
      6.90446      7.02020     15.65972        -0.028914     -0.028359      0.000169
      6.91961     12.62780     15.69105        -0.039166     -0.024602     -0.019230
      9.82315      9.94458     15.68557         0.038053      0.020745     -0.007981
      1.36833     12.77403     15.69852        -0.015400     -0.000771     -0.013765
      6.88409      1.38645     15.71419        -0.036663     -0.010150     -0.024100
     15.34782      4.15947     15.70432         0.030290      0.001049     -0.007234
     15.36733     15.40893     15.71751         0.021679     -0.002084     -0.022350
      1.36176      1.54055     15.71812        -0.014707      0.002972     -0.020264
      4.21597     15.58774     15.72206        -0.000516      0.022267     -0.035109
     12.51225     12.60083     15.70703        -0.015583      0.008240      0.002773
      4.22257      4.35456     15.73112        -0.003243      0.007858     -0.009817
      4.22984      9.96591     15.72454         0.005540      0.014482     -0.016762
      9.72485      4.23214     15.77112         0.018376      0.027545     -0.009174
      9.74418     15.49889     15.78815         0.019729      0.009243     -0.026302
     12.54991      1.41653     15.82954         0.017969      0.004964     -0.020377
     15.21363      9.90729     15.85672         0.020582     -0.007760      0.008453
      1.48250      7.04863     15.86537        -0.015054      0.012411      0.013964
     12.56222      6.98690     15.86678        -0.011181      0.010725     -0.006886
      2.78346      8.45223      8.81935         0.025280      0.009658     -0.000188
      2.80621     14.05441      8.83076         0.015695      0.008019      0.011361
     11.13624      0.05551     14.35327         0.015721      0.002929     -0.027995
     11.15284      5.65078     14.36381         0.010392      0.006413     -0.032031
      8.34279      0.00764      8.82186         0.007635      0.004838      0.017854
     16.69784      8.46996     14.35602         0.011079      0.010298     -0.037890
 -----------------------------------------------------------------------------------
    total drift:                               -0.226199     -0.185611      0.040998
```

The slab's point 2, which is its lowest:

```
       N       E                     dE             d eps       ncg     rms          rms(c)
DAV:   1    -0.142380192499E+04   -0.14238E+04   -0.83556E+01  1480   0.396E+01    0.176E+00
DAV:   2    -0.142481268380E+04   -0.10108E+01   -0.82068E+00  1712   0.776E+00    0.671E-01
DAV:   3    -0.142487526161E+04   -0.62578E-01   -0.61085E-01  1840   0.338E+00    0.589E-01
DAV:   4    -0.142488039229E+04   -0.51307E-02   -0.65986E-02  1824   0.108E+00    0.525E-01
DAV:   5    -0.142488059561E+04   -0.20331E-03   -0.22588E-02  1800   0.545E-01    0.229E-01
DAV:   6    -0.142488316094E+04   -0.25653E-02   -0.12244E-02  1792   0.271E-01    0.136E-01
DAV:   7    -0.142488300961E+04    0.15133E-03   -0.20627E-03  1816   0.184E-01    0.808E-02
DAV:   8    -0.142488305394E+04   -0.44328E-04   -0.97349E-04  1688   0.786E-02    0.308E-02
DAV:   9    -0.142488306379E+04   -0.98540E-05   -0.73164E-05   912   0.517E-02
   1 F= -.14248831E+04 E0= -.14248831E+04  d E =-.118567E-86

  FREE ENERGIE OF THE ION-ELECTRON SYSTEM (eV)
  ---------------------------------------------------
  free  energy   TOTEN  =     -1424.88306379 eV

  energy  without entropy=    -1424.88306379  energy(sigma->0) =    -1424.88306379

 dipolmoment           0.000000      0.000000     -0.000563 electrons x Angstroem

 POSITION                                       TOTAL-FORCE (eV/Angst)
 -----------------------------------------------------------------------------------
     13.90943     14.08085      8.81630         0.014760     -0.002118     -0.005001
      2.80759      2.82534      8.81634        -0.007003     -0.005205      0.001756
      8.35972      5.64371      8.82723        -0.012084     -0.003992     -0.011460
      8.36341     11.26450      8.82840        -0.002420     -0.002120     -0.010094
     13.90847      2.84414      8.82795         0.015603     -0.011444     -0.009951
     13.89966      8.47370      8.83049         0.008901     -0.011473     -0.008627
      5.54896      5.64066     14.34378         0.020986      0.017945      0.004284
     11.17334     11.31109     14.34333        -0.009133     -0.035584      0.012739
      0.01273     14.09080     14.35166        -0.011120      0.005353      0.002831
      0.01233      2.85706     14.35401        -0.006517     -0.006551     -0.000798
      5.56761     11.26621     14.35690         0.011226      0.009853      0.004025
      5.53498      0.03059     14.35898         0.021982      0.009278      0.003213
      9.84048      1.42451      7.31122         0.008510      0.029903     -0.004683
      4.20384     12.71223      7.32703         0.010504     -0.020244      0.019278
      6.87940     15.47015      7.30581        -0.026157     -0.028498     -0.015903
      4.21458      7.10415      7.34650        -0.000102     -0.016595     -0.001436
      1.38528      9.85390      7.37886        -0.010453      0.025864      0.003650
      1.41318     15.49626      7.41176         0.009685     -0.008015     -0.005323
     12.55055     15.38682      7.46603        -0.009413      0.009729     -0.007669
      4.15621      1.50516      7.46721        -0.002542      0.020209      0.006262
     12.55782      9.76790      7.44937        -0.009446      0.017475      0.014542
     12.55448      4.16570      7.48242         0.010130      0.002399      0.004732
      9.71041      6.96389      7.47851        -0.002393      0.007202      0.000761
      7.02182      9.93402      7.48067        -0.000660      0.016339      0.009334
      6.99919      4.33671      7.47726         0.002020     -0.017157     -0.009630
      9.70729     12.58465      7.47533         0.012691      0.006653      0.005812
      1.47911      4.16359      7.46374        -0.008377      0.011940      0.009513
     15.22761     12.73221      7.46503         0.009709     -0.009487      0.001357
     15.22484      1.49379      7.47660         0.006182      0.000041      0.002983
     15.24291      7.12920      7.50144        -0.007970     -0.019816     -0.002989
     15.25455     15.44362     10.13263        -0.019376     -0.000952     -0.007070
     15.26754      4.18864     10.15182        -0.026834     -0.007251     -0.022367
      1.47419      1.47237     10.15573         0.018427      0.009030     -0.008566
      9.69752      4.30083     10.17057        -0.021693     -0.007217      0.006413
     15.22761      9.83036     10.17142        -0.014283      0.002471     -0.023202
      7.01924     12.59902     10.17391         0.012999      0.009602     -0.006732
      7.02455      6.98273     10.17723         0.023048      0.004315     -0.001298
      9.70212      9.93009     10.18099        -0.019872     -0.006224     -0.004790
     12.55539      7.14669     10.18546         0.027120      0.024126     -0.010877
      4.14236      4.14718     10.18713        -0.008928     -0.020721     -0.010730
     12.58397     12.76464     10.20051         0.011422      0.003909     -0.008387
     12.58628      1.51612     10.20061         0.008021      0.026313     -0.009890
      1.37368     12.62492     10.22934         0.033228      0.001276     -0.013832
      1.38442      7.00526     10.23040         0.014999      0.005908     -0.014677
      4.21424      9.83384     10.27088        -0.038706     -0.012376     -0.016732
      6.86864      1.49575     10.29071         0.027066      0.000704      0.020485
      9.82820     15.42095     10.31878        -0.019681     -0.013045     -0.007836
      4.21087     15.41444     10.32231        -0.015025     -0.024569     -0.045154
      1.49094      9.91759     12.87015        -0.022669      0.022903     -0.009895
     12.56075      4.28194     12.87836        -0.022863      0.027175      0.021094
     15.21765      6.99915     12.87846         0.014199     -0.006591      0.011322
     12.57935     15.54179     12.90445        -0.015542      0.030067      0.011757
      9.72363      1.48053     12.93105         0.006249      0.019722      0.003702
      9.76393      7.10841     12.94923         0.017313     -0.006003      0.000554
      4.21730      6.95578     12.96913         0.001250     -0.016104      0.014839
     12.49802      9.97944     12.97692        -0.001630      0.019470      0.004976
      4.21157      1.35943     12.98362         0.015583     -0.024568      0.012136
      4.23257     12.59379     12.99433         0.016924     -0.017485      0.006681
      1.34495     15.43144     13.00125        -0.018699     -0.012529     -0.002219
     15.38589      1.51478     13.00142         0.022967     -0.003771      0.008991
     15.36661     12.76442     13.00154         0.018130     -0.013676     -0.000664
      1.35816      4.18654     13.00364        -0.004216      0.011118      0.012698
      9.81667     12.64471     13.00769         0.030480      0.002972      0.023581
      6.88921      4.28538     13.01164        -0.026443      0.008280      0.019264
      6.90327      9.91256     13.01974        -0.033032     -0.004264      0.031769
      6.90323     15.55197     13.04163        -0.022849     -0.010628      0.009122
      6.87935      6.99313     15.67900        -0.004028      0.009120     -0.009747
      6.90284     12.60957     15.69768        -0.006918      0.011142      0.000454
      9.86514      9.96143     15.70263        -0.020008     -0.008843     -0.002105
      1.36054     12.75618     15.68801         0.005289      0.000996      0.001432
      6.84981      1.37375     15.71903         0.006671      0.006039     -0.010140
     15.36270      4.17791     15.69863         0.003659     -0.007184      0.006703
     15.38406     15.41666     15.71170         0.007776     -0.004281     -0.001597
      1.35179      1.53853     15.71506         0.006122     -0.014798     -0.014824
      4.18128     15.56605     15.68696         0.013985      0.009983      0.013661
     12.52411     12.63029     15.69518         0.001707     -0.003620     -0.000469
      4.19530      4.34423     15.71544         0.013847     -0.007599     -0.008556
      4.21377      9.95642     15.70936         0.000202     -0.000547      0.003991
      9.73958      4.25659     15.77234        -0.024721     -0.010560      0.018079
      9.77131     15.51549     15.79099         0.000786      0.002512      0.001487
     12.57643      1.44784     15.79489        -0.004350     -0.003149      0.007934
     15.21677      9.91014     15.84722        -0.007713      0.014636      0.013967
      1.47011      7.07918     15.89373         0.014648     -0.020893     -0.011707
     12.57234      7.00176     15.86385        -0.004131      0.001407     -0.018324
      2.78823      8.44998      8.82249         0.006114     -0.002183     -0.003727
      2.80534     14.05608      8.83281        -0.007992      0.016106     -0.001614
     11.15196      0.07060     14.34682         0.001887     -0.008457      0.000676
     11.16761      5.66417     14.35903        -0.010839      0.012854     -0.004232
      8.35111      0.01564      8.82920         0.001235      0.002897      0.010413
     16.69787      8.47211     14.34870         0.002593     -0.008850      0.000269
 -----------------------------------------------------------------------------------
    total drift:                               -0.139273     -0.257902      0.084233
```

For each point the relaxation's driver returned the following. Its force is the largest on a free atom, after the crystal's are taken off.

| Point | Energy (eV) | Work added back (eV) | Largest force (eV/Å) | Surface energy (J/m²) | Expected further fall (J/m²) | Electronic cycles |
| --- | --- | --- | --- | --- | --- | --- |
| 1 | −1424.8769 | −0.0021 | 0.057 | 0.0947 | 0.0003 | 23 |
| 2 | −1424.8831 | −0.0052 | 0.028 | 0.0944 | 0.0001 | 9 |

At the lowest point, γ = (E_slab + W − N e_crystal)/2A = (−1424.8831 + (−0.0052) − 90 × (−15.86899))/(2 × 281.74) = 0.00589 eV/Å², or 0.094 J/m². PET-MAD gave 0.096. The largest force on a held atom is 0.05 eV/Å. The relaxation ends here, since the forces on free atoms are under 0.04 eV/Å.

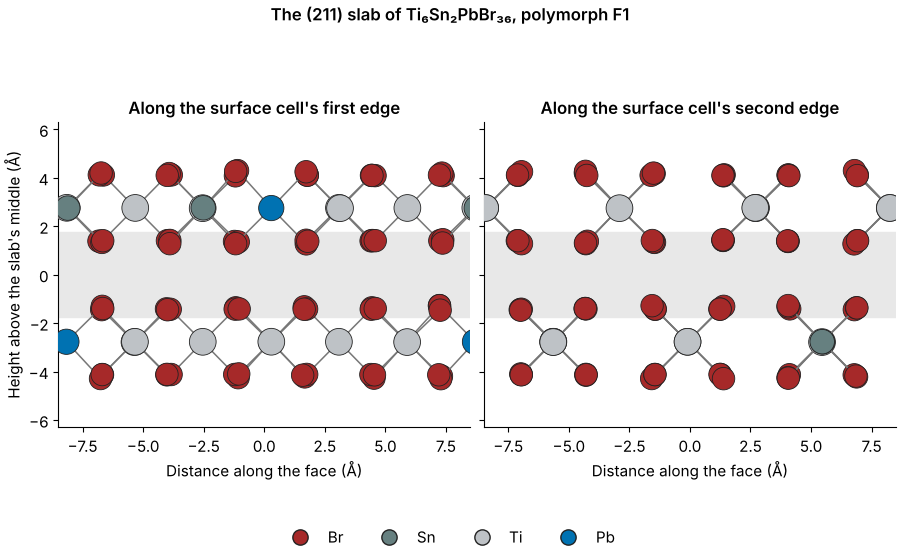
The (211) slab at its lowest point in DFT, seen edge on from two directions, with vacuum above and below. The grey band spans the atoms that were held where the crystal has them.

To test the thickness, the same cut is relaxed in PET-MAD with more repeats and a deeper skin of free atoms, in the cut's own symmetry. It returned:

| Atoms | Thickness (Å) | Energy (eV) | Crystal's energy per atom (eV) | γ (J/m²) |
| --- | --- | --- | --- | --- |
| 90 | 8.49 | −349.0003 | −3.915119 | 0.0955 |
| 135 | 14.01 | −525.2147 | −3.915119 | 0.0946 |

Once relaxed it has Br outermost. The atom that moved most is Br 83, by 0.09 Å. The atoms are numbered in the order of VASP's output. In the table x and y lie in the face and z is the height above the slab's middle, all in Å. The move is from the atom's place in the crystal, and a positive outward move is away from the middle. Neighbours are counted out to the bonds' cutoffs.

| Atom | x | y | z | Move | Outward | Neighbours in the crystal, as cut and relaxed |
| --- | --- | --- | --- | --- | --- | --- |
| Ti 1 | 13.909 | 14.081 | −2.780 | 0.016 | +0.003 | 4, 4, 4 |
| Ti 2 | 2.808 | 2.825 | −2.780 | 0.017 | +0.004 | 4, 4, 4 |
| Ti 3 | 8.360 | 5.644 | −2.769 | 0.005 | +0.002 | 4, 4, 4 |
| Ti 4 | 8.363 | 11.264 | −2.768 | 0.005 | +0.002 | 4, 4, 4 |
| Ti 5 | 13.908 | 2.844 | −2.768 | 0.027 | +0.004 | 4, 4, 4 |
| Ti 6 | 13.900 | 8.474 | −2.766 | 0.014 | +0.005 | 4, 4, 4 |
| Ti 7 | 5.549 | 5.641 | 2.748 | 0.024 | +0.005 | 4, 4, 4 |
| Ti 8 | 11.173 | 11.311 | 2.747 | 0.028 | +0.003 | 4, 4, 4 |
| Ti 9 | 0.013 | 14.091 | 2.755 | 0.006 | +0.003 | 4, 4, 4 |
| Ti 10 | 0.012 | 2.857 | 2.758 | 0.004 | +0.003 | 4, 4, 4 |
| Ti 11 | 5.568 | 11.266 | 2.761 | 0.018 | +0.005 | 4, 4, 4 |
| Ti 12 | 5.535 | 0.031 | 2.763 | 0.029 | +0.003 | 4, 4, 4 |
| Br 13 | 9.840 | 1.425 | −4.285 | 0.055 | +0.039 | 1, 1, 1 |
| Br 14 | 4.204 | 12.712 | −4.269 | 0.037 | +0.031 | 1, 1, 1 |
| Br 15 | 6.879 | 15.470 | −4.290 | 0.080 | +0.053 | 1, 1, 1 |
| Br 16 | 4.215 | 7.104 | −4.250 | 0.042 | +0.038 | 1, 1, 1 |
| Br 17 | 1.385 | 9.854 | −4.217 | 0.052 | +0.032 | 1, 1, 1 |
| Br 18 | 1.413 | 15.496 | −4.184 | 0.030 | +0.017 | 1, 1, 1 |
| Br 19 | 12.551 | 15.387 | −4.130 | 0.033 | −0.017 | 1, 1, 1 |
| Br 20 | 4.156 | 1.505 | −4.129 | 0.027 | −0.010 | 1, 1, 1 |
| Br 21 | 12.558 | 9.768 | −4.147 | 0.016 | +0.014 | 1, 1, 1 |
| Br 22 | 12.554 | 4.166 | −4.114 | 0.037 | −0.008 | 1, 1, 1 |
| Br 23 | 9.710 | 6.964 | −4.118 | 0.023 | +0.003 | 1, 1, 1 |
| Br 24 | 7.022 | 9.934 | −4.116 | 0.015 | +0.001 | 1, 1, 1 |
| Br 25 | 6.999 | 4.337 | −4.119 | 0.028 | +0.004 | 1, 1, 1 |
| Br 26 | 9.707 | 12.585 | −4.121 | 0.017 | +0.008 | 1, 1, 1 |
| Br 27 | 1.479 | 4.164 | −4.132 | 0.041 | +0.024 | 1, 1, 1 |
| Br 28 | 15.228 | 12.732 | −4.131 | 0.046 | +0.026 | 1, 1, 1 |
| Br 29 | 15.225 | 1.494 | −4.120 | 0.049 | +0.023 | 1, 1, 1 |
| Br 30 | 15.243 | 7.129 | −4.095 | 0.038 | +0.020 | 1, 1, 1 |
| Br 31 | 15.255 | 15.444 | −1.464 | held |  | 1, 1, 1 |
| Br 32 | 15.268 | 4.189 | −1.444 | held |  | 1, 1, 1 |
| Br 33 | 1.474 | 1.472 | −1.441 | held |  | 1, 1, 1 |
| Br 34 | 9.698 | 4.301 | −1.426 | held |  | 1, 1, 1 |
| Br 35 | 15.228 | 9.830 | −1.425 | held |  | 1, 1, 1 |
| Br 36 | 7.019 | 12.599 | −1.422 | held |  | 1, 1, 1 |
| Br 37 | 7.025 | 6.983 | −1.419 | held |  | 1, 1, 1 |
| Br 38 | 9.702 | 9.930 | −1.415 | held |  | 1, 1, 1 |
| Br 39 | 12.555 | 7.147 | −1.411 | held |  | 1, 1, 1 |
| Br 40 | 4.142 | 4.147 | −1.409 | held |  | 1, 1, 1 |
| Br 41 | 12.584 | 12.765 | −1.396 | held |  | 1, 1, 1 |
| Br 42 | 12.586 | 1.516 | −1.396 | held |  | 1, 1, 1 |
| Br 43 | 1.374 | 12.625 | −1.367 | held |  | 1, 1, 1 |
| Br 44 | 1.384 | 7.005 | −1.366 | held |  | 1, 1, 1 |
| Br 45 | 4.214 | 9.834 | −1.325 | held |  | 1, 1, 1 |
| Br 46 | 6.869 | 1.496 | −1.306 | held |  | 1, 1, 1 |
| Br 47 | 9.828 | 15.421 | −1.277 | held |  | 1, 1, 1 |
| Br 48 | 4.211 | 15.414 | −1.274 | held |  | 1, 1, 1 |
| Br 49 | 1.491 | 9.918 | 1.274 | held |  | 1, 1, 1 |
| Br 50 | 12.561 | 4.282 | 1.282 | held |  | 1, 1, 1 |
| Br 51 | 15.218 | 6.999 | 1.282 | held |  | 1, 1, 1 |
| Br 52 | 12.579 | 15.542 | 1.308 | held |  | 1, 1, 1 |
| Br 53 | 9.724 | 1.481 | 1.335 | held |  | 1, 1, 1 |
| Br 54 | 9.764 | 7.108 | 1.353 | held |  | 1, 1, 1 |
| Br 55 | 4.217 | 6.956 | 1.373 | held |  | 1, 1, 1 |
| Br 56 | 12.498 | 9.979 | 1.381 | held |  | 1, 1, 1 |
| Br 57 | 4.212 | 1.359 | 1.387 | held |  | 1, 1, 1 |
| Br 58 | 4.233 | 12.594 | 1.398 | held |  | 1, 1, 1 |
| Br 59 | 1.345 | 15.431 | 1.405 | held |  | 1, 1, 1 |
| Br 60 | 15.386 | 1.515 | 1.405 | held |  | 1, 1, 1 |
| Br 61 | 15.367 | 12.764 | 1.405 | held |  | 1, 1, 1 |
| Br 62 | 1.358 | 4.187 | 1.407 | held |  | 1, 1, 1 |
| Br 63 | 9.817 | 12.645 | 1.411 | held |  | 1, 1, 1 |
| Br 64 | 6.889 | 4.285 | 1.415 | held |  | 1, 1, 1 |
| Br 65 | 6.903 | 9.913 | 1.424 | held |  | 1, 1, 1 |
| Br 66 | 6.903 | 15.552 | 1.445 | held |  | 1, 1, 1 |
| Br 67 | 6.879 | 6.993 | 4.083 | 0.051 | +0.026 | 1, 1, 1 |
| Br 68 | 6.903 | 12.610 | 4.101 | 0.045 | +0.026 | 1, 1, 1 |
| Br 69 | 9.865 | 9.961 | 4.106 | 0.056 | +0.027 | 1, 1, 1 |
| Br 70 | 1.361 | 12.756 | 4.092 | 0.011 | −0.003 | 1, 1, 1 |
| Br 71 | 6.850 | 1.374 | 4.123 | 0.057 | +0.027 | 1, 1, 1 |
| Br 72 | 15.363 | 4.178 | 4.102 | 0.012 | +0.005 | 1, 1, 1 |
| Br 73 | 15.384 | 15.417 | 4.115 | 0.025 | +0.014 | 1, 1, 1 |
| Br 74 | 1.352 | 1.539 | 4.119 | 0.025 | +0.014 | 1, 1, 1 |
| Br 75 | 4.181 | 15.566 | 4.091 | 0.047 | −0.019 | 1, 1, 1 |
| Br 76 | 12.524 | 12.630 | 4.099 | 0.040 | −0.012 | 1, 1, 1 |
| Br 77 | 4.195 | 4.344 | 4.119 | 0.036 | −0.005 | 1, 1, 1 |
| Br 78 | 4.214 | 9.956 | 4.113 | 0.031 | −0.011 | 1, 1, 1 |
| Br 79 | 9.740 | 4.257 | 4.176 | 0.052 | +0.023 | 1, 1, 1 |
| Br 80 | 9.771 | 15.515 | 4.195 | 0.076 | +0.040 | 1, 1, 1 |
| Br 81 | 12.576 | 1.448 | 4.199 | 0.029 | +0.004 | 1, 1, 1 |
| Br 82 | 15.217 | 9.910 | 4.251 | 0.054 | +0.036 | 1, 1, 1 |
| Br 83 | 1.470 | 7.079 | 4.297 | 0.089 | +0.055 | 1, 1, 1 |
| Br 84 | 12.572 | 7.002 | 4.268 | 0.024 | +0.021 | 1, 1, 1 |
| Sn 85 | 2.788 | 8.450 | −2.774 | 0.013 | +0.003 | 4, 4, 4 |
| Sn 86 | 2.805 | 14.056 | −2.763 | 0.006 | +0.003 | 4, 4, 4 |
| Sn 87 | 11.152 | 0.071 | 2.751 | 0.032 | +0.002 | 4, 4, 4 |
| Sn 88 | 11.168 | 5.664 | 2.763 | 0.023 | +0.003 | 4, 4, 4 |
| Pb 89 | 8.351 | 0.016 | −2.767 | 0.006 | 0.000 | 4, 4, 4 |
| Pb 90 | 16.698 | 8.472 | 2.752 | 0.009 | 0.000 | 4, 4, 4 |

These are the cut slab's bonds that have an atom within 2 Å of the outermost ones, with the same pairs of atoms after relaxing.

| Bond | Count | Mean and range as cut (Å) | Relaxed (Å) |
| --- | --- | --- | --- |
| Pb–Br | 8 | 2.554 (2.55) | 2.552 (2.55) |
| Sn–Br | 16 | 2.457 (2.46) | 2.456 (2.45 to 2.46) |
| Ti–Br | 48 | 2.322 (2.32) | 2.322 (2.32 to 2.33) |

The surface stress f is the face's pull on the crystal along it. VASP printed these stresses for the slab's lowest point and then for the crystal, where a negative one is tension. x and y are those of the coordinates above, in which the surface cell's edges are (16.704, 0.000) and (0.006, 16.866) Å.

```
  Direction    XX          YY          ZZ          XY          YZ          ZX
  in kB      -0.53163    -0.38070    -0.59774    -0.02907    -0.00528    -0.03649

  Direction    XX          YY          ZZ          XY          YZ          ZX
  in kB      -1.08186    -1.05911    -1.07259    -0.03486     0.05088    -0.02003
```

With the slab's cell of 6534.2 Å³, and the 3110.5 Å³ that its atoms fill in the crystal, f = −0.01 (σ_slab V_slab − σ_crystal V_crystal)/2A in N/m. So f_xx = −0.01 × (−0.532 × 6534.2 − (−1.082) × 3110.5)/(2 × 281.74) = 0.00 N/m, and likewise f_yy = −0.01 and f_xy = 0.00. Its principal values are −0.01 and 0.00 N/m. A positive value means that the face would shrink, and each is the mean of the slab's two sides.

At point 1, one step from the lowest, the slab's stress was:

```
  Direction    XX          YY          ZZ          XY          YZ          ZX
  in kB      -1.04831    -0.80516    -1.10342    -0.00911     0.02515     0.00279
```

That step changes a principal value by at most 0.06 N/m.

The error bar of this face's principal stresses, in N/m, is 0.060 for the last step and 0.000 for the mesh, as tested on (001), which combine as √(0.060² + 0.000²) = 0.060. It leaves out the thickness and the held atoms.

By Tersoff and Hamann's rule, an STM's current follows the density of the states between the Fermi level and the bias, at the tip. The tip is set to follow the density that those states have on average 2.5 Å above the outermost atom, or 8 times their largest near 5 Å if that is more. From VASP's partial densities the program returned:

| States | Window on the slab's zero (eV) | Levels in it | Density followed (e/Å³) | Lowest and highest tip (Å) | Corrugation (Å) |
| --- | --- | --- | --- | --- | --- |
| filled | −5.05 to −4.54 | 53 | 9.80e−05 | 0.75 and 3.07 | 2.32 |

The tip is kept between −2.0 and 5 Å. An image that rests on few levels depends on the k-mesh. A crystal with a gap would have to be doped, or be a thin film on a conductor, to be imaged.

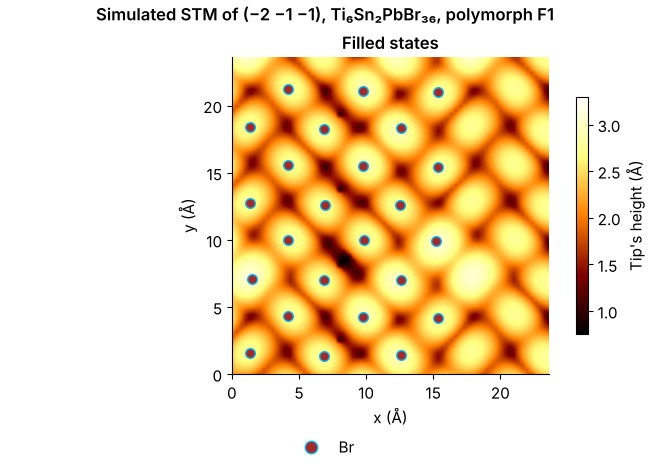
The (211) slab's upper side, which is (−2 −1 −1), in a simulated constant-current STM, from its filled states within 0.5 eV of the gap. Heights are from the outermost atom, and the atoms within 1.2 Å of that are marked up to x = 16 Å.

#### The (010) face

The slab has 45 atoms in 1 repeat of the crystal, and as cut is 13.8 Å thick between its outermost atoms, with 14.7 Å of vacuum. Its surface cell is 11.040 by 13.078 Å at 65.2°, with an area of 131.06 Å², and its k-mesh is 2×2×1. The cut breaks no bond of the crystal's first shells. Its two sides differ, so a dipole correction is applied, and the energy is the mean of the two. The 29 atoms nearest the middle are held.

The crystal itself is calculated first, in a cell with the same surface vectors and a 2×2×2 mesh, so that errors of the mesh cancel. VASP printed:

```
  FREE ENERGIE OF THE ION-ELECTRON SYSTEM (eV)
  ---------------------------------------------------
  free  energy   TOTEN  =      -714.06929118 eV

  energy  without entropy=     -714.06929118  energy(sigma->0) =     -714.06929118

 POSITION                                       TOTAL-FORCE (eV/Angst)
 -----------------------------------------------------------------------------------
     10.99041      4.08118      4.90375        -0.002408     -0.005349     -0.000845
     10.99016      9.97945      2.93112        -0.005282      0.005955     -0.002469
     10.98610      8.07112      8.84078        -0.000444      0.003442      0.008308
      5.48115      2.11333      6.88442        -0.001739      0.002312     -0.003198
     16.50077      8.01758      4.90780         0.008630      0.004865      0.024456
     11.02501      0.07829      0.95659        -0.000243      0.003423     -0.000180
      4.04081      3.99029      2.92528        -0.010273      0.005557      0.009240
     17.98698     10.07752      8.93013        -0.009586     -0.013014     -0.005677
      4.13875      0.21904      6.88887         0.001082     -0.004607     -0.001579
      1.34769      1.95549      0.92892         0.001952      0.001439     -0.000112
      9.66718      8.09269     10.75258        -0.004919      0.008793      0.002636
     12.36680      5.95204      4.87656         0.000257      0.004062      0.001705
     15.17271      7.99301      3.00204         0.004356     -0.004210     -0.007875
     12.49429      6.00502      1.04966         0.006526      0.002186      0.018319
     15.16859      4.00176      6.86028        -0.001845      0.004528      0.002390
     12.33798      9.98623      1.04005         0.004235     -0.002451      0.000011
     15.16234      0.20239     10.93735        -0.002772     -0.002505     -0.000304
     12.39667      2.18448      8.87779         0.012338      0.004357      0.002625
     15.13266      7.99903      6.78260        -0.004029     -0.002234     -0.001630
      6.93771      2.05380      0.99390         0.009228     -0.010646      0.004227
     15.02728      4.03275     10.87305        -0.013993     -0.018483     -0.009830
     12.30978      2.16917      4.88796         0.002787     -0.000474      0.000111
      9.68762      0.11317      2.85543        -0.001008      0.000076      0.005488
     12.32740      6.17569      8.81967        -0.001124     -0.008547     -0.000719
      9.60735      0.09152      6.86102        -0.002405      0.010121     -0.002916
     12.33577      9.99387      4.82436         0.001641     -0.000836      0.007542
     15.02375      8.20168     10.81190        -0.014853      0.021104      0.000057
      6.83412      2.10087      4.99671         0.003326     -0.000286     -0.005681
      9.62509      4.10388      3.02834        -0.000911     -0.001089     -0.004013
      6.88577      6.05471      0.97440         0.000037      0.006466     -0.006581
      9.52662      0.13066     10.83696         0.001338      0.002172      0.011718
      6.83250      6.14374      4.94505         0.002294     -0.001881     -0.004891
      9.64835      8.08350      2.94644        -0.000218     -0.003644     -0.001768
     12.33056      9.96290      8.81027         0.003232     -0.000380     -0.003160
      9.65830      4.12039      6.80598         0.000417     -0.002227      0.004671
      6.79576     10.04098      0.95250        -0.001478     -0.003176     -0.005624
      9.56794      4.11768     10.79339         0.001458     -0.000505     -0.012693
      6.81810      2.12467      8.78307        -0.000531     -0.001788      0.005430
      9.63529     11.86530      2.92548        -0.001939      0.003819      0.002372
      6.92686      6.10868      8.74810         0.020568      0.002970     -0.011513
      9.61848      8.08340      6.96314         0.002387      0.001210     -0.004534
     17.83064      9.92167      4.93217        -0.001060      0.003023     -0.000189
     11.00935      0.15635      8.87856        -0.004575     -0.006926     -0.016403
      5.48637      4.03574      0.93858        -0.002278     -0.004576      0.003383
     16.50034      6.11856     10.83929         0.001822     -0.002047     -0.000305
 -----------------------------------------------------------------------------------
    total drift:                                0.000391     -0.000976      0.002090
```

Its 45 atoms have −714.0693 eV, or −15.86821 eV each, and its largest force is 0.026 eV/Å. Those leftover forces are taken off the slab's, and the work that they do is added back to its energy, so that only the face moves the atoms.

The slab's point 1:

```
       N       E                     dE             d eps       ncg     rms          rms(c)
DAV:   1    -0.712252543633E+03   -0.71225E+03   -0.66058E+00  2972   0.111E+01    0.172E+00
DAV:   2    -0.712247240797E+03    0.53028E-02   -0.71525E-01  3744   0.533E+00    0.124E+00
DAV:   3    -0.712216766665E+03    0.30474E-01   -0.84678E-02  3696   0.256E+00    0.859E-01
DAV:   4    -0.712213020211E+03    0.37465E-02   -0.99734E-02  3760   0.240E+00    0.480E-01
DAV:   5    -0.712216752111E+03   -0.37319E-02   -0.24964E-02  3600   0.604E-01    0.519E-01
DAV:   6    -0.712216814059E+03   -0.61948E-04   -0.22063E-03  3608   0.294E-01    0.446E-01
DAV:   7    -0.712215760897E+03    0.10532E-02   -0.39287E-03  3648   0.612E-01    0.155E-01
DAV:   8    -0.712215853501E+03   -0.92605E-04   -0.15527E-03  3480   0.153E-01    0.488E-02
DAV:   9    -0.712215878149E+03   -0.24648E-04   -0.67473E-05  1928   0.874E-02    0.289E-02
DAV:  10    -0.712215947449E+03   -0.69300E-04   -0.37012E-05  1744   0.539E-02    0.102E-02
DAV:  11    -0.712215977555E+03   -0.30106E-04   -0.58452E-05  1896   0.546E-02    0.929E-03
DAV:  12    -0.712216043546E+03   -0.65991E-04   -0.17371E-05  1504   0.527E-02    0.581E-03
DAV:  13    -0.712216131494E+03   -0.87947E-04   -0.10727E-04  2048   0.556E-02    0.506E-03
DAV:  14    -0.712216147982E+03   -0.16489E-04   -0.16481E-05  1392   0.430E-02    0.523E-03
DAV:  15    -0.712216166212E+03   -0.18230E-04   -0.11399E-05  1176   0.447E-02    0.307E-03
DAV:  16    -0.712216197085E+03   -0.30872E-04   -0.90304E-06  1184   0.347E-02    0.218E-03
DAV:  17    -0.712216231425E+03   -0.34340E-04   -0.87918E-06  1160   0.325E-02    0.338E-03
DAV:  18    -0.712216249577E+03   -0.18153E-04   -0.71943E-06  1176   0.341E-02    0.118E-03
DAV:  19    -0.712216266188E+03   -0.16610E-04   -0.63122E-06  1160   0.283E-02    0.236E-03
DAV:  20    -0.712216290829E+03   -0.24641E-04   -0.61594E-06  1224   0.296E-02    0.163E-03
DAV:  21    -0.712216297346E+03   -0.65179E-05   -0.56976E-06  1184   0.265E-02
   1 F= -.71221630E+03 E0= -.71221630E+03  d E =-.246676E-39

  FREE ENERGIE OF THE ION-ELECTRON SYSTEM (eV)
  ---------------------------------------------------
  free  energy   TOTEN  =      -712.21629735 eV

  energy  without entropy=     -712.21629735  energy(sigma->0) =     -712.21629735

 dipolmoment           0.000000      0.000000     -0.009437 electrons x Angstroem

 POSITION                                       TOTAL-FORCE (eV/Angst)
 -----------------------------------------------------------------------------------
      5.45257      7.93771      9.29580        -0.037991      0.009102     -0.028066
     11.02501      0.07829     13.31184         0.000168      0.017895     -0.004192
     10.99016      9.97945     15.28636        -0.005804     -0.004706      0.023285
     10.99041      4.08118     17.25900        -0.047263      0.024780      0.106947
      5.46039      8.01758     17.26305        -0.031394     -0.029973      0.170732
      5.46998      2.09354     19.28930         0.045426     -0.059390      0.151100
      9.56746     11.86085      7.36426         0.043984      0.018258      0.022938
      4.04707      7.88918      7.43777         0.069575      0.015025      0.063175
     12.37967      5.97013      9.17365         0.012368     -0.006984      0.039491
      6.77310      9.84697      9.23854        -0.025775     -0.041387     -0.008674
      6.81038      6.05417      9.26699        -0.014208      0.023098      0.002696
      6.87684      2.11156      9.28176         0.000340     -0.026876      0.011032
     12.50318     10.00563      9.36424         0.004016     -0.021169     -0.002091
      4.17640      7.97847     11.24156         0.001984     -0.015679     -0.058227
      4.07716      4.00346     11.28236         0.009741      0.007856      0.018534
      9.53296      8.08746     11.30087        -0.007770      0.023514      0.000309
      4.03584      0.01644     11.32594         0.024001      0.025076     -0.005224
      9.53650      3.91853     11.36202         0.009231     -0.028620     -0.035971
      9.67155      0.08817     11.42632         0.002813      0.007438     -0.000529
      1.34769      1.95549     13.28417        -0.002662     -0.008440      0.008651
      6.79576     10.04098     13.30775        -0.000506     -0.006929     -0.011113
      6.88577      6.05471     13.32965        -0.008911     -0.002306     -0.014235
      6.93771      2.05380     13.34915         0.000844     -0.005542     -0.001537
     12.33798      9.98623     13.39529         0.004544     -0.003455     -0.002771
     12.49429      6.00502     13.40491         0.010849      0.005678     -0.021815
      9.68762      0.11317     15.21068         0.004619     -0.000726     -0.015425
      4.04081      3.99029     15.28052        -0.000233      0.000825      0.012370
      9.63529     11.86530     15.28073         0.003712      0.006046      0.004608
      9.64835      8.08350     15.30168         0.003974      0.005760     -0.010512
      4.13233      7.99301     15.35729         0.014342     -0.004982      0.005612
      9.62509      4.10388     15.38358        -0.002512     -0.005360      0.006769
     12.33577      9.99387     17.17960        -0.031406     -0.011187     -0.009441
     12.36680      5.95204     17.23180         0.003592     -0.000563     -0.000505
      1.26940      2.16917     17.24321        -0.009006     -0.016273      0.030195
      6.79026      9.92167     17.28742        -0.025488      0.007246      0.016235
      6.83250      6.14374     17.30029        -0.033888      0.047025     -0.012703
      6.84226      2.07393     17.41775        -0.022677     -0.003349     -0.024267
      4.09627      7.99998     19.15757         0.084899      0.004138     -0.133080
      9.66891      4.14046     19.17456         0.080137     -0.018348     -0.070581
      4.16348      4.01194     19.26191        -0.002661     -0.021184     -0.007999
      4.09186      0.21226     19.29316         0.077518      0.106201     -0.003797
      6.81114      2.11440     21.19824        -0.102318     -0.019894     -0.138295
      5.51064      0.06972      9.36242        -0.044776      0.005432     -0.057711
      5.48637      4.03574     13.29383        -0.007443      0.000082     -0.008983
     11.00956      6.00433     11.32826        -0.047987      0.002847     -0.006938
 -----------------------------------------------------------------------------------
    total drift:                               -0.005879      0.005540     -0.011572
```

The slab's point 2, which is its lowest:

```
       N       E                     dE             d eps       ncg     rms          rms(c)
DAV:   1    -0.711953361128E+03   -0.71195E+03   -0.24211E+01  2728   0.166E+01    0.900E-01
DAV:   2    -0.712214403377E+03   -0.26104E+00   -0.20920E+00  3456   0.706E+00    0.328E-01
DAV:   3    -0.712223213838E+03   -0.88105E-02   -0.81687E-02  3548   0.177E+00    0.279E-01
DAV:   4    -0.712223279620E+03   -0.65782E-04   -0.74092E-03  3720   0.524E-01    0.183E-01
DAV:   5    -0.712223713281E+03   -0.43366E-03   -0.45210E-03  3536   0.231E-01    0.654E-02
DAV:   6    -0.712223890888E+03   -0.17761E-03   -0.97950E-04  3672   0.126E-01    0.533E-02
DAV:   7    -0.712223922697E+03   -0.31809E-04   -0.14577E-04  3136   0.609E-02    0.230E-02
DAV:   8    -0.712223934209E+03   -0.11511E-04   -0.69849E-05  2448   0.346E-02
   1 F= -.71222393E+03 E0= -.71222393E+03  d E =-.121459E-31

  FREE ENERGIE OF THE ION-ELECTRON SYSTEM (eV)
  ---------------------------------------------------
  free  energy   TOTEN  =      -712.22393421 eV

  energy  without entropy=     -712.22393421  energy(sigma->0) =     -712.22393421

 dipolmoment           0.000000      0.000000     -0.013446 electrons x Angstroem

 POSITION                                       TOTAL-FORCE (eV/Angst)
 -----------------------------------------------------------------------------------
      5.45688      7.94236      9.30077        -0.003530     -0.000069      0.008563
     11.02501      0.07829     13.31184        -0.000045      0.017385     -0.003112
     10.99016      9.97945     15.28636        -0.007740     -0.004842      0.019260
     10.99041      4.08118     17.25900         0.027557      0.002840      0.026488
      5.46039      8.01758     17.26305         0.053089     -0.021139      0.040353
      5.48037      2.10114     19.27794        -0.013972     -0.009672     -0.004309
      9.60769     11.85591      7.34964        -0.001847      0.009068     -0.005651
      4.06701      7.90615      7.43974        -0.000285     -0.001044     -0.009033
     12.40619      5.94872      9.19597         0.017885      0.004765     -0.012715
      6.77633      9.84897      9.24311         0.004236     -0.001602     -0.001003
      6.81588      6.06179      9.27287        -0.003047     -0.008660      0.000240
      6.89182      2.08938      9.30274         0.014545      0.005459      0.003104
     12.50797      9.98749      9.38216        -0.010370     -0.006346     -0.005103
      4.17640      7.97847     11.24156        -0.009122     -0.012304     -0.030720
      4.07716      4.00346     11.28236         0.016317      0.006802      0.022829
      9.53296      8.08746     11.30087        -0.001880      0.019388     -0.003060
      4.03584      0.01644     11.32594         0.018965      0.017773     -0.015892
      9.53650      3.91853     11.36202         0.007924     -0.027605     -0.035577
      9.67155      0.08817     11.42632         0.007001      0.007698      0.004119
      1.34769      1.95549     13.28417        -0.001511     -0.008659      0.008024
      6.79576     10.04098     13.30775         0.000256     -0.006358     -0.009564
      6.88577      6.05471     13.32965        -0.007841     -0.001736     -0.011899
      6.93771      2.05380     13.34915         0.002607     -0.005850     -0.001449
     12.33798      9.98623     13.39529         0.005040     -0.002567      0.000457
     12.49429      6.00502     13.40491         0.008830      0.007359     -0.012440
      9.68762      0.11317     15.21068         0.006090     -0.000799     -0.017558
      4.04081      3.99029     15.28052        -0.004795      0.005519      0.006054
      9.63529     11.86530     15.28073         0.003005      0.001330      0.000639
      9.64835      8.08350     15.30168         0.005346      0.007561     -0.010657
      4.13233      7.99301     15.35729         0.013067     -0.004833     -0.001472
      9.62509      4.10388     15.38358        -0.008810     -0.003698      0.007379
     12.33577      9.99387     17.17960        -0.029733     -0.009661     -0.009059
     12.36680      5.95204     17.23180         0.005959      0.005818      0.000130
      1.26940      2.16917     17.24321        -0.001108     -0.015835      0.017540
      6.79026      9.92167     17.28742        -0.017954      0.014172      0.014319
      6.83250      6.14374     17.30029        -0.026719      0.038682     -0.008840
      6.81843      2.08676     17.38098         0.003197     -0.001261     -0.006986
      4.09896      8.00653     19.14424        -0.005090     -0.001931      0.003394
      9.68880      4.12203     19.17887        -0.000164      0.000551      0.005836
      4.16267      4.01192     19.26980         0.001271      0.005799     -0.000486
      4.10358      0.23112     19.28303        -0.002282     -0.010798     -0.005290
      6.83475      2.08657     21.16103         0.007657      0.003137      0.018612
      5.51706      0.05469      9.36671        -0.000997     -0.011304     -0.013037
      5.48637      4.03574     13.29383        -0.008052     -0.002039     -0.009700
     11.00956      6.00433     11.32826        -0.062952     -0.000492      0.037270
 -----------------------------------------------------------------------------------
    total drift:                               -0.050317     -0.001487      0.005020
```

For each point the relaxation's driver returned the following. Its force is the largest on a free atom, after the crystal's are taken off.

| Point | Energy (eV) | Work added back (eV) | Largest force (eV/Å) | Surface energy (J/m²) | Expected further fall (J/m²) | Electronic cycles |
| --- | --- | --- | --- | --- | --- | --- |
| 1 | −712.2163 | −0.0026 | 0.177 | 0.1131 | 0.0004 | 21 |
| 2 | −712.2239 | −0.0022 | 0.017 | 0.1127 | 0.0000 | 8 |

At the lowest point, γ = (E_slab + W − N e_crystal)/2A = (−712.2239 + (−0.0022) − 45 × (−15.86821))/(2 × 131.06) = 0.00703 eV/Å², or 0.113 J/m². PET-MAD gave 0.108. The largest force on a held atom is 0.07 eV/Å. The relaxation ends here, since the forces on free atoms are under 0.04 eV/Å.

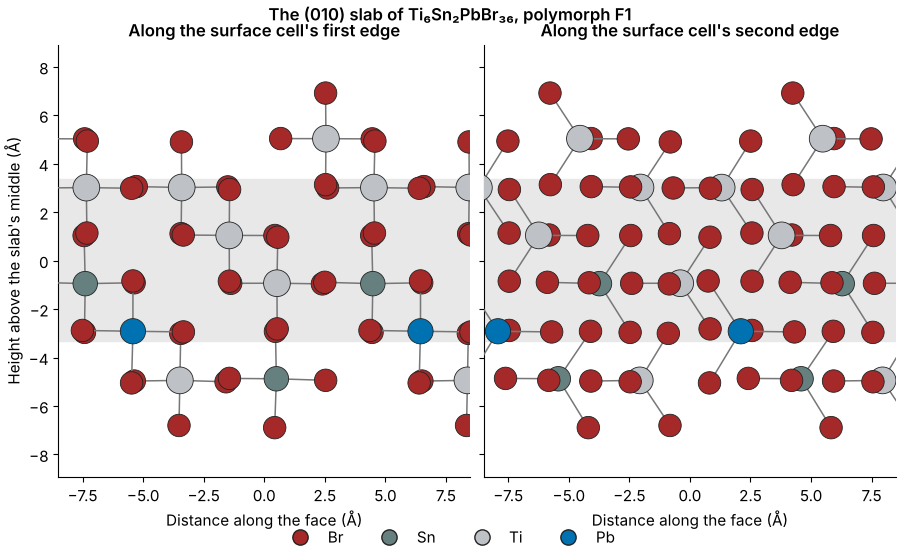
The (010) slab at its lowest point in DFT, seen edge on from two directions, with vacuum above and below. The grey band spans the atoms that were held where the crystal has them.

To test the thickness, the same cut is relaxed in PET-MAD with more repeats and a deeper skin of free atoms, in the cut's own symmetry. It returned:

| Atoms | Thickness (Å) | Energy (eV) | Crystal's energy per atom (eV) | γ (J/m²) |
| --- | --- | --- | --- | --- |
| 45 | 13.79 | −174.4222 | −3.915505 | 0.1085 |
| 90 | 25.65 | −350.6572 | −3.915505 | 0.1062 |
| 135 | 37.52 | −526.8674 | −3.915505 | 0.1055 |

Once relaxed it has Br outermost. The atom that moved most is Br 9, by 0.09 Å. The atoms are numbered in the order of VASP's output. In the table x and y lie in the face and z is the height above the slab's middle, all in Å. The move is from the atom's place in the crystal, and a positive outward move is away from the middle. Neighbours are counted out to the bonds' cutoffs.

| Atom | x | y | z | Move | Outward | Neighbours in the crystal, as cut and relaxed |
| --- | --- | --- | --- | --- | --- | --- |
| Ti 1 | 5.457 | 7.942 | −4.943 | 0.050 | +0.029 | 4, 4, 4 |
| Ti 2 | 11.025 | 0.078 | −0.932 | held |  | 4, 4, 4 |
| Ti 3 | 10.990 | 9.979 | 1.042 | held |  | 4, 4, 4 |
| Ti 4 | 10.990 | 4.081 | 3.015 | held |  | 4, 4, 4 |
| Ti 5 | 5.460 | 8.018 | 3.019 | held |  | 4, 4, 4 |
| Ti 6 | 5.480 | 2.101 | 5.034 | 0.040 | +0.038 | 4, 4, 4 |
| Br 7 | 9.608 | 11.856 | −6.895 | 0.009 | 0.000 | 1, 1, 1 |
| Br 8 | 4.067 | 7.906 | −6.804 | 0.088 | +0.012 | 1, 1, 1 |
| Br 9 | 12.406 | 5.949 | −5.048 | 0.093 | +0.041 | 1, 1, 1 |
| Br 10 | 6.776 | 9.849 | −5.001 | 0.085 | +0.056 | 1, 1, 1 |
| Br 11 | 6.816 | 6.062 | −4.971 | 0.041 | +0.036 | 1, 1, 1 |
| Br 12 | 6.892 | 2.089 | −4.941 | 0.068 | +0.064 | 1, 1, 1 |
| Br 13 | 12.508 | 9.987 | −4.862 | 0.046 | +0.037 | 1, 1, 1 |
| Br 14 | 4.176 | 7.978 | −3.003 | held |  | 1, 1, 1 |
| Br 15 | 4.077 | 4.003 | −2.962 | held |  | 1, 1, 1 |
| Br 16 | 9.533 | 8.087 | −2.943 | held |  | 1, 1, 1 |
| Br 17 | 4.036 | 0.016 | −2.918 | held |  | 1, 1, 1 |
| Br 18 | 9.537 | 3.919 | −2.882 | held |  | 1, 1, 1 |
| Br 19 | 9.672 | 0.088 | −2.818 | held |  | 1, 1, 1 |
| Br 20 | 1.348 | 1.955 | −0.960 | held |  | 1, 1, 1 |
| Br 21 | 6.796 | 10.041 | −0.936 | held |  | 1, 1, 1 |
| Br 22 | 6.886 | 6.055 | −0.915 | held |  | 1, 1, 1 |
| Br 23 | 6.938 | 2.054 | −0.895 | held |  | 1, 1, 1 |
| Br 24 | 12.338 | 9.986 | −0.849 | held |  | 1, 1, 1 |
| Br 25 | 12.494 | 6.005 | −0.839 | held |  | 1, 1, 1 |
| Br 26 | 9.688 | 0.113 | 0.967 | held |  | 1, 1, 1 |
| Br 27 | 4.041 | 3.990 | 1.036 | held |  | 1, 1, 1 |
| Br 28 | 9.635 | 11.865 | 1.037 | held |  | 1, 1, 1 |
| Br 29 | 9.648 | 8.084 | 1.058 | held |  | 1, 1, 1 |
| Br 30 | 4.132 | 7.993 | 1.113 | held |  | 1, 1, 1 |
| Br 31 | 9.625 | 4.104 | 1.139 | held |  | 1, 1, 1 |
| Br 32 | 12.336 | 9.994 | 2.935 | held |  | 1, 1, 1 |
| Br 33 | 12.367 | 5.952 | 2.988 | held |  | 1, 1, 1 |
| Br 34 | 1.269 | 2.169 | 2.999 | held |  | 1, 1, 1 |
| Br 35 | 6.790 | 9.922 | 3.043 | held |  | 1, 1, 1 |
| Br 36 | 6.832 | 6.144 | 3.056 | held |  | 1, 1, 1 |
| Br 37 | 6.818 | 2.087 | 3.137 | 0.036 | +0.029 | 1, 1, 1 |
| Br 38 | 4.099 | 8.007 | 4.900 | 0.012 | +0.006 | 1, 1, 1 |
| Br 39 | 9.689 | 4.122 | 4.935 | 0.035 | +0.018 | 1, 1, 1 |
| Br 40 | 4.163 | 4.012 | 5.026 | 0.065 | +0.054 | 1, 1, 1 |
| Br 41 | 4.104 | 0.231 | 5.039 | 0.054 | +0.039 | 1, 1, 1 |
| Br 42 | 6.835 | 2.087 | 6.917 | 0.047 | +0.023 | 1, 1, 1 |
| Sn 43 | 5.517 | 0.055 | −4.877 | 0.013 | +0.001 | 4, 4, 4 |
| Sn 44 | 5.486 | 4.036 | −0.950 | held |  | 4, 4, 4 |
| Pb 45 | 11.010 | 6.004 | −2.916 | held |  | 4, 4, 4 |

These are the cut slab's bonds that have an atom within 2 Å of the outermost ones, with the same pairs of atoms after relaxing.

| Bond | Count | Mean and range as cut (Å) | Relaxed (Å) |
| --- | --- | --- | --- |
| Pb–Br | 1 | 2.554 (2.55) | 2.550 (2.55) |
| Sn–Br | 2 | 2.457 (2.46) | 2.455 (2.45 to 2.46) |
| Ti–Br | 9 | 2.322 (2.32) | 2.321 (2.32 to 2.33) |

The surface stress f is the face's pull on the crystal along it. VASP printed these stresses for the slab's lowest point and then for the crystal, where a negative one is tension. x and y are those of the coordinates above, in which the surface cell's edges are (11.040, 0.000) and (5.486, 11.871) Å.

```
  Direction    XX          YY          ZZ          XY          YZ          ZX
  in kB      -0.52321    -0.50213    -0.29560     0.03999     0.01971    -0.01741

  Direction    XX          YY          ZZ          XY          YZ          ZX
  in kB      -1.10847    -1.12440    -1.06454    -0.02363     0.01560    -0.05000
```

With the slab's cell of 3733.8 Å³, and the 1555.2 Å³ that its atoms fill in the crystal, f = −0.01 (σ_slab V_slab − σ_crystal V_crystal)/2A in N/m. So f_xx = −0.01 × (−0.523 × 3733.8 − (−1.108) × 1555.2)/(2 × 131.06) = 0.01 N/m, and likewise f_yy = 0.00 and f_xy = −0.01. Its principal values are 0.00 and 0.01 N/m. A positive value means that the face would shrink, and each is the mean of the slab's two sides.

At point 1, one step from the lowest, the slab's stress was:

```
  Direction    XX          YY          ZZ          XY          YZ          ZX
  in kB      -0.87154    -0.69243    -0.79328    -0.05979     0.00009    -0.04690
```

That step changes a principal value by at most 0.05 N/m.

The error bar of this face's principal stresses, in N/m, is 0.046 for the last step and 0.000 for the mesh, as tested on (001), which combine as √(0.046² + 0.000²) = 0.046. It leaves out the thickness and the held atoms.

By Tersoff and Hamann's rule, an STM's current follows the density of the states between the Fermi level and the bias, at the tip. The tip is set to follow the density that those states have on average 2.5 Å above the outermost atom, or 8 times their largest near 5 Å if that is more. From VASP's partial densities the program returned:

| States | Window on the slab's zero (eV) | Levels in it | Density followed (e/Å³) | Lowest and highest tip (Å) | Corrugation (Å) |
| --- | --- | --- | --- | --- | --- |
| filled | −5.42 to −4.91 | 107 | 1.28e−05 | −1.85 and 3.44 | at least 5.29 |

The tip is kept between −2.0 and 5 Å. An image that rests on few levels depends on the k-mesh. A crystal with a gap would have to be doped, or be a thin film on a conductor, to be imaged.

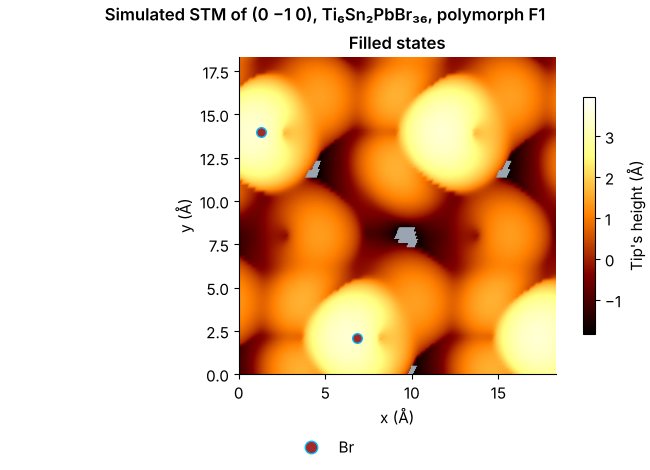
The (010) slab's upper side, which is (0 −1 0), in a simulated constant-current STM, from its filled states within 0.5 eV of the gap. Heights are from the outermost atom, and the atoms within 1.2 Å of that are marked in the left half. In the grey areas the tip came within 1.5 Å of an atom, or within 0.15 Å of its lowest allowed height, before it reached that current, and gaps of under about 1 Å between such areas are grey too.

#### The (001) face

The slab has 45 atoms in 1 repeat of the crystal, and as cut is 13.7 Å thick between its outermost atoms, with 14.7 Å of vacuum. Its surface cell is 11.040 by 13.076 Å at 114.8°, with an area of 131.01 Å², and its k-mesh is 2×2×1. The cut breaks no bond of the crystal's first shells. Its two sides differ, so a dipole correction is applied, and the energy is the mean of the two. The 30 atoms nearest the middle are held.

The crystal itself is calculated first, in a cell with the same surface vectors and a 2×2×2 mesh, so that errors of the mesh cancel. VASP printed:

```
  FREE ENERGIE OF THE ION-ELECTRON SYSTEM (eV)
  ---------------------------------------------------
  free  energy   TOTEN  =      -714.06921498 eV

  energy  without entropy=     -714.06921498  energy(sigma->0) =     -714.06921498

 POSITION                                       TOTAL-FORCE (eV/Angst)
 -----------------------------------------------------------------------------------
      5.49487     11.71508      8.88986        -0.002379      0.000759     -0.006111
      5.49938      1.87830      2.93615        -0.005403      0.002536      0.006284
      0.00454      7.85410      0.97103        -0.000229     -0.007991      0.002608
     -0.01440      9.75344      6.90304        -0.001550      0.003390      0.001834
      5.51920     11.78741      0.95535         0.008549     -0.024543      0.005146
     11.02024      3.83377      4.92515        -0.000605     -0.000026      0.002823
      4.03604      1.82752      8.81802        -0.010566     -0.009152      0.006048
      7.00542      7.74544      2.97648        -0.009039      0.005398     -0.012816
     -1.35680      9.76723      5.00879         0.001057      0.002306     -0.005053
      1.34293      3.84337      6.80253         0.002082     -0.000666      0.000823
     -1.31438      5.94218      0.97420        -0.005264     -0.002684      0.010000
      6.87125     11.72427     10.76089         0.000674     -0.001172      0.004302
      9.68193      1.82650      0.94913         0.003890      0.008058     -0.004488
     12.48952      3.68366     10.85071         0.006702     -0.018189      0.002088
      9.67305      9.75941      8.79161        -0.002276     -0.002203      0.004943
      6.84720      3.76921      2.96114         0.004685     -0.000249     -0.002197
      9.66679      5.71910      4.95317        -0.002956      0.000822     -0.002393
      6.90112      7.75948      6.95500         0.012827     -0.002524      0.004824
      4.15109      9.91288      0.91876        -0.004507      0.000920     -0.001925
      6.93295      3.77745      6.90020         0.009827     -0.004554     -0.011821
      9.53174      5.74653      8.78397        -0.014346      0.009860     -0.018790
      6.81423     11.74928      6.97809         0.003077     -0.000747     -0.001194
      9.68285      1.93468      4.94175        -0.001146     -0.004696      0.000437
      6.83185      7.77918     10.94658        -0.000906      0.000878     -0.008769
      4.11181      9.79630      4.88155        -0.002411      0.003403      0.011039
      6.84499     -0.01499      2.93236         0.001789     -0.007781     -0.001546
      4.04218      5.88181      1.08262        -0.015329     -0.000042      0.022076
      1.33857     11.64119      6.90875         0.003356      0.005424      0.000655
      9.62033      1.72337      8.93061        -0.001336      0.004453     -0.001494
      6.88100      3.75843     10.90112         0.000232      0.006131      0.006854
      4.03108      5.82017      4.88241         0.000962     -0.011958      0.001993
      1.33695     11.65393     10.95193         0.002592      0.003745     -0.001834
      4.15757      1.88123      1.04015        -0.000516      0.002793     -0.004678
      1.34900      7.86639      2.86302         0.003454      0.003207      0.000156
      4.16276      9.81257      8.91075         0.000029     -0.004576     -0.002331
      1.30498      3.85623      3.01673        -0.001322      0.005951     -0.003730
      4.07240      5.82537      8.86967         0.001130      0.013111     -0.000551
      1.32256      7.85477      6.89610         0.000127     -0.006189     -0.001479
      4.14451      1.86578      4.82198        -0.002191     -0.002432      0.004890
      1.43131      7.85139     10.88027         0.020722      0.011222      0.003607
     -1.36308      9.73153      1.00139         0.001938      0.004825      0.000728
      6.84908     11.74471      2.85913        -0.000617      0.000512      0.003873
      5.51381      7.77823      4.92695        -0.004369      0.015661     -0.007437
      5.48161      3.81369      8.88258        -0.002010     -0.003456     -0.004735
     11.00479      5.76021     10.87001         0.001573      0.000466     -0.002658
 -----------------------------------------------------------------------------------
    total drift:                                0.001864     -0.002437      0.000814
```

Its 45 atoms have −714.0692 eV, or −15.86820 eV each, and its largest force is 0.027 eV/Å. Those leftover forces are taken off the slab's, and the work that they do is added back to its energy, so that only the face moves the atoms.

The slab's point 1:

```
       N       E                     dE             d eps       ncg     rms          rms(c)
DAV:   1    -0.712282112048E+03   -0.71228E+03   -0.67425E+00  3176   0.116E+01    0.189E+00
DAV:   2    -0.712249710147E+03    0.32402E-01   -0.70163E-01  3752   0.577E+00    0.126E+00
DAV:   3    -0.712216123623E+03    0.33587E-01   -0.87514E-02  3712   0.263E+00    0.882E-01
DAV:   4    -0.712208713053E+03    0.74106E-02   -0.10930E-01  3736   0.271E+00    0.469E-01
DAV:   5    -0.712212727449E+03   -0.40144E-02   -0.27220E-02  3616   0.675E-01    0.516E-01
DAV:   6    -0.712212763665E+03   -0.36216E-04   -0.22838E-03  3632   0.298E-01    0.450E-01
DAV:   7    -0.712212193075E+03    0.57059E-03   -0.21876E-03  3640   0.414E-01    0.196E-01
DAV:   8    -0.712212228226E+03   -0.35151E-04   -0.11500E-03  3528   0.131E-01    0.816E-02
DAV:   9    -0.712212276796E+03   -0.48570E-04   -0.37238E-05  1816   0.764E-02    0.430E-02
DAV:  10    -0.712212389598E+03   -0.11280E-03   -0.79670E-05  2048   0.624E-02    0.206E-02
DAV:  11    -0.712212444688E+03   -0.55090E-04   -0.73477E-05  1864   0.574E-02    0.994E-03
DAV:  12    -0.712212520879E+03   -0.76191E-04   -0.30075E-05  1608   0.561E-02    0.668E-03
DAV:  13    -0.712212612796E+03   -0.91917E-04   -0.45851E-05  1672   0.526E-02    0.442E-03
DAV:  14    -0.712212665314E+03   -0.52518E-04   -0.52686E-05  1648   0.453E-02    0.368E-03
DAV:  15    -0.712212689258E+03   -0.23944E-04   -0.13522E-05  1232   0.474E-02    0.427E-03
DAV:  16    -0.712212716143E+03   -0.26885E-04   -0.10614E-05  1168   0.361E-02    0.253E-03
DAV:  17    -0.712212757650E+03   -0.41506E-04   -0.10061E-05  1184   0.394E-02    0.383E-03
DAV:  18    -0.712212786134E+03   -0.28485E-04   -0.91542E-06  1208   0.329E-02    0.118E-03
DAV:  19    -0.712212812972E+03   -0.26838E-04   -0.81072E-06  1168   0.370E-02    0.105E-03
DAV:  20    -0.712212832880E+03   -0.19908E-04   -0.75957E-06  1200   0.290E-02    0.293E-03
DAV:  21    -0.712212840607E+03   -0.77262E-05   -0.67058E-06  1176   0.314E-02
   1 F= -.71221284E+03 E0= -.71221284E+03  d E =-.602113E-26

  FREE ENERGIE OF THE ION-ELECTRON SYSTEM (eV)
  ---------------------------------------------------
  free  energy   TOTEN  =      -712.21284061 eV

  energy  without entropy=     -712.21284061  energy(sigma->0) =     -712.21284061

 dipolmoment           0.000000      0.000000      0.012098 electrons x Angstroem

 POSITION                                       TOTAL-FORCE (eV/Angst)
 -----------------------------------------------------------------------------------
      5.49202      1.87904      9.23913        -0.032620     -0.034996     -0.115586
     -0.02014      3.83377     11.23500         0.020220     -0.046056     -0.100363
     -0.01440      9.75344     13.21290         0.013429     -0.008232     -0.008241
      5.49487     11.71508     15.19972        -0.006896      0.013476     -0.001493
     -0.04945     11.70276     19.13478         0.104167     -0.029842      0.109398
      5.51797      7.73413     19.17714         0.072502      0.007839      0.080559
      4.13345      1.89037      7.34456         0.092515     -0.013890      0.120959
      1.37443     11.86379      9.21919        -0.064987      0.079505      0.003864
      6.81710      3.78648      9.24264        -0.018443     -0.033403      0.004819
      6.98147      7.76589      9.25926        -0.073274      0.005171      0.059910
      1.28256      3.82066      9.30687        -0.059257      0.026378      0.069632
      4.14451      1.86578     11.13183         0.034915     -0.009541     -0.023114
      4.11181      9.79630     11.19140         0.036308      0.004369     -0.054318
      4.03108      5.82017     11.19227         0.032616      0.034807     -0.031811
      9.68285      1.93468     11.25161        -0.001562     -0.002123      0.000316
     -1.37359      5.71910     11.26303        -0.004766      0.013976     -0.014518
     -1.35680      9.76723     11.31864         0.026038     -0.010108      0.000659
      1.34293      3.84337     13.11239         0.008173     -0.000026     -0.007392
      1.32256      7.85477     13.20595        -0.008938      0.009162      0.009820
      6.93295      3.77745     13.21006         0.006957     -0.005339     -0.007020
      1.33857     11.64119     13.21861        -0.003560      0.000648      0.004202
      6.90112      7.75948     13.26485         0.017581     -0.004774     -0.021332
     -4.22615     11.74928     13.28794        -0.002010      0.000223      0.023907
     -1.50864      5.74653     15.09383        -0.018306      0.012392      0.020705
     -1.36733      9.75941     15.10146        -0.000210     -0.001999      0.003200
      4.03604      1.82752     15.12787        -0.004381     -0.003823      0.005597
      4.07240      5.82537     15.17952         0.009284      0.003673      0.008637
      4.16276      9.81257     15.22061         0.002847     -0.003986      0.001268
      9.62033      1.72337     15.24047         0.003441     -0.006407     -0.004077
     -4.16913     11.72427     17.07075        -0.012387      0.007576      0.002148
      1.44914      3.68366     17.16056        -0.023404     -0.028000      0.036370
      1.43131      7.85139     17.19012         0.004864      0.002290      0.012301
      6.88100      3.75843     17.21098        -0.007577      0.015700     -0.027104
      6.83185      7.77918     17.25643        -0.025663     -0.013046      0.060387
      1.33695     11.65393     17.26178        -0.086325      0.028579      0.087715
     -1.42986      9.83548     19.11682         0.029814      0.031546     -0.010173
      4.11884      1.75066     19.16909         0.041722     -0.046200     -0.019955
      4.21151      5.81472     19.19043         0.015378      0.039783      0.021748
      4.14513      9.60925     19.21085         0.036253     -0.044005      0.004797
     -1.43290      5.74897     19.31684        -0.001859     -0.007805     -0.026703
      1.28120     11.64666     21.04907        -0.095052      0.014497     -0.135726
      6.89572      7.74736     21.06089        -0.093912     -0.001168     -0.115989
      5.51381      7.77823     11.23681        -0.010092     -0.008318     -0.022503
      5.48161      3.81369     15.19244         0.000846     -0.001995      0.006952
     -0.03559      5.76021     17.17986         0.045613      0.013489     -0.012450
 -----------------------------------------------------------------------------------
    total drift:                                0.002320     -0.002732     -0.014965
```

The slab's point 2, which is its lowest:

```
       N       E                     dE             d eps       ncg     rms          rms(c)
DAV:   1    -0.711684036655E+03   -0.71168E+03   -0.46930E+01  2668   0.249E+01    0.131E+00
DAV:   2    -0.712193333803E+03   -0.50930E+00   -0.47326E+00  3188   0.923E+00    0.450E-01
DAV:   3    -0.712215804514E+03   -0.22471E-01   -0.19303E-01  3656   0.246E+00    0.385E-01
DAV:   4    -0.712216727264E+03   -0.92275E-03   -0.16455E-02  3568   0.741E-01    0.286E-01
DAV:   5    -0.712217799970E+03   -0.10727E-02   -0.85446E-03  3440   0.297E-01    0.105E-01
DAV:   6    -0.712218489728E+03   -0.68976E-03   -0.26558E-03  3488   0.167E-01    0.796E-02
DAV:   7    -0.712218497113E+03   -0.73858E-05   -0.32507E-04  3232   0.848E-02    0.436E-02
DAV:   8    -0.712218520361E+03   -0.23247E-04   -0.30264E-04  3248   0.539E-02    0.138E-02
DAV:   9    -0.712218536962E+03   -0.16601E-04   -0.30711E-05  1976   0.300E-02    0.949E-03
DAV:  10    -0.712218563462E+03   -0.26500E-04   -0.80159E-06  1528   0.298E-02    0.312E-03
DAV:  11    -0.712218573788E+03   -0.10327E-04   -0.50206E-06  1536   0.279E-02
   1 F= -.71221857E+03 E0= -.71221857E+03  d E =-.500360E-22

  FREE ENERGIE OF THE ION-ELECTRON SYSTEM (eV)
  ---------------------------------------------------
  free  energy   TOTEN  =      -712.21857379 eV

  energy  without entropy=     -712.21857379  energy(sigma->0) =     -712.21857379

 dipolmoment           0.000000      0.000000      0.013053 electrons x Angstroem

 POSITION                                       TOTAL-FORCE (eV/Angst)
 -----------------------------------------------------------------------------------
      5.48366      1.86999      9.23479        -0.009801     -0.001464      0.009244
     -0.02014      3.83377     11.23500        -0.030970     -0.019159     -0.029663
     -0.01440      9.75344     13.21290         0.015578     -0.008917     -0.004025
      5.49487     11.71508     15.19972        -0.006415      0.013088     -0.002174
     -0.02157     11.70261     19.14697         0.017604     -0.012317      0.003291
      5.52063      7.73374     19.17607         0.000096     -0.009332      0.002439
      4.12902      1.82217      7.35196        -0.005945      0.008154     -0.012387
      6.86748      0.00618      9.24160         0.008564     -0.017300      0.003050
      6.79319      3.78593      9.22165         0.004852      0.002449     -0.001746
      6.96832      7.76431      9.25975        -0.009142      0.009067     -0.012815
      1.27397      3.84588      9.30889        -0.000438      0.003667     -0.002368
      4.14451      1.86578     11.13183         0.009174     -0.007982      0.002546
      4.11181      9.79630     11.19140         0.034033      0.006860     -0.049148
      4.03108      5.82017     11.19227         0.029158      0.036449     -0.023189
      9.68285      1.93468     11.25161        -0.001924     -0.008283     -0.004897
     -1.37359      5.71910     11.26303        -0.013255      0.014861     -0.003515
     -1.35680      9.76723     11.31864         0.022603     -0.011383     -0.000269
      1.34293      3.84337     13.11239         0.010881     -0.000391     -0.005568
      1.32256      7.85477     13.20595        -0.008704      0.011069      0.009700
      6.93295      3.77745     13.21006         0.007897     -0.005049     -0.005451
      1.33857     11.64119     13.21861        -0.003968     -0.001686      0.008197
      6.90112      7.75948     13.26485         0.017039     -0.003456     -0.023166
     -4.22615     11.74928     13.28794        -0.002182     -0.001359      0.025182
     -1.50864      5.74653     15.09383        -0.015276      0.013156      0.015948
     -1.36733      9.75941     15.10146         0.000003     -0.001397      0.004247
      4.03604      1.82752     15.12787        -0.003045     -0.003598      0.002869
      4.07240      5.82537     15.17952         0.010123      0.004080      0.007154
      4.16276      9.81257     15.22061         0.002380     -0.004362      0.000465
      9.62033      1.72337     15.24047         0.003577     -0.007032     -0.003554
     -4.16913     11.72427     17.07075        -0.007126      0.003940      0.003476
      1.44914      3.68366     17.16056        -0.022996     -0.027720      0.035053
      1.43131      7.85139     17.19012         0.004233     -0.001196      0.009059
      6.88100      3.75843     17.21098        -0.009467      0.015225     -0.029987
      6.83185      7.77918     17.25643         0.004421     -0.010364      0.027500
      1.33695     11.65393     17.26178        -0.028057      0.016190      0.011250
     -1.37416      9.81648     19.16234        -0.002998     -0.002873     -0.001906
      4.11904      1.72540     19.14357        -0.002478      0.014000     -0.007787
      4.20147      5.82670     19.19156        -0.010138     -0.008830      0.005145
      4.15824      9.61206     19.21996        -0.000264      0.007882     -0.000759
     -1.44817      5.73516     19.30086        -0.015730     -0.004278      0.021363
      1.33367     11.72972     21.02992        -0.007159     -0.009524      0.017403
      6.87914      7.72134     21.05945         0.015048      0.013331      0.003743
      5.51381      7.77823     11.23681        -0.068679     -0.010963      0.051123
      5.48161      3.81369     15.19244        -0.000915     -0.003490      0.006800
     -0.03559      5.76021     17.17986         0.069810      0.010237     -0.061872
 -----------------------------------------------------------------------------------
    total drift:                                0.001524      0.000642     -0.000337
```

For each point the relaxation's driver returned the following. Its force is the largest on a free atom, after the crystal's are taken off.

| Point | Energy (eV) | Work added back (eV) | Largest force (eV/Å) | Surface energy (J/m²) | Expected further fall (J/m²) | Electronic cycles |
| --- | --- | --- | --- | --- | --- | --- |
| 1 | −712.2128 | 0.0004 | 0.169 | 0.1135 | 0.0004 | 21 |
| 2 | −712.2186 | −0.0001 | 0.018 | 0.1132 | 0.0001 | 11 |

At the lowest point, γ = (E_slab + W − N e_crystal)/2A = (−712.2186 + (−0.0001) − 45 × (−15.86820))/(2 × 131.01) = 0.00706 eV/Å², or 0.113 J/m². PET-MAD gave 0.108. The largest force on a held atom is 0.09 eV/Å. The relaxation ends here, since the forces on free atoms are under 0.04 eV/Å.

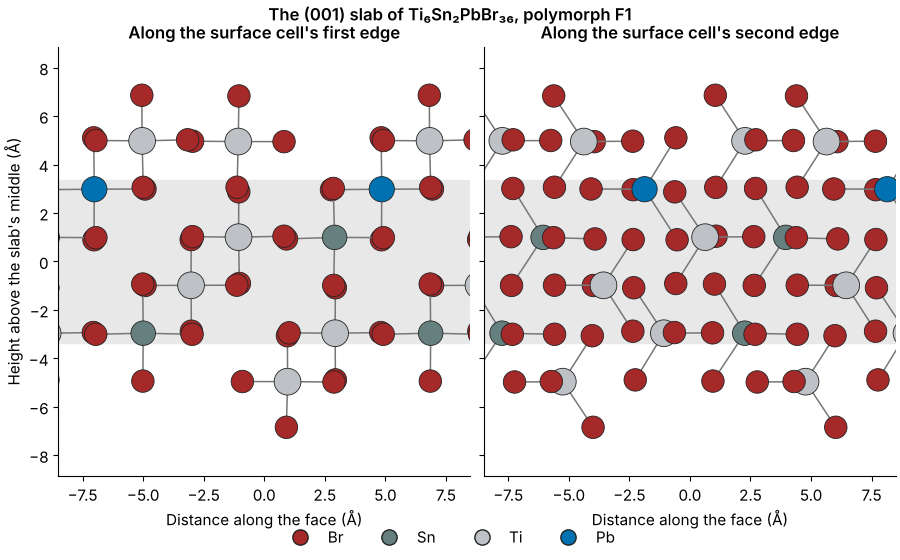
The (001) slab at its lowest point in DFT, seen edge on from two directions, with vacuum above and below. The grey band spans the atoms that were held where the crystal has them.

To test the thickness, the same cut is relaxed in PET-MAD with more repeats and a deeper skin of free atoms, in the cut's own symmetry. It returned:

| Atoms | Thickness (Å) | Energy (eV) | Crystal's energy per atom (eV) | γ (J/m²) |
| --- | --- | --- | --- | --- |
| 45 | 13.69 | −174.4236 | −3.915349 | 0.1080 |
| 90 | 25.56 | −350.6510 | −3.915349 | 0.1058 |
| 135 | 37.43 | −526.8547 | −3.915349 | 0.1050 |

To test the mesh, the first point is run again on 3×3×1, with the crystal on 3×3×2. The crystal's energy and then the slab's:

```
  FREE ENERGIE OF THE ION-ELECTRON SYSTEM (eV)
  ---------------------------------------------------
  free  energy   TOTEN  =      -714.06912288 eV

  energy  without entropy=     -714.06912288  energy(sigma->0) =     -714.06912288

  FREE ENERGIE OF THE ION-ELECTRON SYSTEM (eV)
  ---------------------------------------------------
  free  energy   TOTEN  =      -712.21306563 eV

  energy  without entropy=     -712.21306563  energy(sigma->0) =     -712.21306563
```

With 0.0004 eV of work added back, they give 0.1135 J/m² against 0.1135, a change of 0.0000.

Once relaxed it has Br outermost. The atom that moved most is Br 41, by 0.11 Å. The atoms are numbered in the order of VASP's output. In the table x and y lie in the face and z is the height above the slab's middle, all in Å. The move is from the atom's place in the crystal, and a positive outward move is away from the middle. Neighbours are counted out to the bonds' cutoffs.

| Atom | x | y | z | Move | Outward | Neighbours in the crystal, as cut and relaxed |
| --- | --- | --- | --- | --- | --- | --- |
| Ti 1 | 5.484 | 1.870 | −4.962 | 0.021 | +0.011 | 4, 4, 4 |
| Ti 2 | −0.020 | 3.834 | −2.962 | held |  | 4, 4, 4 |
| Ti 3 | −0.014 | 9.753 | −0.984 | held |  | 4, 4, 4 |
| Ti 4 | 5.495 | 11.715 | 1.003 | held |  | 4, 4, 4 |
| Ti 5 | −0.022 | 11.703 | 4.950 | 0.034 | +0.011 | 4, 4, 4 |
| Ti 6 | 5.521 | 7.734 | 4.979 | 0.039 | +0.024 | 4, 4, 4 |
| Br 7 | 4.129 | 1.822 | −6.845 | 0.066 | −0.002 | 1, 1, 1 |
| Br 8 | 1.377 | 11.873 | −4.955 | 0.031 | +0.001 | 1, 1, 1 |
| Br 9 | 6.793 | 3.786 | −4.975 | 0.075 | +0.049 | 1, 1, 1 |
| Br 10 | 6.968 | 7.764 | −4.937 | 0.049 | +0.027 | 1, 1, 1 |
| Br 11 | 1.274 | 3.846 | −4.888 | 0.037 | +0.018 | 1, 1, 1 |
| Br 12 | 4.145 | 1.866 | −3.065 | held |  | 1, 1, 1 |
| Br 13 | 4.112 | 9.796 | −3.005 | held |  | 1, 1, 1 |
| Br 14 | 4.031 | 5.820 | −3.005 | held |  | 1, 1, 1 |
| Br 15 | 9.683 | 1.935 | −2.945 | held |  | 1, 1, 1 |
| Br 16 | −1.374 | 5.719 | −2.934 | held |  | 1, 1, 1 |
| Br 17 | −1.357 | 9.767 | −2.878 | held |  | 1, 1, 1 |
| Br 18 | 1.343 | 3.843 | −1.084 | held |  | 1, 1, 1 |
| Br 19 | 1.323 | 7.855 | −0.991 | held |  | 1, 1, 1 |
| Br 20 | 6.933 | 3.777 | −0.987 | held |  | 1, 1, 1 |
| Br 21 | 1.339 | 11.641 | −0.978 | held |  | 1, 1, 1 |
| Br 22 | 6.901 | 7.759 | −0.932 | held |  | 1, 1, 1 |
| Br 23 | −4.226 | 11.749 | −0.909 | held |  | 1, 1, 1 |
| Br 24 | −1.509 | 5.747 | 0.897 | held |  | 1, 1, 1 |
| Br 25 | −1.367 | 9.759 | 0.905 | held |  | 1, 1, 1 |
| Br 26 | 4.036 | 1.828 | 0.931 | held |  | 1, 1, 1 |
| Br 27 | 4.072 | 5.825 | 0.983 | held |  | 1, 1, 1 |
| Br 28 | 4.163 | 9.813 | 1.024 | held |  | 1, 1, 1 |
| Br 29 | 9.620 | 1.723 | 1.044 | held |  | 1, 1, 1 |
| Br 30 | −4.169 | 11.724 | 2.874 | held |  | 1, 1, 1 |
| Br 31 | 1.449 | 3.684 | 2.964 | held |  | 1, 1, 1 |
| Br 32 | 1.431 | 7.851 | 2.993 | held |  | 1, 1, 1 |
| Br 33 | 6.881 | 3.758 | 3.014 | held |  | 1, 1, 1 |
| Br 34 | 6.832 | 7.779 | 3.060 | held |  | 1, 1, 1 |
| Br 35 | 1.337 | 11.654 | 3.065 | held |  | 1, 1, 1 |
| Br 36 | −1.374 | 9.816 | 4.966 | 0.072 | +0.063 | 1, 1, 1 |
| Br 37 | 4.119 | 1.725 | 4.947 | 0.021 | +0.014 | 1, 1, 1 |
| Br 38 | 4.201 | 5.827 | 4.995 | 0.047 | +0.037 | 1, 1, 1 |
| Br 39 | 4.158 | 9.612 | 5.023 | 0.052 | +0.038 | 1, 1, 1 |
| Br 40 | −1.448 | 5.735 | 5.104 | 0.081 | +0.038 | 1, 1, 1 |
| Br 41 | 1.334 | 11.730 | 6.833 | 0.107 | −0.010 | 1, 1, 1 |
| Br 42 | 6.879 | 7.721 | 6.863 | 0.056 | +0.016 | 1, 1, 1 |
| Sn 43 | 5.514 | 7.778 | −2.960 | held |  | 4, 4, 4 |
| Sn 44 | 5.482 | 3.814 | 0.996 | held |  | 4, 4, 4 |
| Pb 45 | −0.036 | 5.760 | 2.983 | held |  | 4, 4, 4 |

These are the cut slab's bonds that have an atom within 2 Å of the outermost ones, with the same pairs of atoms after relaxing.

| Bond | Count | Mean and range as cut (Å) | Relaxed (Å) |
| --- | --- | --- | --- |
| Pb–Br | 1 | 2.554 (2.55) | 2.548 (2.55) |
| Sn–Br | 1 | 2.456 (2.46) | 2.454 (2.45) |
| Ti–Br | 13 | 2.322 (2.32) | 2.322 (2.32 to 2.33) |

The surface stress f is the face's pull on the crystal along it. VASP printed these stresses for the slab's lowest point and then for the crystal, where a negative one is tension. x and y are those of the coordinates above, in which the surface cell's edges are (11.040, 0.000) and (−5.491, 11.867) Å.

```
  Direction    XX          YY          ZZ          XY          YZ          ZX
  in kB      -0.52954    -0.40901    -0.27258    -0.04171    -0.03003     0.03301

  Direction    XX          YY          ZZ          XY          YZ          ZX
  in kB      -1.09125    -1.04589    -1.10911     0.04965    -0.01516    -0.02255
```

With the slab's cell of 3720.0 Å³, and the 1555.2 Å³ that its atoms fill in the crystal, f = −0.01 (σ_slab V_slab − σ_crystal V_crystal)/2A in N/m. So f_xx = −0.01 × (−0.530 × 3720.0 − (−1.091) × 1555.2)/(2 × 131.01) = 0.01 N/m, and likewise f_yy = 0.00 and f_xy = 0.01. Its principal values are −0.01 and 0.01 N/m. A positive value means that the face would shrink, and each is the mean of the slab's two sides.

At point 1, one step from the lowest, the slab's stress was:

```
  Direction    XX          YY          ZZ          XY          YZ          ZX
  in kB      -0.93888    -0.65992    -0.87361     0.04771    -0.04226     0.01520
```

That step changes a principal value by at most 0.05 N/m.

At the starting geometry the slab's stress and the crystal's on the finer mesh were:

```
  Direction    XX          YY          ZZ          XY          YZ          ZX
  in kB      -0.93808    -0.65915    -0.87203     0.04739    -0.04217     0.01450

  Direction    XX          YY          ZZ          XY          YZ          ZX
  in kB      -1.09498    -1.05172    -1.11552     0.04941    -0.01580    -0.02255
```

There f_xx, f_yy and f_xy are 0.07, 0.03 and 0.00 N/m on the usual mesh, and 0.07, 0.03 and 0.00 on the finer. The largest change of a principal value is 0.00 N/m.

The error bar of this face's principal stresses, in N/m, is 0.054 for the last step and 0.000 for the mesh, which combine as √(0.054² + 0.000²) = 0.054. It leaves out the thickness and the held atoms.

By Tersoff and Hamann's rule, an STM's current follows the density of the states between the Fermi level and the bias, at the tip. The tip is set to follow the density that those states have on average 2.5 Å above the outermost atom, or 8 times their largest near 5 Å if that is more. From VASP's partial densities the program returned:

| States | Window on the slab's zero (eV) | Levels in it | Density followed (e/Å³) | Lowest and highest tip (Å) | Corrugation (Å) |
| --- | --- | --- | --- | --- | --- |
| filled | −5.40 to −4.89 | 107 | 2.28e−05 | −1.83 and 3.24 | at least 5.07 |
| empty | −2.92 to −2.41 | 4 | 3.02e−07 | −1.64 and 3.31 | at least 4.95 |

The tip is kept between −2.0 and 5 Å. An image that rests on few levels depends on the k-mesh. A crystal with a gap would have to be doped, or be a thin film on a conductor, to be imaged.

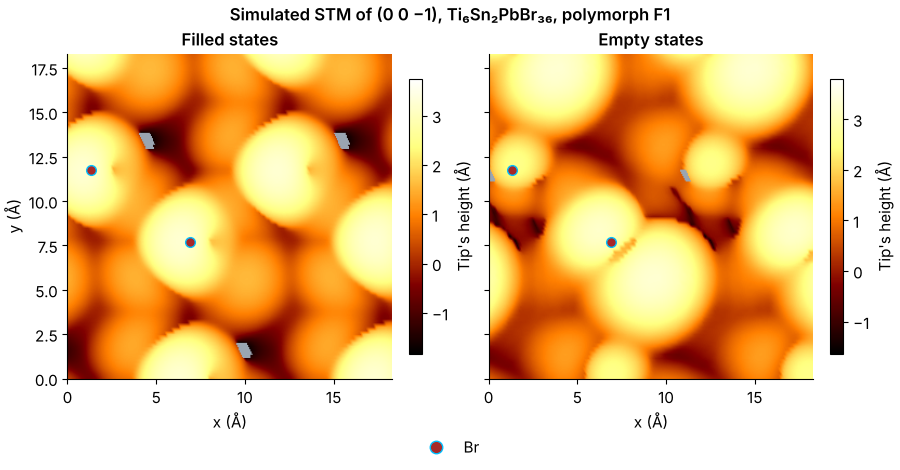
The (001) slab's upper side, which is (0 0 −1), in a simulated constant-current STM, from its filled and empty states within 0.5 eV of the gap. Heights are from the outermost atom, and the atoms within 1.2 Å of that are marked in the left half. In the grey areas the tip came within 1.5 Å of an atom, or within 0.15 Å of its lowest allowed height, before it reached that current, and gaps of under about 1 Å between such areas are grey too.

### What the slabs give

| Face | DFT (J/m²) | PET-MAD (J/m²) | Ratio | 2γ in DFT (meV/Å²) |
| --- | --- | --- | --- | --- |
| (211) | 0.094 | 0.096 | 0.99 | 11.8 |
| (010) | 0.113 | 0.108 | 1.04 | 14.1 |
| (001) | 0.113 | 0.108 | 1.05 | 14.1 |

The errors of (211) in J/m² are 0.000 for further relaxation, 0.001 for the thickness and 0.000 for the mesh, which combine as √(0.000² + 0.001² + 0.000²) = 0.001 (rounded up to 0.01). The errors of (010) in J/m² are 0.000 for further relaxation, 0.003 for the thickness and 0.000 for the mesh, which combine as √(0.000² + 0.003² + 0.000²) = 0.003 (rounded up to 0.01). The errors of (001) in J/m² are 0.000 for further relaxation, 0.003 for the thickness and 0.000 for the mesh, which combine as √(0.000² + 0.003² + 0.000²) = 0.003 (rounded up to 0.01). The mesh's was found on (001), and is taken for every face. The error bars cover further relaxation, the thickness and the mesh. They don't cover the functional's own error.

The least work that parts the crystal along (211) is that of making two faces, 2γ = 0.189 J/m². A real crack takes more. Since that cut breaks no bond of the first shells, it is also the energy of peeling thick flakes apart there.

### Other orderings of this polymorph

Each of these is ranked in the same way, and the faces below are calculated in DFT. Its indices refer to its own conventional cell, so they needn't name the same plane.

#### F1-1

It stands for 25% of the weight, and its I222 cell has a = 11.045, b = 16.733 and c = 16.809 Å, α = 90.0°, β = 90.0° and γ = 90.0°. In PET-MAD its faces have (100) 0.096, (013) 0.098, (001) 0.102, (112) 0.108, (011) 0.109, (110) 0.111, (233) 0.111, (121) 0.112, (101) 0.114, (010) 0.114 and (031) 0.115 J/m².

##### The (100) face of F1-1

The slab has 90 atoms in 2 repeats of the crystal, and as cut is 8.5 Å thick between its outermost atoms, with 14.7 Å of vacuum. Its surface cell is 16.733 by 16.809 Å at 90.0°, with an area of 281.27 Å², and its k-mesh is 1×1×1. The cut breaks no bond of the crystal's first shells. For speed the projectors are applied in real space, here and in the crystal's run. A symmetry turns one side into the other, so the slab has no dipole. The 36 atoms nearest the middle are held.

The crystal itself is calculated first, in a cell with the same surface vectors and a 1×1×3 mesh, so that errors of the mesh cancel. VASP printed:

```
  FREE ENERGIE OF THE ION-ELECTRON SYSTEM (eV)
  ---------------------------------------------------
  free  energy   TOTEN  =      -714.11609966 eV

  energy  without entropy=     -714.11609966  energy(sigma->0) =     -714.11609966

 POSITION                                       TOTAL-FORCE (eV/Angst)
 -----------------------------------------------------------------------------------
     19.53413     14.00839      2.75941        -0.004088      0.001054      0.000675
     13.93266     14.00839      2.76326         0.004088      0.001054     -0.000675
     19.53517      8.40442      2.76133        -0.003672     -0.000000      0.000000
     13.93162      8.40442      2.76133         0.003672     -0.000000     -0.000000
     19.53413     19.60930      2.76326        -0.004088     -0.001054     -0.000675
     13.93266     19.60930      2.75941         0.004088     -0.001054      0.000675
      4.15087      7.10275      1.38975         0.002566     -0.000111      0.000721
     20.87925     15.30772      4.13651        -0.004611     -0.002555      0.003488
      9.78958      6.99681      1.33289         0.006334      0.008339     -0.002475
     12.58754     18.30997      4.13651         0.004611      0.002555      0.003488
     15.26596      7.03386      1.44389         0.002199      0.005953      0.002885
     12.58895     12.70550      4.13890         0.005245      0.003173      0.001827
     18.19824      4.17119      1.44788        -0.001056     -0.001667      0.002351
      9.85108     15.35930      4.24932         0.012181     -0.011673      0.011950
      6.94202      4.19382      1.32997        -0.005006     -0.004017     -0.005555
      6.94202     12.61502      4.19270        -0.005006      0.004017      0.005555
     12.58895      4.10334      1.38378         0.005245     -0.003173     -0.001827
     18.19824     12.63765      4.07479        -0.001056      0.001667     -0.002351
      4.14586     18.30997      1.38616        -0.004611      0.002555     -0.003488
     20.88426      9.70610      4.13293         0.002566      0.000111     -0.000721
      9.85108     18.25839      1.27335         0.012181      0.011673     -0.011950
     15.26678     15.38011      4.07966         0.002789     -0.004826     -0.002892
     15.26678     18.23758      1.44301         0.002789      0.004826      0.002892
     15.26596      9.77498      4.07879         0.002199     -0.005953     -0.002885
     18.20001     15.38011      1.44301        -0.002789     -0.004826      0.002892
      9.78958      9.81204      4.18978         0.006334     -0.008339      0.002475
      6.88231     15.35930      1.27335        -0.012181     -0.011673     -0.011950
      6.94381      6.99681      4.18978        -0.006334      0.008339      0.002475
     12.58754     15.30772      1.38616         0.004611     -0.002555     -0.003488
     18.20083      7.03386      4.07878        -0.002199      0.005953     -0.002885
      4.14444     12.70550      1.38377        -0.005245      0.003173     -0.001827
     20.87784     20.91219      4.13889        -0.005245     -0.003173      0.001827
      9.79138     12.61502      1.32997         0.005006      0.004017     -0.005555
     12.58253      7.10275      4.13292        -0.002566     -0.000111     -0.000721
     15.26854     12.63765      1.44788         0.001056      0.001667      0.002351
     15.26854     20.98003      4.07479         0.001056     -0.001667     -0.002351
     18.20083      9.77498      1.44388        -0.002199     -0.005953      0.002885
      9.79138     21.00267      4.19270         0.005006     -0.004017      0.005555
      6.94381      9.81204      1.33289        -0.006334     -0.008339     -0.002475
      6.88231     18.25839      4.24932        -0.012181      0.011673      0.011950
     12.58253      9.70610      1.38974        -0.002566      0.000111      0.000721
     18.20001     18.23758      4.07966        -0.002789      0.004826     -0.002892
      8.36670     11.21604      2.76133        -0.000000      0.001504      0.000000
      8.36670      5.59281      2.76133        -0.000000     -0.001504     -0.000000
      8.36670     16.80884      2.76133        -0.000000     -0.000000      0.000000
 -----------------------------------------------------------------------------------
    total drift:                                0.000009      0.002127     -0.000000
```

Its 45 atoms have −714.1161 eV, or −15.86925 eV each, and its largest force is 0.021 eV/Å. Those leftover forces are taken off the slab's, and the work that they do is added back to its energy, so that only the face moves the atoms.

The slab's point 1:

```
       N       E                     dE             d eps       ncg     rms          rms(c)
DAV:   1    -0.142590762688E+04   -0.14259E+04   -0.12596E+01  1552   0.157E+01    0.646E+00
DAV:   2    -0.142479365128E+04    0.11140E+01   -0.14504E+00  1784   0.866E+00    0.161E+00
DAV:   3    -0.142488390989E+04   -0.90259E-01   -0.41248E-01  1856   0.209E+00    0.140E+00
DAV:   4    -0.142490460481E+04   -0.20695E-01   -0.56655E-02  1832   0.164E+00    0.894E-01
DAV:   5    -0.142490537365E+04   -0.76884E-03   -0.37426E-02  1800   0.124E+00    0.454E-01
DAV:   6    -0.142490466738E+04    0.70627E-03   -0.93052E-03  1856   0.458E-01    0.431E-01
DAV:   7    -0.142490465682E+04    0.10559E-04   -0.10015E-03  1760   0.140E-01    0.402E-01
DAV:   8    -0.142490234071E+04    0.23161E-02   -0.53807E-03  1520   0.624E-01    0.136E-01
DAV:   9    -0.142490217624E+04    0.16447E-03   -0.20373E-03  1760   0.248E-01    0.392E-02
DAV:  10    -0.142490220470E+04   -0.28467E-04   -0.80805E-05   880   0.541E-02    0.304E-02
DAV:  11    -0.142490220036E+04    0.43415E-05   -0.51595E-05   768   0.683E-02
   1 F= -.14249022E+04 E0= -.14249022E+04  d E =-.141308E-97

  FREE ENERGIE OF THE ION-ELECTRON SYSTEM (eV)
  ---------------------------------------------------
  free  energy   TOTEN  =     -1424.90220036 eV

  energy  without entropy=    -1424.90220036  energy(sigma->0) =    -1424.90220036

 POSITION                                       TOTAL-FORCE (eV/Angst)
 -----------------------------------------------------------------------------------
     13.92793      2.80722      8.82932         0.007597     -0.016022      0.008870
      2.80547     14.00163      8.82932        -0.007597      0.016022      0.008870
      2.80593      8.39743      8.82936        -0.001327      0.005144      0.003309
     13.92747      8.41142      8.82936         0.001327     -0.005144      0.003309
      2.80390      2.79546      8.83288        -0.009396      0.011323      0.007015
     13.92950     14.01338      8.83288         0.009396     -0.011323      0.007015
      5.56280     11.19989     14.36575         0.009396      0.011323     -0.007015
     11.17060      5.60896     14.36575        -0.009396     -0.011323     -0.007015
     11.17263      0.00700     14.36928        -0.001327     -0.005144     -0.003309
      5.56077     16.80185     14.36928         0.001327      0.005144     -0.003309
     11.17217     11.21164     14.36932        -0.007597     -0.016022     -0.008870
      5.56123      5.59720     14.36932         0.007597      0.016022     -0.008870
      9.86426      1.40963      7.31328        -0.013076     -0.014248      0.004365
      6.86914     15.39921      7.31328         0.013076      0.014248      0.004365
      6.92771      4.23230      7.38032        -0.001337     -0.006510      0.006658
      9.80569     12.57654      7.38032         0.001337      0.006510      0.006658
      6.92990      9.85018      7.38282         0.011310     -0.006721      0.010863
      9.80349      6.95866      7.38282        -0.011310      0.006721      0.010863
      4.14778     12.70310      7.44869        -0.012920      0.015189      0.020249
     12.58562      4.10574      7.44869         0.012920     -0.015189      0.020249
     12.58615     15.30838      7.45126         0.013789     -0.018868      0.024778
      4.14725      1.50047      7.45126        -0.013789      0.018868      0.024778
     12.58478      9.70847      7.44754         0.015752     -0.020229      0.033919
      4.14861      7.10037      7.44754        -0.015752      0.020229      0.033919
     15.27147      1.44726      7.50952        -0.043018      0.026426      0.026337
      1.46192     15.36159      7.50952         0.043018     -0.026426      0.026337
      1.46180      9.74524      7.49683         0.041591     -0.007188      0.035461
     15.27160      7.06361      7.49683        -0.041591      0.007188      0.035461
      1.46286      4.15518      7.50977         0.036850     -0.026382      0.032592
     15.27053     12.65367      7.50977        -0.036850      0.026382      0.032592
     15.26854      4.17119     10.15143        -0.039034     -0.024997     -0.033565
      1.46485     12.63765     10.15143         0.039034      0.024997     -0.033565
      1.46744      7.03386     10.15543         0.040584      0.032567     -0.040236
     15.26596      9.77498     10.15543        -0.040584     -0.032567     -0.040236
     15.26678     15.38011     10.15631        -0.038411     -0.034492     -0.036341
      1.46662      1.42873     10.15631         0.038411      0.034492     -0.036341
     12.58252      7.10275     10.20958         0.047049      0.040557     -0.055316
      4.15087      9.70610     10.20958        -0.047049     -0.040557     -0.055316
      4.14586     15.30772     10.21316        -0.038833     -0.039662     -0.039988
     12.58754      1.50112     10.21316         0.038833      0.039662     -0.039988
      4.14444      4.10334     10.21554        -0.038247     -0.038607     -0.040832
     12.58895     12.70550     10.21554         0.038247      0.038607     -0.040832
      9.78958      9.81204     10.26643        -0.032216     -0.000195     -0.034973
      6.94381      6.99681     10.26643         0.032216      0.000195     -0.034973
      6.94202     12.61502     10.26935         0.040571      0.003424     -0.037358
      9.79138      4.19382     10.26935        -0.040571     -0.003424     -0.037358
      9.85108     15.35930     10.32597        -0.044835      0.017767     -0.047301
      6.88231      1.44954     10.32597         0.044835     -0.017767     -0.047301
      1.48439      9.85397     12.87267        -0.044835     -0.017767      0.047301
     15.24901      6.95488     12.87267         0.044835      0.017767      0.047301
     15.30871     12.59825     12.92929         0.040571     -0.003424      0.037358
      1.42468      4.21060     12.92929        -0.040571      0.003424      0.037358
     15.31051      1.40761     12.93221         0.032216     -0.000195      0.034973
      1.42288     15.40123     12.93221        -0.032216      0.000195      0.034973
     12.51114      4.30108     12.98309        -0.038247      0.038607      0.040832
      4.22225     12.50776     12.98309         0.038247     -0.038607      0.040832
     12.51255      9.90554     12.98548        -0.038833      0.039662      0.039988
      4.22084      6.90330     12.98548         0.038833     -0.039662      0.039988
      4.21583      1.30168     12.98906         0.047049     -0.040557      0.055316
     12.51757     15.50717     12.98906        -0.047049      0.040557      0.055316
      6.90008      9.83316     13.04233        -0.038411      0.034492      0.036341
      9.83331      6.97569     13.04233         0.038411     -0.034492      0.036341
      9.83413      1.37056     13.04320         0.040584     -0.032567      0.040236
      6.89926     15.43828     13.04320        -0.040584      0.032567      0.040236
      9.83155     12.57561     13.04720         0.039034     -0.024997      0.033565
      6.90185      4.23323     13.04720        -0.039034      0.024997      0.033565
      6.90383     12.55960     15.68887        -0.036850     -0.026382     -0.032592
      9.82956      4.24925     15.68887         0.036850      0.026382     -0.032592
      9.82849     15.46803     15.70181         0.041591      0.007188     -0.035461
      6.90490      1.34081     15.70181        -0.041591     -0.007188     -0.035461
      6.90478      6.95717     15.68911        -0.043018     -0.026426     -0.026337
      9.82862      9.85168     15.68911         0.043018      0.026426     -0.026337
      4.21809     15.50479     15.75109         0.015752      0.020229     -0.033919
     12.51531      1.30405     15.75109        -0.015752     -0.020229     -0.033919
     12.51395      6.90396     15.74738        -0.013789     -0.018868     -0.024778
      4.21945      9.90489     15.74738         0.013789      0.018868     -0.024778
     12.51447     12.51016     15.74995        -0.012920     -0.015189     -0.020249
      4.21892      4.29868     15.74995         0.012920      0.015189     -0.020249
      1.43679      1.44576     15.81581        -0.011310     -0.006721     -0.010863
     15.29660     15.36308     15.81581         0.011310      0.006721     -0.010863
     15.29440      4.17212     15.81832        -0.001337      0.006510     -0.006658
      1.43899     12.63672     15.81832         0.001337     -0.006510     -0.006658
      1.49756      6.99479     15.88536        -0.013076      0.014248     -0.004365
     15.23584      9.81406     15.88536         0.013076     -0.014248     -0.004365
      8.36696     11.21601      8.83217        -0.002822      0.003232      0.035399
      8.36644      5.59283      8.83217         0.002822     -0.003232      0.035399
     16.73313      2.81159     14.36647         0.002822      0.003232     -0.035399
      0.00026     13.99725     14.36647        -0.002822     -0.003232     -0.035399
      8.36670      0.00000      8.82734        -0.000000      0.000000      0.044820
      0.00000      8.40442     14.37130        -0.000000      0.000000     -0.044820
 -----------------------------------------------------------------------------------
    total drift:                               -0.000001      0.000007      0.000000
```

The slab's point 2, which is its lowest:

```
       N       E                     dE             d eps       ncg     rms          rms(c)
DAV:   1    -0.142437840672E+04   -0.14244E+04   -0.38512E+01  1360   0.240E+01    0.120E+00
DAV:   2    -0.142487864680E+04   -0.50024E+00   -0.40190E+00  1688   0.541E+00    0.412E-01
DAV:   3    -0.142490408283E+04   -0.25436E-01   -0.24215E-01  1832   0.237E+00    0.371E-01
DAV:   4    -0.142490587145E+04   -0.17886E-02   -0.25396E-02  1856   0.677E-01    0.321E-01
DAV:   5    -0.142490592172E+04   -0.50270E-04   -0.10188E-02  1800   0.367E-01    0.117E-01
DAV:   6    -0.142490686034E+04   -0.93862E-03   -0.46297E-03  1784   0.169E-01    0.871E-02
DAV:   7    -0.142490682838E+04    0.31964E-04   -0.56294E-04  1680   0.107E-01    0.651E-02
DAV:   8    -0.142490682191E+04    0.64664E-05   -0.46734E-04  1400   0.577E-02    0.193E-02
DAV:   9    -0.142490684362E+04   -0.21704E-04   -0.68302E-05   864   0.455E-02
   1 F= -.14249068E+04 E0= -.14249068E+04  d E =-.226555-102

  FREE ENERGIE OF THE ION-ELECTRON SYSTEM (eV)
  ---------------------------------------------------
  free  energy   TOTEN  =     -1424.90684362 eV

  energy  without entropy=    -1424.90684362  energy(sigma->0) =    -1424.90684362

 POSITION                                       TOTAL-FORCE (eV/Angst)
 -----------------------------------------------------------------------------------
     13.91961      2.81322      8.83367         0.022351     -0.008659     -0.010141
      2.81379     13.99562      8.83367        -0.022351      0.008659     -0.010141
      2.80788      8.39778      8.83464        -0.008771     -0.000658     -0.012882
     13.92552      8.41106      8.83464         0.008771      0.000658     -0.012882
      2.80842      2.79206      8.83802        -0.015696      0.005559     -0.014044
     13.92497     14.01678      8.83802         0.015696     -0.005559     -0.014044
      5.55828     11.19649     14.36061         0.015696      0.005559      0.014044
     11.17512      5.61236     14.36061        -0.015696     -0.005559      0.014044
     11.17457      0.00664     14.36400        -0.008771      0.000658      0.012882
      5.55882     16.80221     14.36400         0.008771     -0.000658      0.012882
     11.18048     11.21764     14.36496        -0.022351     -0.008659      0.010141
      5.55291      5.59120     14.36496         0.022351      0.008659      0.010141
      9.85879      1.40041      7.31729         0.025131      0.030655     -0.020776
      6.87461     15.40844      7.31729        -0.025131     -0.030655     -0.020776
      6.92647      4.21970      7.39324         0.000299      0.003592      0.003749
      9.80692     12.58915      7.39324        -0.000299     -0.003592      0.003749
      6.94354      9.84739      7.38741        -0.001894      0.005608     -0.022526
      9.78985      6.96145      7.38741         0.001894     -0.005608     -0.022526
      4.16664     12.69563      7.46813        -0.008277      0.002518     -0.000556
     12.56675      4.11321      7.46813         0.008277     -0.002518     -0.000556
     12.57304     15.31220      7.46925         0.003050     -0.000055     -0.011696
      4.16036      1.49664      7.46925        -0.003050      0.000055     -0.011696
     12.57988      9.70846      7.46094        -0.000413      0.000480      0.001280
      4.15351      7.10039      7.46094         0.000413     -0.000480      0.001280
     15.24354      1.45164      7.50165         0.020277      0.006278     -0.005194
      1.48985     15.35720      7.50165        -0.020277     -0.006278     -0.005194
      1.48095      9.76190      7.50664        -0.008432     -0.026710     -0.005114
     15.25244      7.04695      7.50664         0.008432      0.026710     -0.005114
      1.47747      4.15048      7.50966        -0.013879     -0.001247     -0.014216
     15.25593     12.65836      7.50966         0.013879      0.001247     -0.014216
     15.26854      4.17119     10.15143        -0.018652     -0.012721     -0.016059
      1.46485     12.63765     10.15143         0.018652      0.012721     -0.016059
      1.46744      7.03386     10.15543         0.013357      0.015154     -0.019982
     15.26596      9.77498     10.15543        -0.013357     -0.015154     -0.019982
     15.26678     15.38011     10.15631        -0.009304     -0.008136     -0.013424
      1.46662      1.42873     10.15631         0.009304      0.008136     -0.013424
     12.58252      7.10275     10.20958         0.005865      0.012773     -0.007306
      4.15087      9.70610     10.20958        -0.005865     -0.012773     -0.007306
      4.14586     15.30772     10.21316        -0.003759     -0.011763      0.003059
     12.58754      1.50112     10.21316         0.003759      0.011763      0.003059
      4.14444      4.10334     10.21554        -0.007275     -0.008539      0.002443
     12.58895     12.70550     10.21554         0.007275      0.008539      0.002443
      9.78958      9.81204     10.26643        -0.011883     -0.015171     -0.008216
      6.94381      6.99681     10.26643         0.011883      0.015171     -0.008216
      6.94202     12.61502     10.26935         0.024724      0.022264     -0.010867
      9.79138      4.19382     10.26935        -0.024724     -0.022264     -0.010867
      9.85108     15.35930     10.32597        -0.019215     -0.012274     -0.004449
      6.88231      1.44954     10.32597         0.019215      0.012274     -0.004449
      1.48439      9.85397     12.87267        -0.019215      0.012274      0.004449
     15.24901      6.95488     12.87267         0.019215     -0.012274      0.004449
     15.30871     12.59825     12.92929         0.024724     -0.022264      0.010867
      1.42468      4.21060     12.92929        -0.024724      0.022264      0.010867
     15.31051      1.40761     12.93221         0.011883     -0.015171      0.008216
      1.42288     15.40123     12.93221        -0.011883      0.015171      0.008216
     12.51114      4.30108     12.98309        -0.007275      0.008539     -0.002443
      4.22225     12.50776     12.98309         0.007275     -0.008539     -0.002443
     12.51255      9.90554     12.98548        -0.003759      0.011763     -0.003059
      4.22084      6.90330     12.98548         0.003759     -0.011763     -0.003059
      4.21583      1.30168     12.98906         0.005865     -0.012773      0.007306
     12.51757     15.50717     12.98906        -0.005865      0.012773      0.007306
      6.90008      9.83316     13.04233        -0.009304      0.008136      0.013424
      9.83331      6.97569     13.04233         0.009304     -0.008136      0.013424
      9.83413      1.37056     13.04320         0.013357     -0.015154      0.019982
      6.89926     15.43828     13.04320        -0.013357      0.015154      0.019982
      9.83155     12.57561     13.04720         0.018652     -0.012721      0.016059
      6.90185      4.23323     13.04720        -0.018652      0.012721      0.016059
      6.88923     12.55490     15.68898         0.013879     -0.001247      0.014216
      9.84416      4.25394     15.68898        -0.013879      0.001247      0.014216
      9.84765     15.45137     15.69200        -0.008432      0.026710      0.005114
      6.88574      1.35748     15.69200         0.008432     -0.026710      0.005114
      6.87684      6.95278     15.69698         0.020277     -0.006278      0.005194
      9.85655      9.85607     15.69698        -0.020277      0.006278      0.005194
      4.21318     15.50481     15.73770        -0.000413     -0.000480     -0.001280
     12.52021      1.30404     15.73770         0.000413      0.000480     -0.001280
     12.52705      6.90778     15.72939        -0.003050     -0.000055      0.011696
      4.20634      9.90107     15.72939         0.003050      0.000055      0.011696
     12.53334     12.51763     15.73051        -0.008277     -0.002518      0.000556
      4.20006      4.29121     15.73051         0.008277      0.002518      0.000556
      1.42315      1.44297     15.81123         0.001894      0.005608      0.022526
     15.31024     15.36588     15.81123        -0.001894     -0.005608      0.022526
     15.29317      4.18473     15.80539         0.000299     -0.003592     -0.003749
      1.44023     12.62412     15.80539        -0.000299      0.003592     -0.003749
      1.49209      7.00402     15.88134         0.025131     -0.030655      0.020776
     15.24131      9.80483     15.88134        -0.025131      0.030655      0.020776
      8.37075     11.21984      8.83815        -0.003854     -0.004780     -0.014025
      8.36264      5.58900      8.83815         0.003854      0.004780     -0.014025
     16.72934      2.81542     14.36049         0.003854     -0.004780      0.014025
      0.00405     13.99342     14.36049        -0.003854      0.004780      0.014025
      8.36670      0.00000      8.83883         0.000000     -0.000000     -0.006366
      0.00000      8.40442     14.35980         0.000000     -0.000000      0.006366
 -----------------------------------------------------------------------------------
    total drift:                               -0.000001      0.000006      0.000000
```

For each point the relaxation's driver returned the following. Its force is the largest on a free atom, after the crystal's are taken off.

| Point | Energy (eV) | Work added back (eV) | Largest force (eV/Å) | Surface energy (J/m²) | Expected further fall (J/m²) | Electronic cycles |
| --- | --- | --- | --- | --- | --- | --- |
| 1 | −1424.9022 | 0.0007 | 0.056 | 0.0949 | 0.0003 | 11 |
| 2 | −1424.9068 | −0.0026 | 0.025 | 0.0946 | 0.0001 | 9 |

At the lowest point, γ = (E_slab + W − N e_crystal)/2A = (−1424.9068 + (−0.0026) − 90 × (−15.86925))/(2 × 281.27) = 0.00591 eV/Å², or 0.095 J/m². PET-MAD gave 0.096. The largest force on a held atom is 0.04 eV/Å. The relaxation ends here, since the forces on free atoms are under 0.04 eV/Å.

To test the thickness, the same cut is relaxed in PET-MAD with more repeats and a deeper skin of free atoms, in the cut's own symmetry. It returned:

| Atoms | Thickness (Å) | Energy (eV) | Crystal's energy per atom (eV) | γ (J/m²) |
| --- | --- | --- | --- | --- |
| 90 | 8.50 | −349.0520 | −3.915616 | 0.0955 |
| 135 | 14.02 | −525.2892 | −3.915616 | 0.0945 |

Once relaxed it has Br outermost. The atom that moved most is Br 14, by 0.06 Å. The atoms are numbered in the order of VASP's output. In the table x and y lie in the face and z is the height above the slab's middle, all in Å. The move is from the atom's place in the crystal, and a positive outward move is away from the middle. Neighbours are counted out to the bonds' cutoffs.

| Atom | x | y | z | Move | Outward | Neighbours in the crystal, as cut and relaxed |
| --- | --- | --- | --- | --- | --- | --- |
| Ti 1 | 13.920 | 2.813 | −2.766 | 0.018 | +0.002 | 4, 4, 4 |
| Ti 2 | 2.814 | 13.996 | −2.766 | 0.018 | +0.002 | 4, 4, 4 |
| Ti 3 | 2.808 | 8.398 | −2.765 | 0.010 | +0.003 | 4, 4, 4 |
| Ti 4 | 13.926 | 8.411 | −2.765 | 0.010 | +0.003 | 4, 4, 4 |
| Ti 5 | 2.808 | 2.792 | −2.761 | 0.012 | +0.002 | 4, 4, 4 |
| Ti 6 | 13.925 | 14.017 | −2.761 | 0.012 | +0.002 | 4, 4, 4 |
| Ti 7 | 5.558 | 11.196 | 2.761 | 0.012 | +0.002 | 4, 4, 4 |
| Ti 8 | 11.175 | 5.612 | 2.761 | 0.012 | +0.002 | 4, 4, 4 |
| Ti 9 | 11.175 | 0.007 | 2.765 | 0.010 | +0.003 | 4, 4, 4 |
| Ti 10 | 5.559 | −0.007 | 2.765 | 0.010 | +0.003 | 4, 4, 4 |
| Ti 11 | 11.180 | 11.218 | 2.766 | 0.018 | +0.002 | 4, 4, 4 |
| Ti 12 | 5.553 | 5.591 | 2.766 | 0.018 | +0.002 | 4, 4, 4 |
| Br 13 | 9.859 | 1.400 | −4.282 | 0.060 | +0.033 | 1, 1, 1 |
| Br 14 | 6.875 | 15.408 | −4.282 | 0.060 | +0.033 | 1, 1, 1 |
| Br 15 | 6.926 | 4.220 | −4.206 | 0.033 | +0.013 | 1, 1, 1 |
| Br 16 | 9.807 | 12.589 | −4.206 | 0.033 | +0.013 | 1, 1, 1 |
| Br 17 | 6.944 | 9.847 | −4.212 | 0.042 | +0.022 | 1, 1, 1 |
| Br 18 | 9.790 | 6.961 | −4.212 | 0.042 | +0.022 | 1, 1, 1 |
| Br 19 | 4.167 | 12.696 | −4.131 | 0.025 | −0.008 | 1, 1, 1 |
| Br 20 | 12.567 | 4.113 | −4.131 | 0.025 | −0.008 | 1, 1, 1 |
| Br 21 | 12.573 | 15.312 | −4.130 | 0.016 | −0.006 | 1, 1, 1 |
| Br 22 | 4.160 | 1.497 | −4.130 | 0.016 | −0.006 | 1, 1, 1 |
| Br 23 | 12.580 | 9.708 | −4.138 | 0.006 | +0.005 | 1, 1, 1 |
| Br 24 | 4.154 | 7.100 | −4.138 | 0.007 | +0.005 | 1, 1, 1 |
| Br 25 | 15.244 | 1.452 | −4.098 | 0.037 | +0.018 | 1, 1, 1 |
| Br 26 | 1.490 | 15.357 | −4.098 | 0.037 | +0.018 | 1, 1, 1 |
| Br 27 | 1.481 | 9.762 | −4.093 | 0.023 | +0.014 | 1, 1, 1 |
| Br 28 | 15.252 | 7.047 | −4.093 | 0.023 | +0.014 | 1, 1, 1 |
| Br 29 | 1.477 | 4.150 | −4.090 | 0.028 | +0.015 | 1, 1, 1 |
| Br 30 | 15.256 | 12.658 | −4.090 | 0.028 | +0.015 | 1, 1, 1 |
| Br 31 | 15.269 | 4.171 | −1.448 | held |  | 1, 1, 1 |
| Br 32 | 1.465 | 12.638 | −1.448 | held |  | 1, 1, 1 |
| Br 33 | 1.467 | 7.034 | −1.444 | held |  | 1, 1, 1 |
| Br 34 | 15.266 | 9.775 | −1.444 | held |  | 1, 1, 1 |
| Br 35 | 15.267 | 15.380 | −1.443 | held |  | 1, 1, 1 |
| Br 36 | 1.467 | 1.429 | −1.443 | held |  | 1, 1, 1 |
| Br 37 | 12.583 | 7.103 | −1.390 | held |  | 1, 1, 1 |
| Br 38 | 4.151 | 9.706 | −1.390 | held |  | 1, 1, 1 |
| Br 39 | 4.146 | 15.308 | −1.386 | held |  | 1, 1, 1 |
| Br 40 | 12.588 | 1.501 | −1.386 | held |  | 1, 1, 1 |
| Br 41 | 4.144 | 4.103 | −1.384 | held |  | 1, 1, 1 |
| Br 42 | 12.589 | 12.706 | −1.384 | held |  | 1, 1, 1 |
| Br 43 | 9.790 | 9.812 | −1.333 | held |  | 1, 1, 1 |
| Br 44 | 6.944 | 6.997 | −1.333 | held |  | 1, 1, 1 |
| Br 45 | 6.942 | 12.615 | −1.330 | held |  | 1, 1, 1 |
| Br 46 | 9.791 | 4.194 | −1.330 | held |  | 1, 1, 1 |
| Br 47 | 9.851 | 15.359 | −1.273 | held |  | 1, 1, 1 |
| Br 48 | 6.882 | 1.450 | −1.273 | held |  | 1, 1, 1 |
| Br 49 | 1.484 | 9.854 | 1.273 | held |  | 1, 1, 1 |
| Br 50 | 15.249 | 6.955 | 1.273 | held |  | 1, 1, 1 |
| Br 51 | 15.309 | 12.598 | 1.330 | held |  | 1, 1, 1 |
| Br 52 | 1.425 | 4.211 | 1.330 | held |  | 1, 1, 1 |
| Br 53 | 15.311 | 1.408 | 1.333 | held |  | 1, 1, 1 |
| Br 54 | 1.423 | 15.401 | 1.333 | held |  | 1, 1, 1 |
| Br 55 | 12.511 | 4.301 | 1.384 | held |  | 1, 1, 1 |
| Br 56 | 4.222 | 12.508 | 1.384 | held |  | 1, 1, 1 |
| Br 57 | 12.513 | 9.906 | 1.386 | held |  | 1, 1, 1 |
| Br 58 | 4.221 | 6.903 | 1.386 | held |  | 1, 1, 1 |
| Br 59 | 4.216 | 1.302 | 1.390 | held |  | 1, 1, 1 |
| Br 60 | 12.518 | 15.507 | 1.390 | held |  | 1, 1, 1 |
| Br 61 | 6.900 | 9.833 | 1.443 | held |  | 1, 1, 1 |
| Br 62 | 9.833 | 6.976 | 1.443 | held |  | 1, 1, 1 |
| Br 63 | 9.834 | 1.371 | 1.444 | held |  | 1, 1, 1 |
| Br 64 | 6.899 | 15.438 | 1.444 | held |  | 1, 1, 1 |
| Br 65 | 9.832 | 12.576 | 1.448 | held |  | 1, 1, 1 |
| Br 66 | 6.902 | 4.233 | 1.448 | held |  | 1, 1, 1 |
| Br 67 | 6.889 | 12.555 | 4.090 | 0.028 | +0.015 | 1, 1, 1 |
| Br 68 | 9.844 | 4.254 | 4.090 | 0.028 | +0.015 | 1, 1, 1 |
| Br 69 | 9.848 | 15.451 | 4.093 | 0.023 | +0.014 | 1, 1, 1 |
| Br 70 | 6.886 | 1.357 | 4.093 | 0.023 | +0.014 | 1, 1, 1 |
| Br 71 | 6.877 | 6.953 | 4.098 | 0.037 | +0.018 | 1, 1, 1 |
| Br 72 | 9.857 | 9.856 | 4.098 | 0.037 | +0.018 | 1, 1, 1 |
| Br 73 | 4.213 | 15.505 | 4.138 | 0.007 | +0.005 | 1, 1, 1 |
| Br 74 | 12.520 | 1.304 | 4.138 | 0.007 | +0.005 | 1, 1, 1 |
| Br 75 | 12.527 | 6.908 | 4.130 | 0.016 | −0.006 | 1, 1, 1 |
| Br 76 | 4.206 | 9.901 | 4.130 | 0.016 | −0.006 | 1, 1, 1 |
| Br 77 | 12.533 | 12.518 | 4.131 | 0.025 | −0.008 | 1, 1, 1 |
| Br 78 | 4.200 | 4.291 | 4.131 | 0.025 | −0.008 | 1, 1, 1 |
| Br 79 | 1.423 | 1.443 | 4.212 | 0.042 | +0.022 | 1, 1, 1 |
| Br 80 | 15.310 | 15.366 | 4.212 | 0.042 | +0.022 | 1, 1, 1 |
| Br 81 | 15.293 | 4.185 | 4.206 | 0.033 | +0.013 | 1, 1, 1 |
| Br 82 | 1.440 | 12.624 | 4.206 | 0.033 | +0.013 | 1, 1, 1 |
| Br 83 | 1.492 | 7.004 | 4.282 | 0.060 | +0.033 | 1, 1, 1 |
| Br 84 | 15.241 | 9.805 | 4.282 | 0.060 | +0.033 | 1, 1, 1 |
| Sn 85 | 8.371 | 11.220 | −2.761 | 0.006 | 0.000 | 4, 4, 4 |
| Sn 86 | 8.363 | 5.589 | −2.761 | 0.006 | 0.000 | 4, 4, 4 |
| Sn 87 | −0.004 | 2.815 | 2.761 | 0.006 | 0.000 | 4, 4, 4 |
| Sn 88 | 0.004 | 13.993 | 2.761 | 0.006 | 0.000 | 4, 4, 4 |
| Pb 89 | 8.367 | 0.000 | −2.760 | 0.001 | −0.001 | 4, 4, 4 |
| Pb 90 | 0.000 | 8.404 | 2.760 | 0.001 | −0.001 | 4, 4, 4 |

These are the cut slab's bonds that have an atom within 2 Å of the outermost ones, with the same pairs of atoms after relaxing.

| Bond | Count | Mean and range as cut (Å) | Relaxed (Å) |
| --- | --- | --- | --- |
| Pb–Br | 8 | 2.553 (2.55) | 2.551 (2.55) |
| Sn–Br | 16 | 2.457 (2.46) | 2.456 (2.45 to 2.46) |
| Ti–Br | 48 | 2.323 (2.32) | 2.322 (2.32 to 2.33) |

#### F1-18

It stands for 13% of the weight, and its P1 cell has a = 11.035, b = 13.073 and c = 13.088 Å, α = 79.3°, β = 65.1° and γ = 65.1°. In PET-MAD its faces have (211) 0.096, (011) 0.102, (010) 0.108, (0 1 −1) 0.108, (1 0 −1) 0.108, (001) 0.109, (1 −1 0) 0.109, (100) 0.113, (110) 0.113, (111) 0.114 and (101) 0.114 J/m².

##### The (211) face of F1-18

The slab has 90 atoms in 2 repeats of the crystal, and as cut is 8.5 Å thick between its outermost atoms, with 14.7 Å of vacuum. Its surface cell is 16.696 by 16.866 Å at 90.1°, with an area of 281.58 Å², and its k-mesh is 1×1×1. The cut breaks no bond of the crystal's first shells. For speed the projectors are applied in real space, here and in the crystal's run. Its two sides differ, so a dipole correction is applied, and the energy is the mean of the two. The 36 atoms nearest the middle are held.

The crystal itself is calculated first, in a cell with the same surface vectors and a 1×1×3 mesh, so that errors of the mesh cancel. VASP printed:

```
  FREE ENERGIE OF THE ION-ELECTRON SYSTEM (eV)
  ---------------------------------------------------
  free  energy   TOTEN  =      -714.09607784 eV

  energy  without entropy=     -714.09607784  energy(sigma->0) =     -714.09607784

 POSITION                                       TOTAL-FORCE (eV/Angst)
 -----------------------------------------------------------------------------------
     -2.80413      2.81264      2.76397         0.006984      0.002187      0.000230
      8.34365      5.62301      2.76109        -0.005290     -0.007097     -0.000110
      2.78296      8.43245      2.77164         0.001811      0.001637     -0.001116
     -2.78367     -2.79721      2.77554         0.005887     -0.000607      0.001794
      2.78651     -2.81082      2.76349         0.005184     -0.000085     -0.000093
      8.35985      0.00963      2.76697        -0.005914      0.006798     -0.001041
     12.47916      9.81091      1.30109         0.002015      0.005618     -0.000625
     -4.14637      1.50864      4.13985        -0.003961      0.003997      0.006601
      6.90073      9.83607      1.35522        -0.008406     -0.002347     -0.010768
      4.13373     -1.50295      4.12797         0.004899      0.001802      0.005213
      1.46059      9.80311      1.44147        -0.002704     -0.000129     -0.000133
      4.24522      4.24962      4.26346        -0.016237     -0.006423      0.008017
     -1.46590     12.70656      1.45164         0.006448     -0.000195     -0.003409
      7.01698      1.35242      4.10256         0.002987     -0.000362     -0.000880
      9.74807     12.66731      1.34436         0.004541     -0.001746      0.006595
      9.68037      4.28601      4.11037         0.002721      0.001007     -0.000133
      4.10574     12.74569      1.39201        -0.002189     -0.002385     -0.008662
     -1.47134      4.18375      4.08135         0.004121      0.002061      0.007169
     12.57339     -1.48017      1.40795        -0.000910     -0.001628     -0.000084
     -4.18976      7.04877      4.21794         0.005060     -0.001377     -0.007331
      7.02332     -1.33369      1.42478        -0.001145      0.000643     -0.000023
      1.30953      1.31851      4.22855        -0.009947      0.006579     -0.001340
      1.44919     -1.44785      1.43950         0.007693      0.007754     -0.000633
      1.44775      7.06828      4.09567         0.002943     -0.000285     -0.004102
     -1.47445      1.44116      1.44261         0.002190     -0.005682     -0.002379
      7.00649      6.95877      4.11145         0.000430     -0.002587     -0.002216
      9.69523      1.34785      1.41693        -0.000319     -0.000025     -0.001462
      9.74755      9.82904      4.19033         0.004556     -0.002957      0.003504
      4.25801      1.39143      1.25407         0.004016      0.003233     -0.008098
     -1.37998      9.87922      4.15915         0.000792     -0.001242      0.001959
     12.53958      4.11320      1.39435         0.000777     -0.005720     -0.002202
     -4.12728     -4.10611      4.13970        -0.008276      0.002695      0.000688
      7.00303      4.28477      1.41682        -0.004921      0.001931      0.002319
      4.12148      9.74061      4.14535         0.000934     -0.010083     -0.002072
      1.31540      4.31566      1.27617        -0.006594      0.005890      0.002648
      1.46290     -4.17987      4.09385        -0.000006      0.006307      0.007078
     -1.38925      6.99803      1.33859        -0.006398     -0.005026     -0.003824
      6.91917     -4.20125      4.17696         0.000245      0.011484      0.001619
      9.68594      6.95372      1.41122         0.000974      0.008904      0.008726
      9.70645     -1.31894      4.11670        -0.002874     -0.005995     -0.004544
      4.13279      7.12928      1.40267         0.007237     -0.004899      0.003140
     -1.45471     -1.43193      4.10438        -0.001105     -0.002663      0.002053
     -2.79089      8.43890      2.75187         0.000132     -0.004246     -0.002118
      8.33388     11.24867      2.76798         0.003835     -0.004334      0.000648
      2.76375      2.81716      2.75384        -0.002215     -0.000403     -0.000603
 -----------------------------------------------------------------------------------
    total drift:                                0.016064      0.040167     -0.002114
```

Its 45 atoms have −714.0961 eV, or −15.86880 eV each, and its largest force is 0.019 eV/Å. Those leftover forces are taken off the slab's, and the work that they do is added back to its energy, so that only the face moves the atoms.

The slab's point 1:

```
       N       E                     dE             d eps       ncg     rms          rms(c)
DAV:   1    -0.143353035721E+04   -0.14335E+04   -0.19851E+01  1568   0.323E+01    0.156E+01
DAV:   2    -0.142469685940E+04    0.88335E+01   -0.59307E+00  1800   0.168E+01    0.409E+00
DAV:   3    -0.142486674758E+04   -0.16989E+00   -0.30686E+00  1840   0.708E+00    0.246E+00
DAV:   4    -0.142486965437E+04   -0.29068E-02   -0.36605E-01  1848   0.421E+00    0.141E+00
DAV:   5    -0.142523907877E+04   -0.36942E+00   -0.42241E-01  1744   0.537E+00    0.401E+00
DAV:   6    -0.142483091617E+04    0.40816E+00   -0.18703E-01  1848   0.441E+00    0.538E-01
DAV:   7    -0.142485507883E+04   -0.24163E-01   -0.94875E-02  1816   0.112E+00    0.408E-01
DAV:   8    -0.142485622564E+04   -0.11468E-02   -0.10046E-02  1816   0.368E-01    0.350E-01
DAV:   9    -0.142485586771E+04    0.35793E-03   -0.13280E-03  1768   0.146E-01    0.261E-01
DAV:  10    -0.142485490605E+04    0.96166E-03   -0.21952E-03  1656   0.357E-01    0.390E-02
DAV:  11    -0.142485535947E+04   -0.45342E-03   -0.11367E-03  1640   0.923E-02    0.630E-02
DAV:  12    -0.142485602922E+04   -0.66975E-03   -0.44211E-04  1368   0.628E-02    0.794E-02
DAV:  13    -0.142485633155E+04   -0.30233E-03   -0.39964E-04  1520   0.135E-01    0.217E-02
DAV:  14    -0.142485638772E+04   -0.56165E-04   -0.51288E-05   808   0.656E-02    0.213E-02
DAV:  15    -0.142485665605E+04   -0.26833E-03   -0.39164E-05   760   0.479E-02    0.175E-02
DAV:  16    -0.142485681468E+04   -0.15864E-03   -0.68731E-05   816   0.443E-02    0.108E-02
DAV:  17    -0.142485695151E+04   -0.13683E-03   -0.48215E-05   744   0.550E-02    0.839E-03
DAV:  18    -0.142485702730E+04   -0.75789E-04   -0.39302E-05   672   0.532E-02    0.848E-03
DAV:  19    -0.142485709442E+04   -0.67121E-04   -0.13550E-04   768   0.532E-02    0.528E-03
DAV:  20    -0.142485711597E+04   -0.21543E-04   -0.23769E-05   568   0.429E-02
   1 F= -.14248571E+04 E0= -.14248571E+04  d E =-.204283E-90

  FREE ENERGIE OF THE ION-ELECTRON SYSTEM (eV)
  ---------------------------------------------------
  free  energy   TOTEN  =     -1424.85711597 eV

  energy  without entropy=    -1424.85711597  energy(sigma->0) =    -1424.85711597

 dipolmoment           0.000000      0.000000      0.003437 electrons x Angstroem

 POSITION                                       TOTAL-FORCE (eV/Angst)
 -----------------------------------------------------------------------------------
      8.34643      5.62649      8.84976         0.000504     -0.001916      0.001433
      2.76700     14.05175      8.85085         0.019526      0.007419      0.022852
     13.88523      2.82083      8.85306         0.005307      0.004245      0.017447
      8.35938      0.01032      8.85624        -0.000751      0.019166      0.002452
      2.78420      8.43064      8.86043         0.012996     -0.004617      0.021221
     13.88781     14.07191      8.86264        -0.001721     -0.009723      0.020435
     -0.01424     14.06486     14.38137        -0.001114     -0.007950     -0.017877
     11.12772      5.63423     14.38308         0.017469      0.000073     -0.017921
      5.53002     11.24819     14.38432         0.003672     -0.007399     -0.026226
      0.00835      8.44286     14.38836        -0.005852      0.007457     -0.014382
     11.14105      0.00927     14.39160         0.019622     -0.003031     -0.025909
      5.54583      5.63341     14.39715        -0.000817      0.000128     -0.006307
      4.25820      1.38529      7.31838        -0.022603      0.030903      0.036182
      1.32582      4.27336      7.33292         0.035446     -0.028768      0.010012
     12.46799      9.81353      7.38189         0.040731     -0.026331      0.028273
     15.29681      7.03632      7.39594        -0.011431      0.028142      0.009890
      9.76385     12.61669      7.40621        -0.025937     -0.014656      0.030440
      6.90570      9.87076      7.40723         0.008453      0.018455      0.019967
      4.11777     12.75276      7.47912        -0.017580      0.011985      0.022784
     12.53985      4.12478      7.48027         0.012657     -0.022827      0.023905
      4.13992      7.13055      7.49403        -0.011482      0.019746      0.016189
     12.53703     15.37592      7.49446         0.011269     -0.014274      0.011144
      9.70021      6.93999      7.49417        -0.039583     -0.014319      0.018205
      6.99058      4.31410      7.49601         0.026829      0.005480      0.019463
      9.70353      1.32848      7.49510        -0.033088     -0.017057      0.025730
      6.98212     15.55756      7.50775         0.023555     -0.003690      0.013236
      1.42168     15.40403      7.52639         0.032888     -0.006245      0.009529
      1.45398      9.78652      7.52388         0.033537     -0.012847      0.002444
     15.22599      1.46202      7.53112        -0.037404      0.012051      0.004543
     15.22733     12.72059      7.52922        -0.044063      0.021819      0.019477
     15.22421      4.18375     10.17728        -0.025462     -0.009154     -0.030310
      1.44181     12.68582     10.18978         0.042643      0.036153     -0.041817
      1.44775      7.06828     10.19160         0.031456      0.015509     -0.050129
      7.01698      1.35242     10.19849         0.046347     -0.033931     -0.026907
     15.21974     15.43376     10.20031        -0.042199     -0.040684     -0.044583
      9.68037      4.28601     10.20629        -0.054398      0.034584     -0.037358
      7.00649      6.95877     10.20737         0.028138     -0.020150     -0.030787
      9.68535     15.54675     10.21263        -0.060947      0.003623     -0.048216
      4.11264     15.36274     10.22390        -0.046366     -0.036388     -0.044838
     12.54717     12.75958     10.23562         0.042720      0.044007     -0.040344
     12.54917      1.50864     10.23578         0.028341      0.039574     -0.032169
      4.12148      9.74061     10.24127        -0.034462     -0.042109     -0.036301
     15.31557      9.87922     10.25507        -0.044157     -0.026598     -0.029170
      6.89808     12.66444     10.27289         0.051288     -0.020333     -0.049162
      9.74755      9.82904     10.28625        -0.032614      0.014689     -0.023020
     12.50578      7.04877     10.31387         0.052650      0.057250     -0.061102
      1.30953      1.31851     10.32448         0.054720      0.036847     -0.045701
      4.24522      4.24962     10.35938        -0.060178     -0.055832     -0.067294
     12.59618      9.83227     12.86753        -0.050722      0.055922      0.069343
      9.65357     12.75650     12.88963         0.048511     -0.049497      0.050371
      4.14287      1.38606     12.91454         0.064495     -0.054541      0.056653
      6.94891     15.43887     12.95205        -0.041436      0.035323      0.056030
      1.41179      4.24246     12.95781        -0.049865     -0.006909      0.038134
     15.25998      1.41123     12.96868         0.064078      0.036525      0.041942
     12.46500      4.32084     13.00546        -0.041737      0.034294      0.043913
      4.18220     12.55404     13.00781         0.026942     -0.029103      0.043374
     12.47095     15.57012     13.01612        -0.051050      0.034372      0.046277
      4.21601      6.96067     13.02140         0.016731     -0.041688      0.049852
      1.32857     15.39456     13.02467        -0.056091     -0.023794      0.046979
     15.34119     12.72561     13.03027         0.052707      0.024480      0.028780
      1.33785      9.78870     13.03039        -0.051419     -0.041566      0.045761
     15.36148      7.10715     13.03824         0.041512     -0.001572      0.022810
      9.78735      6.99299     13.05296         0.024444     -0.012000      0.036593
      9.81985      1.37826     13.05493         0.020654     -0.014799      0.029787
      6.86371      9.88200     13.05607        -0.037701      0.021230      0.029770
      6.89335      4.28171     13.06510        -0.047987      0.019584      0.043824
      6.87667     12.61126     15.69325        -0.020743     -0.012919      0.010842
      9.79434      4.28299     15.72286         0.038882      0.017567     -0.012180
      9.77096     15.52466     15.71357         0.035348      0.007821     -0.001755
     15.33814      9.75845     15.72694         0.029234     -0.000686     -0.002806
      6.88496      6.98374     15.73136        -0.054007     -0.033809     -0.018650
      1.34040     12.75267     15.73721        -0.023334      0.007238     -0.019840
     15.33107     15.37917     15.73953         0.023679      0.003545     -0.017996
      1.35602      7.13585     15.75710        -0.020234      0.013288     -0.032202
     12.48954      6.93855     15.73684        -0.010504     -0.006208     -0.006218
      4.19544      4.32465     15.76048         0.040854      0.034331     -0.035468
      4.19334      9.94564     15.76794         0.021314      0.020869     -0.018998
     12.48639      1.31526     15.76156        -0.015235     -0.013581     -0.007592
      6.96153      1.42743     15.81661        -0.028207     -0.013639     -0.028603
     15.26724      4.20681     15.83886         0.014311     -0.038320     -0.022837
      1.42845      1.45523     15.84077        -0.025666      0.011683     -0.032327
      4.13573     15.51123     15.86148         0.015485      0.013119     -0.021741
      9.66383      9.78922     15.87723         0.032283      0.022575     -0.011376
     12.58460     12.68231     15.91973        -0.022045     -0.005289     -0.031933
     13.89790      8.44763      8.84023        -0.022473      0.000311      0.004238
      8.33142     11.24536      8.85979         0.014164      0.002167      0.011619
      5.56368      0.00891     14.37635        -0.013808     -0.003831     -0.017119
     16.69173      2.82594     14.38821         0.007827      0.007176     -0.010957
      2.77455      2.80423      8.84068         0.012966     -0.006810      0.018421
     11.11276     11.27055     14.38029         0.009286     -0.001338     -0.034134
 -----------------------------------------------------------------------------------
    total drift:                                0.024184     -0.029465      0.040054
```

The slab's point 2, which is its lowest:

```
       N       E                     dE             d eps       ncg     rms          rms(c)
DAV:   1    -0.142378493093E+04   -0.14238E+04   -0.89021E+01  1280   0.297E+01    0.170E+00
DAV:   2    -0.142478894021E+04   -0.10040E+01   -0.86761E+00  1728   0.108E+01    0.545E-01
DAV:   3    -0.142485682167E+04   -0.67881E-01   -0.63547E-01  1832   0.328E+00    0.506E-01
DAV:   4    -0.142486312335E+04   -0.63017E-02   -0.69588E-02  1840   0.125E+00    0.459E-01
DAV:   5    -0.142486138046E+04    0.17429E-02   -0.18310E-02  1824   0.523E-01    0.191E-01
DAV:   6    -0.142486392904E+04   -0.25486E-02   -0.13513E-02  1736   0.258E-01    0.135E-01
DAV:   7    -0.142486369160E+04    0.23744E-03   -0.21764E-03  1848   0.180E-01    0.986E-02
DAV:   8    -0.142486359174E+04    0.99855E-04   -0.11588E-03  1576   0.821E-02    0.387E-02
DAV:   9    -0.142486367705E+04   -0.85308E-04   -0.69112E-04  1608   0.635E-02    0.234E-02
DAV:  10    -0.142486366462E+04    0.12430E-04   -0.58262E-05   896   0.418E-02
   1 F= -.14248637E+04 E0= -.14248637E+04  d E =-.139154E-91

  FREE ENERGIE OF THE ION-ELECTRON SYSTEM (eV)
  ---------------------------------------------------
  free  energy   TOTEN  =     -1424.86366462 eV

  energy  without entropy=    -1424.86366462  energy(sigma->0) =    -1424.86366462

 dipolmoment           0.000000      0.000000      0.003499 electrons x Angstroem

 POSITION                                       TOTAL-FORCE (eV/Angst)
 -----------------------------------------------------------------------------------
      8.34143      5.62121      8.85289         0.002180      0.000977     -0.003533
      2.77185     14.04840      8.85619        -0.006073      0.006547     -0.010385
     13.87462      2.83053      8.85733         0.020595     -0.010965     -0.006542
      8.35731      0.00780      8.86041        -0.001208      0.011707     -0.005533
      2.79227      8.42485      8.86423        -0.013226      0.010823     -0.007110
     13.87587     14.08165      8.86716         0.025099     -0.006303     -0.005760
     -0.01557     14.06742     14.37645        -0.002257     -0.014282      0.006599
     11.13759      5.64235     14.37905        -0.011088     -0.008675      0.006738
      5.52670     11.24428     14.37989         0.013836      0.007671      0.007797
      0.00849      8.44388     14.38439        -0.007189      0.007584      0.006644
     11.14915      0.01574     14.38859        -0.009488     -0.004866      0.003024
      5.54399      5.63152     14.39111         0.013805      0.004858      0.010850
      4.28267      1.36290      7.35696         0.008808     -0.012736     -0.011937
      1.36521      4.23775      7.30633        -0.014696      0.014831     -0.000987
     12.47035      9.80132      7.38364         0.003816      0.008283      0.002326
     15.31357      7.05313      7.40090        -0.009212     -0.021254      0.003454
      9.75910     12.62008      7.41232         0.000922      0.003803      0.015403
      6.90445      9.87449      7.42059        -0.006744     -0.010163     -0.010050
      4.13035     12.74452      7.50175        -0.003990      0.000871     -0.011397
     12.52274      4.14357      7.50368        -0.009227     -0.000566     -0.011503
      4.15030      7.12857      7.50044         0.006167     -0.019376      0.002896
     12.52196     15.38646      7.50538        -0.001749      0.010963      0.004729
      9.67224      6.93564      7.48023         0.014284      0.008968      0.016350
      6.99728      4.29148      7.50872        -0.006106      0.000867      0.000894
      9.69111      1.33180      7.50020         0.003593     -0.003079     -0.000581
      6.99532     15.53917      7.51445        -0.005301      0.009898     -0.006248
      1.43625     15.39472      7.51817         0.006545     -0.002046      0.000671
      1.48642      9.78661      7.51298        -0.004474     -0.003903      0.007725
     15.19213      1.47531      7.51255         0.008701     -0.008782     -0.013968
     15.19401     12.72677      7.52261         0.003658      0.001825      0.009389
     15.22421      4.18375     10.17728         0.002703      0.009460     -0.013534
      1.44181     12.68582     10.18978         0.018331      0.016082     -0.020102
      1.44775      7.06828     10.19160         0.020219     -0.000853     -0.041029
      7.01698      1.35242     10.19849         0.027037     -0.026954      0.000097
     15.21974     15.43376     10.20031        -0.025422     -0.019673     -0.032214
      9.68037      4.28601     10.20629        -0.033155      0.025943     -0.014237
      7.00649      6.95877     10.20737         0.007077     -0.013196     -0.012024
      9.68535     15.54675     10.21263        -0.037438     -0.009063     -0.019400
      4.11264     15.36274     10.22390        -0.014726     -0.007120     -0.002899
     12.54717     12.75958     10.23562         0.003203      0.020471      0.000780
     12.54917      1.50864     10.23578        -0.000637      0.021457     -0.000749
      4.12148      9.74061     10.24127        -0.003364     -0.023186      0.001421
     15.31557      9.87922     10.25507        -0.023359     -0.001214     -0.009635
      6.89808     12.66444     10.27289         0.032361      0.006997     -0.009846
      9.74755      9.82904     10.28625        -0.006618     -0.007357      0.004064
     12.50578      7.04877     10.31387         0.033989      0.035980     -0.038732
      1.30953      1.31851     10.32448         0.019998      0.008268     -0.020186
      4.24522      4.24962     10.35938        -0.028061     -0.022740     -0.024226
     12.59618      9.83227     12.86753        -0.005958      0.023075      0.024317
      9.65357     12.75650     12.88963         0.016039     -0.021029      0.023404
      4.14287      1.38606     12.91454         0.034911     -0.033234      0.017443
      6.94891     15.43887     12.95205        -0.024182      0.009455      0.040078
      1.41179      4.24246     12.95781        -0.029976      0.022283      0.010602
     15.25998      1.41123     12.96868         0.038202      0.006615     -0.005371
     12.46500      4.32084     13.00546        -0.007740      0.016935      0.008822
      4.18220     12.55404     13.00781         0.006165     -0.008040      0.018029
     12.47095     15.57012     13.01612        -0.021420      0.025220      0.015959
      4.21601      6.96067     13.02140        -0.016907     -0.014724      0.010722
      1.32857     15.39456     13.02467        -0.024318     -0.008483      0.010744
     15.34119     12.72561     13.03027         0.036607      0.017329      0.001379
      1.33785      9.78870     13.03039        -0.030061     -0.021627      0.016338
     15.36148      7.10715     13.03824         0.019234     -0.011277      0.006822
      9.78735      6.99299     13.05296         0.009753      0.007814      0.026522
      9.81985      1.37826     13.05493         0.009921     -0.005831      0.019597
      6.86371      9.88200     13.05607        -0.003316     -0.002687      0.008008
      6.89335      4.28171     13.06510        -0.007991     -0.003588      0.011905
      6.86057     12.59738     15.71062        -0.013248      0.005474      0.016020
      9.81971      4.28643     15.72500         0.002013      0.007416     -0.001085
      9.79773     15.53131     15.72781         0.003421      0.002122     -0.010939
     15.35755      9.76614     15.73429        -0.009905      0.000486     -0.011866
      6.86517      6.97945     15.73905         0.011551      0.021396      0.008742
      1.32761     12.74713     15.73225         0.004850     -0.000097     -0.006556
     15.34663     15.40220     15.72960        -0.006438      0.000448     -0.009601
      1.35609      7.12928     15.74143        -0.004190     -0.000631     -0.007305
     12.50075      6.94712     15.72824         0.009939      0.004214      0.007909
      4.20277      4.31516     15.74781        -0.017291     -0.003858      0.000127
      4.18782      9.93511     15.74975        -0.007592      0.004094     -0.004139
     12.49055      1.32851     15.75326        -0.002223     -0.006166      0.002721
      6.95200      1.42373     15.80572         0.010457      0.001317     -0.003472
     15.26211      4.17641     15.84241        -0.008910      0.015260     -0.003539
      1.43448      1.44716     15.82043         0.009205     -0.018802      0.008593
      4.12821     15.50790     15.85487         0.007927     -0.007716     -0.012593
      9.71759      9.81337     15.89683        -0.016771      0.011728      0.000158
     12.61995     12.72467     15.86689         0.005668     -0.012724      0.015375
     13.89956      8.44576      8.84524         0.003136     -0.006163      0.001801
      8.33368     11.24788      8.86619         0.006195     -0.003446     -0.001624
      5.55641      0.00263     14.37066         0.000457     -0.004154      0.000626
     -0.00057      2.82232     14.38089         0.003063      0.000722      0.000136
      2.78900      2.79050      8.85087        -0.001568     -0.002952      0.001061
     11.13338     11.28978     14.36987        -0.000828     -0.002952     -0.003374
 -----------------------------------------------------------------------------------
    total drift:                               -0.019801     -0.043555      0.015128
```

For each point the relaxation's driver returned the following. Its force is the largest on a free atom, after the crystal's are taken off.

| Point | Energy (eV) | Work added back (eV) | Largest force (eV/Å) | Surface energy (J/m²) | Expected further fall (J/m²) | Electronic cycles |
| --- | --- | --- | --- | --- | --- | --- |
| 1 | −1424.8571 | −0.0001 | 0.069 | 0.0949 | 0.0004 | 20 |
| 2 | −1424.8637 | −0.0044 | 0.028 | 0.0946 | 0.0001 | 10 |

At the lowest point, γ = (E_slab + W − N e_crystal)/2A = (−1424.8637 + (−0.0044) − 90 × (−15.86880))/(2 × 281.58) = 0.00590 eV/Å², or 0.095 J/m². PET-MAD gave 0.096. The largest force on a held atom is 0.06 eV/Å. The relaxation ends here, since the forces on free atoms are under 0.04 eV/Å.

To test the thickness, the same cut is relaxed in PET-MAD with more repeats and a deeper skin of free atoms, in the cut's own symmetry. It returned:

| Atoms | Thickness (Å) | Energy (eV) | Crystal's energy per atom (eV) | γ (J/m²) |
| --- | --- | --- | --- | --- |
| 90 | 8.53 | −348.9729 | −3.914851 | 0.0957 |
| 135 | 14.04 | −525.1817 | −3.914851 | 0.0945 |

Once relaxed it has Br outermost. The atom that moved most is Br 14, by 0.11 Å. The atoms are numbered in the order of VASP's output. In the table x and y lie in the face and z is the height above the slab's middle, all in Å. The move is from the atom's place in the crystal, and a positive outward move is away from the middle. Neighbours are counted out to the bonds' cutoffs.

| Atom | x | y | z | Move | Outward | Neighbours in the crystal, as cut and relaxed |
| --- | --- | --- | --- | --- | --- | --- |
| Ti 1 | 8.341 | 5.621 | −2.761 | 0.005 | +0.004 | 4, 4, 4 |
| Ti 2 | 2.772 | 14.048 | −2.757 | 0.010 | +0.003 | 4, 4, 4 |
| Ti 3 | 13.875 | 2.831 | −2.756 | 0.025 | +0.003 | 4, 4, 4 |
| Ti 4 | 8.357 | 0.008 | −2.753 | 0.004 | +0.002 | 4, 4, 4 |
| Ti 5 | 2.792 | 8.425 | −2.749 | 0.012 | +0.003 | 4, 4, 4 |
| Ti 6 | 13.876 | 14.082 | −2.746 | 0.020 | +0.004 | 4, 4, 4 |
| Ti 7 | −0.016 | 14.067 | 2.763 | 0.004 | +0.002 | 4, 4, 4 |
| Ti 8 | 11.138 | 5.642 | 2.766 | 0.018 | +0.002 | 4, 4, 4 |
| Ti 9 | 5.527 | 11.244 | 2.766 | 0.012 | +0.002 | 4, 4, 4 |
| Ti 10 | 0.008 | 8.444 | 2.771 | 0.010 | +0.004 | 4, 4, 4 |
| Ti 11 | 11.149 | 0.016 | 2.775 | 0.011 | +0.003 | 4, 4, 4 |
| Ti 12 | 5.544 | 5.632 | 2.778 | 0.016 | +0.002 | 4, 4, 4 |
| Br 13 | 4.283 | 1.363 | −4.256 | 0.038 | −0.007 | 1, 1, 1 |
| Br 14 | 1.365 | 4.238 | −4.307 | 0.113 | +0.066 | 1, 1, 1 |
| Br 15 | 12.470 | 9.801 | −4.230 | 0.019 | +0.013 | 1, 1, 1 |
| Br 16 | 15.314 | 7.053 | −4.213 | 0.065 | +0.034 | 1, 1, 1 |
| Br 17 | 9.759 | 12.620 | −4.201 | 0.056 | +0.028 | 1, 1, 1 |
| Br 18 | 6.904 | 9.874 | −4.193 | 0.049 | +0.031 | 1, 1, 1 |
| Br 19 | 4.130 | 12.745 | −4.112 | 0.028 | −0.014 | 1, 1, 1 |
| Br 20 | 12.523 | 4.144 | −4.110 | 0.037 | −0.013 | 1, 1, 1 |
| Br 21 | 4.150 | 7.129 | −4.113 | 0.018 | −0.002 | 1, 1, 1 |
| Br 22 | 12.522 | 15.386 | −4.108 | 0.030 | −0.002 | 1, 1, 1 |
| Br 23 | 9.672 | 6.936 | −4.133 | 0.035 | +0.027 | 1, 1, 1 |
| Br 24 | 6.997 | 4.291 | −4.105 | 0.010 | +0.004 | 1, 1, 1 |
| Br 25 | 9.691 | 1.332 | −4.113 | 0.021 | +0.013 | 1, 1, 1 |
| Br 26 | 6.995 | 15.539 | −4.099 | 0.012 | +0.006 | 1, 1, 1 |
| Br 27 | 1.436 | 15.395 | −4.095 | 0.030 | +0.017 | 1, 1, 1 |
| Br 28 | 1.486 | 9.787 | −4.100 | 0.039 | +0.024 | 1, 1, 1 |
| Br 29 | 15.192 | 1.475 | −4.101 | 0.052 | +0.026 | 1, 1, 1 |
| Br 30 | 15.194 | 12.727 | −4.091 | 0.048 | +0.025 | 1, 1, 1 |
| Br 31 | 15.224 | 4.184 | −1.436 | held |  | 1, 1, 1 |
| Br 32 | 1.442 | 12.686 | −1.424 | held |  | 1, 1, 1 |
| Br 33 | 1.448 | 7.068 | −1.422 | held |  | 1, 1, 1 |
| Br 34 | 7.017 | 1.352 | −1.415 | held |  | 1, 1, 1 |
| Br 35 | 15.220 | 15.434 | −1.413 | held |  | 1, 1, 1 |
| Br 36 | 9.680 | 4.286 | −1.407 | held |  | 1, 1, 1 |
| Br 37 | 7.006 | 6.959 | −1.406 | held |  | 1, 1, 1 |
| Br 38 | 9.685 | 15.547 | −1.401 | held |  | 1, 1, 1 |
| Br 39 | 4.113 | 15.363 | −1.390 | held |  | 1, 1, 1 |
| Br 40 | 12.547 | 12.760 | −1.378 | held |  | 1, 1, 1 |
| Br 41 | 12.549 | 1.509 | −1.378 | held |  | 1, 1, 1 |
| Br 42 | 4.121 | 9.741 | −1.372 | held |  | 1, 1, 1 |
| Br 43 | 15.316 | 9.879 | −1.358 | held |  | 1, 1, 1 |
| Br 44 | 6.898 | 12.664 | −1.341 | held |  | 1, 1, 1 |
| Br 45 | 9.748 | 9.829 | −1.327 | held |  | 1, 1, 1 |
| Br 46 | 12.506 | 7.049 | −1.300 | held |  | 1, 1, 1 |
| Br 47 | 1.310 | 1.319 | −1.289 | held |  | 1, 1, 1 |
| Br 48 | 4.245 | 4.250 | −1.254 | held |  | 1, 1, 1 |
| Br 49 | 12.596 | 9.832 | 1.254 | held |  | 1, 1, 1 |
| Br 50 | 9.654 | 12.757 | 1.276 | held |  | 1, 1, 1 |
| Br 51 | 4.143 | 1.386 | 1.301 | held |  | 1, 1, 1 |
| Br 52 | 6.949 | 15.439 | 1.339 | held |  | 1, 1, 1 |
| Br 53 | 1.412 | 4.242 | 1.344 | held |  | 1, 1, 1 |
| Br 54 | 15.260 | 1.411 | 1.355 | held |  | 1, 1, 1 |
| Br 55 | 12.465 | 4.321 | 1.392 | held |  | 1, 1, 1 |
| Br 56 | 4.182 | 12.554 | 1.394 | held |  | 1, 1, 1 |
| Br 57 | 12.471 | 15.570 | 1.403 | held |  | 1, 1, 1 |
| Br 58 | 4.216 | 6.961 | 1.408 | held |  | 1, 1, 1 |
| Br 59 | 1.329 | 15.395 | 1.411 | held |  | 1, 1, 1 |
| Br 60 | 15.341 | 12.726 | 1.417 | held |  | 1, 1, 1 |
| Br 61 | 1.338 | 9.789 | 1.417 | held |  | 1, 1, 1 |
| Br 62 | 15.361 | 7.107 | 1.425 | held |  | 1, 1, 1 |
| Br 63 | 9.787 | 6.993 | 1.440 | held |  | 1, 1, 1 |
| Br 64 | 9.820 | 1.378 | 1.441 | held |  | 1, 1, 1 |
| Br 65 | 6.864 | 9.882 | 1.443 | held |  | 1, 1, 1 |
| Br 66 | 6.893 | 4.282 | 1.452 | held |  | 1, 1, 1 |
| Br 67 | 6.861 | 12.597 | 4.097 | 0.032 | +0.016 | 1, 1, 1 |
| Br 68 | 9.820 | 4.286 | 4.112 | 0.036 | +0.018 | 1, 1, 1 |
| Br 69 | 9.798 | 15.531 | 4.114 | 0.031 | +0.019 | 1, 1, 1 |
| Br 70 | 15.358 | 9.766 | 4.121 | 0.033 | +0.018 | 1, 1, 1 |
| Br 71 | 6.865 | 6.979 | 4.126 | 0.041 | +0.021 | 1, 1, 1 |
| Br 72 | 1.328 | 12.747 | 4.119 | 0.022 | +0.008 | 1, 1, 1 |
| Br 73 | 15.347 | 15.402 | 4.116 | 0.006 | +0.005 | 1, 1, 1 |
| Br 74 | 1.356 | 7.129 | 4.128 | 0.015 | +0.011 | 1, 1, 1 |
| Br 75 | 12.501 | 6.947 | 4.115 | 0.033 | −0.013 | 1, 1, 1 |
| Br 76 | 4.203 | 4.315 | 4.134 | 0.022 | −0.005 | 1, 1, 1 |
| Br 77 | 4.188 | 9.935 | 4.136 | 0.015 | −0.004 | 1, 1, 1 |
| Br 78 | 12.491 | 1.329 | 4.140 | 0.017 | −0.006 | 1, 1, 1 |
| Br 79 | 6.952 | 1.424 | 4.192 | 0.053 | +0.033 | 1, 1, 1 |
| Br 80 | 15.262 | 4.176 | 4.229 | 0.082 | +0.052 | 1, 1, 1 |
| Br 81 | 1.434 | 1.447 | 4.207 | 0.052 | +0.017 | 1, 1, 1 |
| Br 82 | 4.128 | 15.508 | 4.241 | 0.036 | +0.023 | 1, 1, 1 |
| Br 83 | 9.718 | 9.813 | 4.283 | 0.104 | +0.055 | 1, 1, 1 |
| Br 84 | 12.620 | 12.725 | 4.253 | 0.051 | −0.010 | 1, 1, 1 |
| Sn 85 | 13.900 | 8.446 | −2.768 | 0.009 | +0.003 | 4, 4, 4 |
| Sn 86 | 8.334 | 11.248 | −2.747 | 0.002 | −0.002 | 4, 4, 4 |
| Sn 87 | 5.556 | 0.003 | 2.757 | 0.017 | +0.005 | 4, 4, 4 |
| Sn 88 | −0.001 | 2.822 | 2.767 | 0.002 | −0.001 | 4, 4, 4 |
| Pb 89 | 2.789 | 2.791 | −2.763 | 0.037 | −0.001 | 4, 4, 4 |
| Pb 90 | 11.133 | 11.290 | 2.756 | 0.045 | +0.003 | 4, 4, 4 |

These are the cut slab's bonds that have an atom within 2 Å of the outermost ones, with the same pairs of atoms after relaxing.

| Bond | Count | Mean and range as cut (Å) | Relaxed (Å) |
| --- | --- | --- | --- |
| Pb–Br | 8 | 2.555 (2.55 to 2.56) | 2.553 (2.55 to 2.56) |
| Sn–Br | 16 | 2.457 (2.45 to 2.46) | 2.456 (2.45 to 2.46) |
| Ti–Br | 48 | 2.323 (2.32) | 2.322 (2.32 to 2.33) |

Over the orderings F1-10, F1-1 and F1-18, which stand for 89% of the weight at 300 K, the lowest face in DFT averages 0.09 J/m², with a spread of 0.00. The weighted mean is (0.515 × 0.094 + 0.245 × 0.095 + 0.131 × 0.095)/0.891 = 0.094 J/m².

### Result

Of the 3 faces calculated in r²SCAN+rVV10, the lowest is (211) at 0.09 ± 0.01 J/m², with Br outermost. Its cut breaks no bond of the crystal's first shells. Making two such faces takes 2γ = 0.19 J/m², or 12 meV/Å². Next come (010) at 0.11 ± 0.01 and (001) at 0.11 ± 0.01 J/m². PET-MAD gives 0.10, 0.11 and 0.11 for these. The error bars cover further relaxation, the thickness and the mesh. They don't cover the functional's own error. In PET-MAD the 11 faces run from 0.10 to 0.11 J/m².

By PET-MAD's energies the equilibrium crystal has the most area on (211) (15% of its area), (011) (13%) and (0 1 −1) (12%), with a mean of 0.11 J/m².

### Limits

The faces are clean, in vacuum and at 0 K, and have the crystal's own composition. A rearrangement that one shake missed, a reconstruction in a larger cell, another termination or adsorbed molecules could lower them. The two sides of (211) differ, so its energy is their mean. The two sides of (010) differ, so its energy is their mean. The two sides of (001) differ, so its energy is their mean. F1-24, which stands for 11% of the weight at 300 K, has no slab in DFT. The shape lacks (−4 1 1) and (455), which gave no usable slab and might take a share of it. Spin–orbit coupling is left out, though it is strong in Pb.

The shape counts only the ranked faces. At least one that is nearly equivalent to (1 −1 0) wasn't ranked, and might take a sizeable share.

## Band edges against the vacuum of Ti₆Sn₂PbBr₃₆, polymorph F1

### Set-up

The slabs are cut from F1-10, the ordering of polymorph F1 that stands for the most weight at 300 K, 51%. The slabs are those of the surface energies, with the same indices.

A crystal's levels have no zero of their own, so a slab ties them to the vacuum. A thin slab's own levels are moved by its faces and by confinement, so the crystal's edges are carried into it instead, by the potential at the cores of the atoms in its middle. The ionisation energy runs from the valence top to the vacuum, and the electron affinity from the conduction bottom. Both depend on the face, through its dipole.

### The crystal

In r²SCAN+rVV10 on a 3×2×2 mesh, VASP printed the potential at each atom's core, and the levels at the k-points of the two edges:

```
 average (electrostatic) potential at core
       1-110.0476       2-110.0453       3-110.0466       4-110.0359       5-110.0392
       6-110.0582       7 -69.8445       8 -69.8401       9 -69.7562      10 -69.7837
      11 -69.7634      12 -69.7865      13 -69.7632      14 -69.8081      15 -69.7645
      16 -69.7628      17 -69.7958      18 -69.8402      19 -69.7580      20 -69.8490
      21 -69.8125      22 -69.7673      23 -69.7856      24 -69.7610      25 -69.8264
      26 -69.7726      27 -69.8152      28 -69.7605      29 -69.7693      30 -69.8367
      31 -69.8602      32 -69.7720      33 -69.7673      34 -69.7847      35 -69.7723
      36 -69.7913      37 -69.8341      38 -69.7555      39 -69.7655      40 -69.8131
      41 -69.7899      42 -69.7544      43 -86.7621      44 -86.7633      45 -61.6826

 k-point     5 :       0.0000    0.0000    0.5000
  band No.  band energies     occupation 
    182      -1.2735      2.00000
    183      -1.2407      2.00000
    184      -1.2117      2.00000
    185       0.7395      0.00000
    186       1.7022      0.00000
    187       1.7404      0.00000
```

The highest filled level is −1.212 eV and the lowest empty one 0.740, on the crystal's own zero. The band structure of this state, which has more k-points and is given with its DFT results, found its top 0.000 eV above the mesh's, so at −1.212 eV, and a gap of 1.951.

### The (211) face

The slab has 90 atoms in 2 repeats of the crystal, and as cut is 8.5 Å thick. No thicker one was run in DFT.

This is VASP's electrostatic energy of an electron, averaged over planes, on the slab's own zero. Each pair is a height above the slab's middle in Å and the energy in eV.

```
−11.10 2.997; −10.60 2.997; −10.10 2.997; −9.60 2.997; −9.10 2.997; −8.60 2.997; −8.10 2.997; −7.60 2.997; −7.10 2.995; −6.60 2.985; −6.10 2.930; −5.60 2.642; −5.10 1.197; −4.60 −4.589; −4.10 −6.978; −3.60 −4.853; −3.10 −3.147; −2.60 −3.510; −2.10 −3.767; −1.60 −6.941; −1.10 −5.859; −0.60 −0.037; −0.10 2.156; 0.40 1.345; 0.90 −4.229; 1.40 −6.997; 1.90 −5.232; 2.40 −3.117; 2.90 −3.543; 3.40 −3.478; 3.90 −6.812; 4.40 −6.041; 4.90 −0.411; 5.40 2.361; 5.90 2.877; 6.40 2.975; 6.90 2.993; 7.40 2.996; 7.90 2.997; 8.40 2.997; 8.90 2.997; 9.40 2.997; 9.90 2.997; 10.40 2.997; 10.90 2.997
```

The vacuum level, read 1.5 Å from the cell's edge, is 2.997 eV below the slab and 2.997 above it. It changes by 0.000 eV over the next 0.7 Å inward.

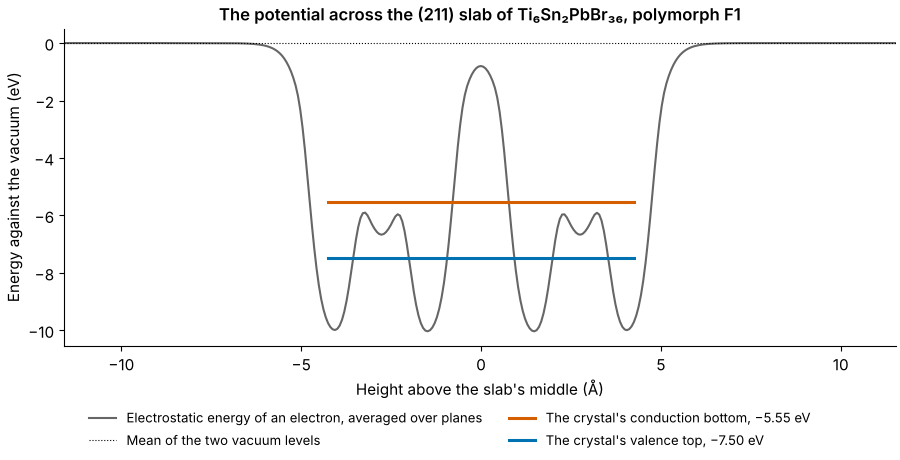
The potential across the (211) slab in r²SCAN+rVV10, with the crystal's band edges placed on it.

VASP printed the potential at each atom's core, and the levels at the k-points of the slab's highest filled one and its lowest empty one:

```
 average (electrostatic) potential at core
       1-113.3505       2-113.3381       3-113.3371       4-113.3405       5-113.3690
       6-113.3439       7-113.3445       8-113.3430       9-113.3377      10-113.3464
      11-113.3564      12-113.3604      13 -73.0519      14 -73.1190      15 -73.0581
      16 -73.0846      17 -73.0853      18 -73.0795      19 -73.0399      20 -73.0187
      21 -73.0387      22 -73.0616      23 -73.0306      24 -73.0311      25 -73.0315
      26 -73.0315      27 -73.0224      28 -73.0371      29 -73.0543      30 -73.0286
      31 -73.0516      32 -73.0773      33 -73.0322      34 -73.0405      35 -73.0403
      36 -73.0453      37 -73.0442      38 -73.0489      39 -73.0586      40 -73.0504
      41 -73.0704      42 -73.0689      43 -73.1357      44 -73.1324      45 -73.1550
      46 -73.1303      47 -73.1250      48 -73.1427      49 -73.1308      50 -73.1570
      51 -73.1407      52 -73.1471      53 -73.1247      54 -73.1133      55 -73.0452
      56 -73.0422      57 -73.0763      58 -73.0736      59 -73.0393      60 -73.0451
      61 -73.0487      62 -73.0510      63 -73.0472      64 -73.0454      65 -73.0615
      66 -73.0566      67 -73.0241      68 -73.0459      69 -73.0257      70 -73.0281
      71 -73.0424      72 -73.0341      73 -73.0257      74 -73.0372      75 -73.0511
      76 -73.0386      77 -73.0412      78 -73.0409      79 -73.0695      80 -73.0896
      81 -73.0925      82 -73.0607      83 -73.0593      84 -73.0982      85 -90.0617
      86 -90.0655      87 -90.0593      88 -90.0566      89 -64.9915      90 -64.9968

 k-point     1 :       0.0000    0.0000    0.0000
  band No.  band energies     occupation 
    366      -4.5876      2.00000
    367      -4.5824      2.00000
    368      -4.5481      2.00000
    369      -2.5479      0.00000
    370      -2.5400      0.00000
    371      -1.5861      0.00000
```

The potential at each atom's core, in eV, is compared with that at the same site of the crystal. The atoms marked as inner give the shift between the two zeros, and the others show how far the face's influence reaches.

| Atom | Height (Å) | In the slab | In the crystal | Shift | Inner |
| --- | --- | --- | --- | --- | --- |
| Br 15 | −4.29 | −73.058 | −69.815 | −3.243 |  |
| Br 13 | −4.29 | −73.052 | −69.812 | −3.239 |  |
| Br 14 | −4.27 | −73.119 | −69.860 | −3.259 |  |
| Br 16 | −4.25 | −73.085 | −69.844 | −3.240 |  |
| Br 17 | −4.22 | −73.085 | −69.834 | −3.251 |  |
| Br 18 | −4.18 | −73.079 | −69.826 | −3.253 |  |
| Br 21 | −4.15 | −73.039 | −69.790 | −3.249 |  |
| Br 27 | −4.13 | −73.022 | −69.763 | −3.259 |  |
| Br 28 | −4.13 | −73.037 | −69.772 | −3.265 |  |
| Br 19 | −4.13 | −73.040 | −69.769 | −3.271 |  |
| Br 20 | −4.13 | −73.019 | −69.758 | −3.261 |  |
| Br 26 | −4.12 | −73.031 | −69.767 | −3.264 |  |
| Br 29 | −4.12 | −73.054 | −69.786 | −3.269 |  |
| Br 25 | −4.12 | −73.031 | −69.764 | −3.267 |  |
| Br 23 | −4.12 | −73.031 | −69.756 | −3.274 |  |
| Br 24 | −4.12 | −73.031 | −69.766 | −3.266 |  |
| Br 22 | −4.11 | −73.062 | −69.796 | −3.266 |  |
| Br 30 | −4.09 | −73.029 | −69.763 | −3.265 |  |
| Ti 1 | −2.78 | −113.350 | −110.048 | −3.303 |  |
| Ti 2 | −2.78 | −113.338 | −110.039 | −3.299 |  |
| Sn 85 | −2.77 | −90.062 | −86.763 | −3.298 |  |
| Ti 3 | −2.77 | −113.337 | −110.036 | −3.301 |  |
| Ti 5 | −2.77 | −113.369 | −110.058 | −3.311 |  |
| Ti 4 | −2.77 | −113.341 | −110.045 | −3.295 |  |
| Pb 89 | −2.77 | −64.992 | −61.683 | −3.309 |  |
| Ti 6 | −2.77 | −113.344 | −110.047 | −3.297 |  |
| Sn 86 | −2.76 | −90.066 | −86.762 | −3.303 |  |
| Br 31 | −1.46 | −73.052 | −69.767 | −3.284 | yes |
| Br 32 | −1.44 | −73.077 | −69.791 | −3.286 | yes |
| Br 33 | −1.44 | −73.032 | −69.754 | −3.278 | yes |
| Br 34 | −1.43 | −73.040 | −69.755 | −3.285 | yes |
| Br 35 | −1.42 | −73.040 | −69.761 | −3.279 | yes |
| Br 36 | −1.42 | −73.045 | −69.763 | −3.282 | yes |
| Br 37 | −1.42 | −73.044 | −69.760 | −3.284 | yes |
| Br 38 | −1.42 | −73.049 | −69.773 | −3.276 | yes |
| Br 39 | −1.41 | −73.059 | −69.785 | −3.274 | yes |
| Br 40 | −1.41 | −73.050 | −69.772 | −3.278 | yes |
| Br 41 | −1.40 | −73.070 | −69.787 | −3.284 | yes |
| Br 42 | −1.40 | −73.069 | −69.784 | −3.285 | yes |
| Br 43 | −1.37 | −73.136 | −69.840 | −3.296 | yes |
| Br 44 | −1.37 | −73.132 | −69.837 | −3.296 | yes |
| Br 45 | −1.33 | −73.155 | −69.849 | −3.306 | yes |
| Br 46 | −1.31 | −73.130 | −69.813 | −3.317 | yes |
| Br 47 | −1.28 | −73.125 | −69.808 | −3.317 | yes |
| Br 48 | −1.27 | −73.143 | −69.840 | −3.303 | yes |
| Br 49 | 1.27 | −73.131 | −69.812 | −3.318 | yes |
| Br 50 | 1.28 | −73.157 | −69.860 | −3.297 | yes |
| Br 51 | 1.28 | −73.141 | −69.815 | −3.325 | yes |
| Br 52 | 1.31 | −73.147 | −69.844 | −3.303 | yes |
| Br 53 | 1.33 | −73.125 | −69.834 | −3.291 | yes |
| Br 54 | 1.35 | −73.113 | −69.826 | −3.287 | yes |
| Br 55 | 1.37 | −73.045 | −69.769 | −3.276 | yes |
| Br 56 | 1.38 | −73.042 | −69.758 | −3.284 | yes |
| Br 57 | 1.39 | −73.076 | −69.790 | −3.286 | yes |
| Br 58 | 1.40 | −73.074 | −69.796 | −3.278 | yes |
| Br 59 | 1.41 | −73.039 | −69.756 | −3.283 | yes |
| Br 60 | 1.41 | −73.045 | −69.766 | −3.280 | yes |
| Br 61 | 1.41 | −73.049 | −69.764 | −3.284 | yes |
| Br 62 | 1.41 | −73.051 | −69.767 | −3.284 | yes |
| Br 63 | 1.41 | −73.047 | −69.763 | −3.284 | yes |
| Br 64 | 1.42 | −73.045 | −69.772 | −3.273 | yes |
| Br 65 | 1.42 | −73.061 | −69.786 | −3.276 | yes |
| Br 66 | 1.45 | −73.057 | −69.763 | −3.293 | yes |
| Ti 8 | 2.75 | −113.343 | −110.039 | −3.304 |  |
| Ti 7 | 2.75 | −113.344 | −110.048 | −3.297 |  |
| Sn 87 | 2.75 | −90.059 | −86.763 | −3.296 |  |
| Pb 90 | 2.75 | −64.997 | −61.683 | −3.314 |  |
| Ti 9 | 2.76 | −113.338 | −110.036 | −3.302 |  |
| Ti 10 | 2.76 | −113.346 | −110.045 | −3.301 |  |
| Ti 11 | 2.76 | −113.356 | −110.058 | −3.298 |  |
| Ti 12 | 2.76 | −113.360 | −110.047 | −3.314 |  |
| Sn 88 | 2.76 | −90.057 | −86.762 | −3.294 |  |
| Br 67 | 4.08 | −73.024 | −69.767 | −3.257 |  |
| Br 75 | 4.09 | −73.051 | −69.785 | −3.266 |  |
| Br 70 | 4.09 | −73.028 | −69.755 | −3.273 |  |
| Br 76 | 4.10 | −73.039 | −69.772 | −3.267 |  |
| Br 68 | 4.10 | −73.046 | −69.791 | −3.255 |  |
| Br 72 | 4.10 | −73.034 | −69.763 | −3.271 |  |
| Br 69 | 4.11 | −73.026 | −69.754 | −3.271 |  |
| Br 78 | 4.11 | −73.041 | −69.784 | −3.257 |  |
| Br 73 | 4.12 | −73.026 | −69.760 | −3.265 |  |
| Br 74 | 4.12 | −73.037 | −69.773 | −3.265 |  |
| Br 77 | 4.12 | −73.041 | −69.787 | −3.255 |  |
| Br 71 | 4.12 | −73.042 | −69.761 | −3.281 |  |
| Br 79 | 4.18 | −73.070 | −69.840 | −3.229 |  |
| Br 80 | 4.19 | −73.090 | −69.837 | −3.253 |  |
| Br 81 | 4.20 | −73.093 | −69.849 | −3.243 |  |
| Br 82 | 4.25 | −73.061 | −69.813 | −3.248 |  |
| Br 84 | 4.27 | −73.098 | −69.840 | −3.258 |  |
| Br 83 | 4.30 | −73.059 | −69.808 | −3.251 |  |

The 36 inner atoms' mean shift is −3.289 eV, with a scatter of 0.013 about a slope that, if it went on, would drop 0.00 eV from the middle to a side.

So the crystal's valence top lies at −1.212 + (−3.289) = −4.501 eV on the slab's zero. The ionisation energy is 2.997 − (−4.501) = 7.498 eV, as the mean of 7.50 below and 7.50 above. The electron affinity is that less the gap, 7.498 − 1.951 = 5.547 eV.

At each point of the relaxation the driver returned the mean vacuum level and the held cores' mean potential, in eV.

| Point | Vacuum | Cores | Difference |
| --- | --- | --- | --- |
| 1 | 2.997 | −73.076 | 76.073 |
| 2 | 2.997 | −73.080 | 76.077 |

For both energies the error in eV is 0.013 for the inner cores' scatter, 0.001 for the field inside, 0.004 for the last step of the relaxation and 0.003 for the mesh, which combine as √(0.013² + 0.001² + 0.004² + 0.003²) = 0.014, with the mesh's taken from (001). The slab's highest filled level lies 0.05 eV below the crystal's valence top. Within the atoms' spheres it is 98% Br p, with 34% on the 60% of the atoms that lie within 2.5 Å of the outermost. The slab's lowest empty level lies 0.00 eV above the crystal's conduction bottom. Within the atoms' spheres it is 64% Br p and 31% Pb s, with 66% on the 60% of the atoms that lie within 2.5 Å of the outermost.

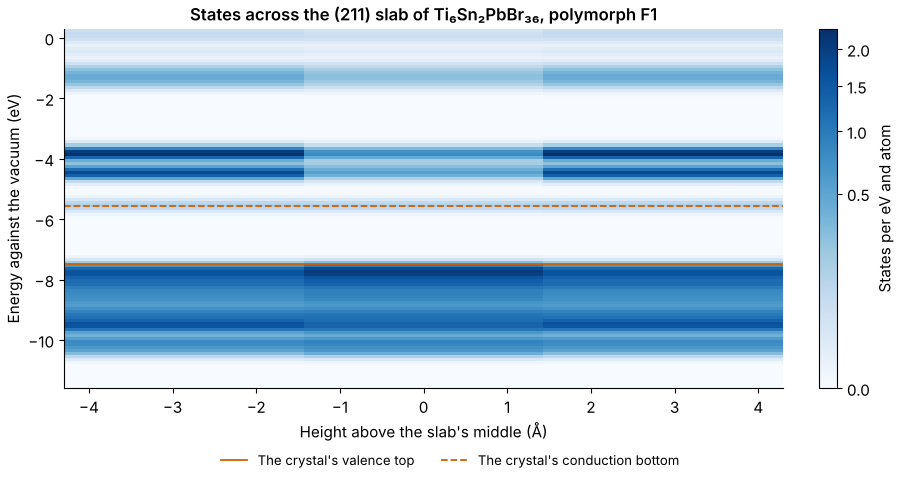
The density of states in slices across the (211) slab in r²SCAN+rVV10, counting only what lies within the atoms' spheres, with each atom shared between its two nearest slices. It comes from a 1×1×1 mesh with each level broadened by a Gaussian of 0.1 eV, so edges are blurred and a wide band can show false dips. The colour scale is stretched at its low end, so that faint states show.

These are the states per eV and atom near the edges, by slices of height in Å. Energies are in eV from the crystal's valence top.

| Energy | −4.3 to −1.4 | −1.4 to 1.4 | 1.4 to 4.3 |
| --- | --- | --- | --- |
| −2.45 | 0.576 | 0.632 | 0.607 |
| −2.25 | 0.528 | 0.648 | 0.532 |
| −2.05 | 1.580 | 1.324 | 1.560 |
| −1.85 | 1.341 | 1.202 | 1.351 |
| −1.65 | 1.034 | 1.061 | 1.028 |
| −1.45 | 0.716 | 0.748 | 0.701 |
| −1.25 | 0.624 | 0.685 | 0.642 |
| −1.05 | 0.750 | 0.884 | 0.747 |
| −0.85 | 0.840 | 0.929 | 0.828 |
| −0.65 | 1.135 | 1.320 | 1.167 |
| −0.45 | 1.339 | 1.586 | 1.315 |
| −0.25 | 1.586 | 2.106 | 1.592 |
| −0.05 | 0.669 | 0.981 | 0.671 |
| 0.15 | 0.024 | 0.039 | 0.024 |
| 0.35 | 0.000 | 0.000 | 0.000 |
| 0.55 | 0.000 | 0.000 | 0.000 |
| 0.75 | 0.000 | 0.000 | 0.000 |
| 0.95 | 0.000 | 0.000 | 0.000 |
| 1.15 | 0.000 | 0.000 | 0.000 |
| 1.35 | 0.000 | 0.000 | 0.000 |
| 1.55 | 0.000 | 0.000 | 0.000 |
| 1.75 | 0.017 | 0.017 | 0.020 |
| 1.95 | 0.146 | 0.135 | 0.146 |
| 2.15 | 0.023 | 0.020 | 0.020 |
| 2.35 | 0.000 | 0.000 | 0.000 |
| 2.55 | 0.000 | 0.000 | 0.000 |
| 2.75 | 0.086 | 0.023 | 0.086 |
| 2.95 | 1.366 | 0.391 | 1.377 |
| 3.15 | 1.166 | 0.411 | 1.145 |
| 3.35 | 0.259 | 0.175 | 0.261 |
| 3.55 | 1.312 | 0.447 | 1.332 |
| 3.75 | 2.029 | 0.705 | 2.016 |
| 3.95 | 0.175 | 0.062 | 0.167 |
| 4.15 | 0.000 | 0.000 | 0.000 |
| 4.35 | 0.000 | 0.000 | 0.000 |

### The (010) face

The slab has 45 atoms in 1 repeat of the crystal, and as cut is 13.8 Å thick. No thicker one was run in DFT.

This is VASP's electrostatic energy of an electron, averaged over planes, on the slab's own zero. Each pair is a height above the slab's middle in Å and the energy in eV.

```
−13.74 2.625; −13.24 2.625; −12.74 2.625; −12.24 2.625; −11.74 2.625; −11.24 2.626; −10.74 2.626; −10.24 2.626; −9.74 2.625; −9.24 2.623; −8.74 2.610; −8.24 2.540; −7.74 2.172; −7.24 0.784; −6.74 0.316; −6.24 0.751; −5.74 −0.426; −5.24 −5.035; −4.74 −5.641; −4.24 −1.635; −3.74 −0.728; −3.24 −4.644; −2.74 −5.200; −2.24 −1.910; −1.74 −1.032; −1.24 −6.019; −0.74 −6.861; −0.24 −2.579; 0.26 −0.900; 0.76 −4.913; 1.26 −5.321; 1.76 −1.580; 2.26 −1.381; 2.76 −6.268; 3.26 −6.428; 3.76 −1.545; 4.26 −0.480; 4.76 −3.047; 5.26 −2.838; 5.76 0.502; 6.26 1.636; 6.76 1.429; 7.26 1.610; 7.76 2.323; 8.26 2.552; 8.76 2.596; 9.26 2.604; 9.76 2.606; 10.26 2.606; 10.76 2.606; 11.26 2.606; 11.76 2.606; 12.26 2.606; 12.76 2.606; 13.26 2.606; 13.76 2.606
```

The vacuum level, read 1.5 Å from the cell's edge, is 2.625 eV below the slab and 2.606 above it. It changes by 0.000 eV over the next 0.7 Å inward.

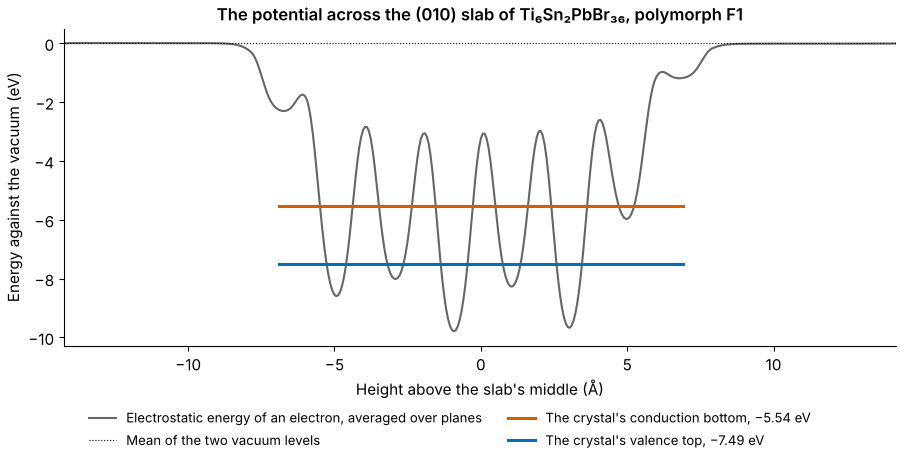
The potential across the (010) slab in r²SCAN+rVV10, with the crystal's band edges placed on it.

VASP printed the potential at each atom's core, and the levels at the k-points of the slab's highest filled one and its lowest empty one:

```
 average (electrostatic) potential at core
       1-113.7316       2-113.7245       3-113.7174       4-113.7355       5-113.7424
       6-113.7377       7 -73.4274       8 -73.4207       9 -73.4641      10 -73.4187
      11 -73.4010      12 -73.4768      13 -73.4776      14 -73.4182      15 -73.4831
      16 -73.4659      17 -73.5270      18 -73.4478      19 -73.4472      20 -73.4366
      21 -73.4526      22 -73.4986      23 -73.5143      24 -73.4285      25 -73.4998
      26 -73.4383      27 -73.5112      28 -73.4300      29 -73.4228      30 -73.4422
      31 -73.4434      32 -73.4193      33 -73.4549      34 -73.4383      35 -73.4240
      36 -73.4169      37 -73.4245      38 -73.4261      39 -73.4207      40 -73.4213
      41 -73.4072      42 -73.4066      43 -90.4146      44 -90.4338      45 -65.3544

 k-point     1 :       0.0000    0.0000    0.0000
  band No.  band energies     occupation 
    182      -4.9773      2.00000
    183      -4.9316      2.00000
    184      -4.9209      2.00000
    185      -2.9144      0.00000
    186      -1.9417      0.00000
    187      -1.9233      0.00000
```

The potential at each atom's core, in eV, is compared with that at the same site of the crystal. The atoms marked as inner give the shift between the two zeros, and the others show how far the face's influence reaches.

| Atom | Height (Å) | In the slab | In the crystal | Shift | Inner |
| --- | --- | --- | --- | --- | --- |
| Br 7 | −6.89 | −73.427 | −69.826 | −3.601 |  |
| Br 8 | −6.80 | −73.421 | −69.790 | −3.631 |  |
| Br 9 | −5.05 | −73.464 | −69.813 | −3.651 |  |
| Br 10 | −5.00 | −73.419 | −69.785 | −3.634 |  |
| Br 11 | −4.97 | −73.401 | −69.761 | −3.640 |  |
| Ti 1 | −4.94 | −113.732 | −110.047 | −3.685 |  |
| Br 12 | −4.94 | −73.477 | −69.840 | −3.637 |  |
| Sn 43 | −4.88 | −90.415 | −86.762 | −3.652 |  |
| Br 13 | −4.86 | −73.478 | −69.840 | −3.637 |  |
| Br 14 | −3.00 | −73.418 | −69.763 | −3.655 | yes |
| Br 15 | −2.96 | −73.483 | −69.834 | −3.649 | yes |
| Br 16 | −2.94 | −73.466 | −69.815 | −3.651 | yes |
| Br 17 | −2.92 | −73.527 | −69.860 | −3.667 | yes |
| Pb 45 | −2.92 | −65.354 | −61.683 | −3.672 | yes |
| Br 18 | −2.88 | −73.448 | −69.812 | −3.635 | yes |
| Br 19 | −2.82 | −73.447 | −69.796 | −3.651 | yes |
| Br 20 | −0.96 | −73.437 | −69.784 | −3.653 | yes |
| Sn 44 | −0.95 | −90.434 | −86.763 | −3.671 | yes |
| Br 21 | −0.94 | −73.453 | −69.791 | −3.661 | yes |
| Ti 2 | −0.93 | −113.725 | −110.058 | −3.666 | yes |
| Br 22 | −0.91 | −73.499 | −69.837 | −3.662 | yes |
| Br 23 | −0.90 | −73.514 | −69.849 | −3.665 | yes |
| Br 24 | −0.85 | −73.428 | −69.763 | −3.666 | yes |
| Br 25 | −0.84 | −73.500 | −69.808 | −3.692 | yes |
| Br 26 | 0.97 | −73.438 | −69.786 | −3.653 | yes |
| Br 27 | 1.04 | −73.511 | −69.844 | −3.667 | yes |
| Br 28 | 1.04 | −73.430 | −69.766 | −3.665 | yes |
| Ti 3 | 1.04 | −113.717 | −110.045 | −3.672 | yes |
| Br 29 | 1.06 | −73.423 | −69.767 | −3.655 | yes |
| Br 30 | 1.11 | −73.442 | −69.763 | −3.679 | yes |
| Br 31 | 1.14 | −73.443 | −69.769 | −3.674 | yes |
| Br 32 | 2.94 | −73.419 | −69.773 | −3.647 | yes |
| Br 33 | 2.99 | −73.455 | −69.787 | −3.668 | yes |
| Br 34 | 3.00 | −73.438 | −69.767 | −3.671 | yes |
| Ti 4 | 3.01 | −113.736 | −110.048 | −3.688 | yes |
| Ti 5 | 3.02 | −113.742 | −110.039 | −3.703 | yes |
| Br 35 | 3.04 | −73.424 | −69.754 | −3.670 | yes |
| Br 36 | 3.06 | −73.417 | −69.772 | −3.645 | yes |
| Br 37 | 3.14 | −73.424 | −69.760 | −3.664 |  |
| Br 38 | 4.90 | −73.426 | −69.758 | −3.668 |  |
| Br 39 | 4.93 | −73.421 | −69.772 | −3.648 |  |
| Br 40 | 5.03 | −73.421 | −69.764 | −3.657 |  |
| Ti 6 | 5.03 | −113.738 | −110.036 | −3.702 |  |
| Br 41 | 5.04 | −73.407 | −69.756 | −3.651 |  |
| Br 42 | 6.92 | −73.407 | −69.755 | −3.651 |  |

The 29 inner atoms' mean shift is −3.665 eV, with a scatter of 0.013 about a slope that, if it went on, would drop 0.02 eV from the middle to a side.

So the crystal's valence top lies at −1.212 + (−3.665) = −4.877 eV on the slab's zero. The ionisation energy is 2.615 − (−4.877) = 7.492 eV, as the mean of 7.50 below and 7.48 above. The electron affinity is that less the gap, 7.492 − 1.951 = 5.541 eV.

At each point of the relaxation the driver returned the mean vacuum level and the held cores' mean potential, in eV.

| Point | Vacuum | Cores | Difference |
| --- | --- | --- | --- |
| 1 | 2.621 | −79.325 | 81.946 |
| 2 | 2.616 | −79.316 | 81.932 |

For both energies the error in eV is 0.013 for the inner cores' scatter, 0.017 for the field inside, 0.014 for the last step of the relaxation and 0.003 for the mesh, which combine as √(0.013² + 0.017² + 0.014² + 0.003²) = 0.026, with the mesh's taken from (001). The slab's highest filled level lies 0.04 eV below the crystal's valence top. Within the atoms' spheres it is 98% Br p, with 14% on the 33% of the atoms that lie within 2.5 Å of the outermost. The slab's lowest empty level lies 0.01 eV above the crystal's conduction bottom. Within the atoms' spheres it is 63% Br p, 31% Pb s and 2% Br s, with 17% on the 33% of the atoms that lie within 2.5 Å of the outermost.

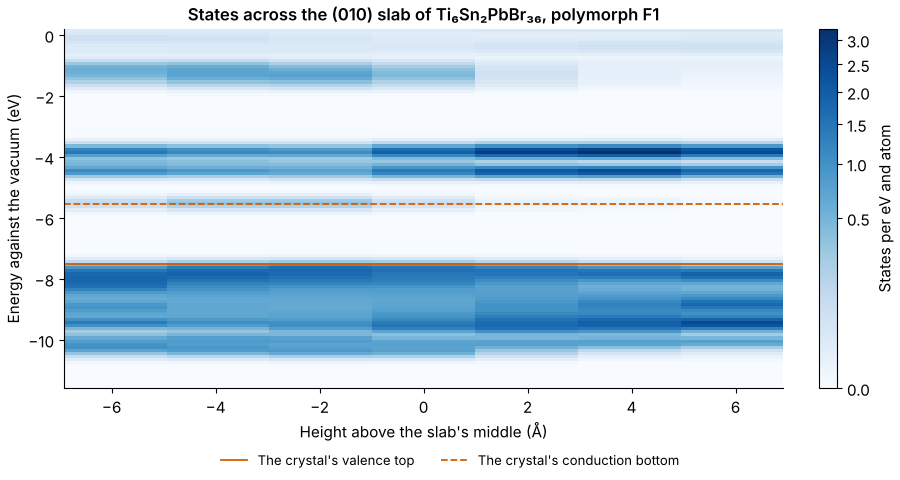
The density of states in slices across the (010) slab in r²SCAN+rVV10, counting only what lies within the atoms' spheres, with each atom shared between its two nearest slices. It comes from a 2×2×1 mesh with each level broadened by a Gaussian of 0.1 eV, so edges are blurred and a wide band can show false dips. The colour scale is stretched at its low end, so that faint states show.

These are the states per eV and atom near the edges, by slices of height in Å. Energies are in eV from the crystal's valence top.

| Energy | −6.9 to −4.9 | −4.9 to −3.0 | −3.0 to −1.0 | −1.0 to 1.0 | 1.0 to 3.0 | 3.0 to 4.9 | 4.9 to 6.9 |
| --- | --- | --- | --- | --- | --- | --- | --- |
| −2.44 | 0.631 | 0.804 | 0.746 | 0.483 | 0.464 | 0.499 | 0.472 |
| −2.24 | 0.249 | 0.326 | 0.460 | 0.726 | 1.022 | 0.898 | 0.535 |
| −2.04 | 1.037 | 0.853 | 1.057 | 1.505 | 1.755 | 1.907 | 2.217 |
| −1.84 | 1.006 | 0.869 | 0.837 | 1.133 | 1.560 | 1.742 | 1.886 |
| −1.64 | 0.698 | 0.679 | 0.700 | 0.886 | 1.125 | 1.166 | 1.013 |
| −1.44 | 0.967 | 0.658 | 0.620 | 0.713 | 0.983 | 1.204 | 1.500 |
| −1.24 | 0.688 | 0.643 | 0.656 | 0.691 | 0.899 | 1.154 | 1.558 |
| −1.04 | 0.678 | 0.742 | 0.728 | 0.739 | 0.798 | 0.827 | 0.885 |
| −0.84 | 1.260 | 0.956 | 0.829 | 0.834 | 0.757 | 0.599 | 0.522 |
| −0.64 | 1.745 | 1.276 | 1.239 | 1.206 | 0.899 | 0.684 | 0.678 |
| −0.44 | 1.861 | 1.744 | 1.579 | 1.400 | 1.304 | 1.329 | 1.635 |
| −0.24 | 1.454 | 1.746 | 1.795 | 1.594 | 1.559 | 1.480 | 1.440 |
| −0.04 | 0.431 | 0.735 | 0.956 | 0.852 | 0.614 | 0.395 | 0.261 |
| 0.16 | 0.015 | 0.031 | 0.040 | 0.032 | 0.019 | 0.010 | 0.006 |
| 0.36 | 0.000 | 0.000 | 0.000 | 0.000 | 0.000 | 0.000 | 0.000 |
| 0.56 | 0.000 | 0.000 | 0.000 | 0.000 | 0.000 | 0.000 | 0.000 |
| 0.76 | 0.000 | 0.000 | 0.000 | 0.000 | 0.000 | 0.000 | 0.000 |
| 0.96 | 0.000 | 0.000 | 0.000 | 0.000 | 0.000 | 0.000 | 0.000 |
| 1.16 | 0.000 | 0.000 | 0.000 | 0.000 | 0.000 | 0.000 | 0.000 |
| 1.36 | 0.000 | 0.000 | 0.000 | 0.000 | 0.000 | 0.000 | 0.000 |
| 1.56 | 0.000 | 0.000 | 0.000 | 0.000 | 0.000 | 0.000 | 0.000 |
| 1.76 | 0.011 | 0.035 | 0.035 | 0.008 | 0.000 | 0.000 | 0.000 |
| 1.96 | 0.109 | 0.355 | 0.358 | 0.086 | 0.005 | 0.003 | 0.001 |
| 2.16 | 0.021 | 0.069 | 0.070 | 0.017 | 0.001 | 0.001 | 0.000 |
| 2.36 | 0.000 | 0.000 | 0.000 | 0.000 | 0.000 | 0.000 | 0.000 |
| 2.56 | 0.000 | 0.000 | 0.000 | 0.000 | 0.000 | 0.000 | 0.000 |
| 2.76 | 0.040 | 0.033 | 0.055 | 0.093 | 0.123 | 0.137 | 0.081 |
| 2.96 | 0.868 | 0.702 | 0.652 | 1.216 | 1.828 | 2.122 | 1.499 |
| 3.16 | 0.672 | 0.566 | 0.541 | 0.929 | 1.158 | 1.255 | 0.971 |
| 3.36 | 0.449 | 0.379 | 0.303 | 0.309 | 0.190 | 0.141 | 0.084 |
| 3.56 | 0.786 | 0.629 | 0.658 | 1.192 | 1.757 | 1.994 | 1.388 |
| 3.76 | 1.243 | 0.994 | 0.867 | 1.661 | 2.405 | 2.751 | 2.194 |
| 3.96 | 0.071 | 0.058 | 0.054 | 0.122 | 0.190 | 0.209 | 0.165 |
| 4.16 | 0.000 | 0.000 | 0.000 | 0.000 | 0.000 | 0.000 | 0.000 |
| 4.36 | 0.000 | 0.000 | 0.000 | 0.000 | 0.000 | 0.000 | 0.000 |

### The (001) face

The slab has 45 atoms in 1 repeat of the crystal, and as cut is 13.7 Å thick. No thicker one was run in DFT.

This is VASP's electrostatic energy of an electron, averaged over planes, on the slab's own zero. Each pair is a height above the slab's middle in Å and the energy in eV.

```
−13.70 2.611; −13.20 2.611; −12.70 2.611; −12.20 2.611; −11.70 2.611; −11.20 2.611; −10.70 2.611; −10.20 2.611; −9.70 2.611; −9.20 2.609; −8.70 2.602; −8.20 2.560; −7.70 2.344; −7.20 1.629; −6.70 1.430; −6.20 1.612; −5.70 0.420; −5.20 −2.884; −4.70 −3.022; −4.20 −0.392; −3.70 −1.744; −3.20 −6.571; −2.70 −6.372; −2.20 −1.460; −1.70 −1.429; −1.20 −5.258; −0.70 −4.969; −0.20 −1.014; 0.30 −2.539; 0.80 −6.826; 1.30 −6.008; 1.80 −1.025; 2.30 −1.747; 2.80 −5.141; 3.30 −4.679; 3.80 −0.783; 4.30 −1.594; 4.80 −5.586; 5.30 −4.811; 5.80 −0.199; 6.30 0.622; 6.80 0.300; 7.30 0.909; 7.80 2.265; 8.30 2.557; 8.80 2.616; 9.30 2.626; 9.80 2.629; 10.30 2.629; 10.80 2.629; 11.30 2.629; 11.80 2.629; 12.30 2.629; 12.80 2.629; 13.30 2.629; 13.80 2.629
```

The vacuum level, read 1.5 Å from the cell's edge, is 2.611 eV below the slab and 2.629 above it. It changes by 0.000 eV over the next 0.7 Å inward.

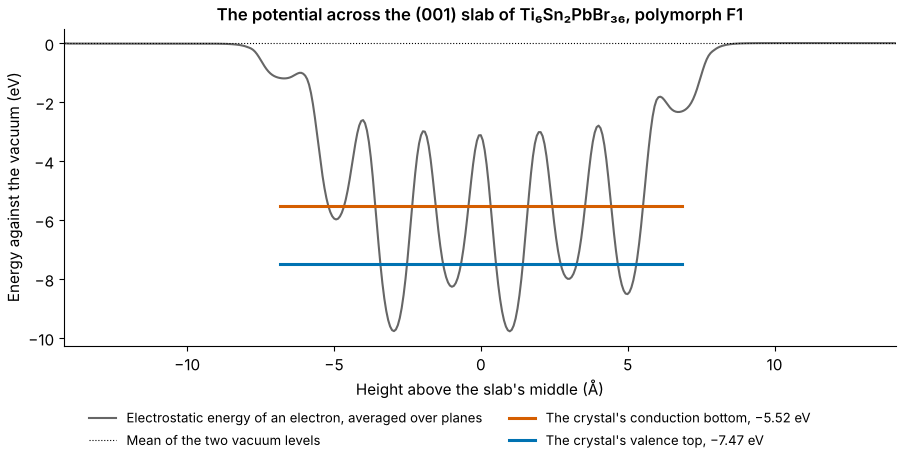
The potential across the (001) slab in r²SCAN+rVV10, with the crystal's band edges placed on it.

VASP printed the potential at each atom's core, and the levels at the k-points of the slab's highest filled one and its lowest empty one:

```
 average (electrostatic) potential at core
       1-113.7199       2-113.7195       3-113.6907       4-113.6969       5-113.7177
       6-113.7165       7 -73.3913       8 -73.4016       9 -73.4022      10 -73.4902
      11 -73.4115      12 -73.4070      13 -73.4570      14 -73.4635      15 -73.4252
      16 -73.4422      17 -73.3930      18 -73.4323      19 -73.3920      20 -73.4941
      21 -73.4051      22 -73.5024      23 -73.4052      24 -73.4873      25 -73.4118
      26 -73.4864      27 -73.4749      28 -73.4149      29 -73.4039      30 -73.4214
      31 -73.4368      32 -73.4438      33 -73.4646      34 -73.4001      35 -73.4112
      36 -73.3999      37 -73.4018      38 -73.3850      39 -73.4073      40 -73.4590
      41 -73.3847      42 -73.4045      43 -90.4206      44 -90.4123      45 -65.3417

 k-point     1 :       0.0000    0.0000    0.0000
  band No.  band energies     occupation 
    182      -4.9676      2.00000
    183      -4.9231      2.00000
    184      -4.9025      2.00000
    185      -2.8989      0.00000
    186      -1.9101      0.00000
    187      -1.8982      0.00000

 k-point     3 :       0.0000    0.5000    0.0000
  band No.  band energies     occupation 
    182      -4.9761      2.00000
    183      -4.9565      2.00000
    184      -4.9323      2.00000
    185      -2.9060      0.00000
    186      -1.9483      0.00000
    187      -1.8921      0.00000
```

The potential at each atom's core, in eV, is compared with that at the same site of the crystal. The atoms marked as inner give the shift between the two zeros, and the others show how far the face's influence reaches.

| Atom | Height (Å) | In the slab | In the crystal | Shift | Inner |
| --- | --- | --- | --- | --- | --- |
| Br 7 | −6.84 | −73.391 | −69.767 | −3.624 |  |
| Br 9 | −4.98 | −73.402 | −69.763 | −3.639 |  |
| Ti 1 | −4.96 | −113.720 | −110.045 | −3.675 |  |
| Br 8 | −4.96 | −73.402 | −69.773 | −3.629 |  |
| Br 10 | −4.94 | −73.490 | −69.840 | −3.650 |  |
| Br 11 | −4.89 | −73.412 | −69.791 | −3.620 |  |
| Br 12 | −3.06 | −73.407 | −69.766 | −3.641 | yes |
| Br 13 | −3.01 | −73.457 | −69.826 | −3.631 | yes |
| Br 14 | −3.00 | −73.463 | −69.860 | −3.603 | yes |
| Ti 2 | −2.96 | −113.719 | −110.058 | −3.661 | yes |
| Sn 43 | −2.96 | −90.421 | −86.762 | −3.658 | yes |
| Br 15 | −2.95 | −73.425 | −69.786 | −3.640 | yes |
| Br 16 | −2.93 | −73.442 | −69.796 | −3.646 | yes |
| Br 17 | −2.88 | −73.393 | −69.756 | −3.637 | yes |
| Br 18 | −1.08 | −73.432 | −69.784 | −3.649 | yes |
| Br 19 | −0.99 | −73.392 | −69.755 | −3.636 | yes |
| Br 20 | −0.99 | −73.494 | −69.849 | −3.645 | yes |
| Ti 3 | −0.98 | −113.691 | −110.036 | −3.655 | yes |
| Br 21 | −0.98 | −73.405 | −69.760 | −3.645 | yes |
| Br 22 | −0.93 | −73.502 | −69.840 | −3.662 | yes |
| Br 23 | −0.91 | −73.405 | −69.767 | −3.638 | yes |
| Br 24 | 0.90 | −73.487 | −69.812 | −3.675 | yes |
| Br 25 | 0.90 | −73.412 | −69.764 | −3.647 | yes |
| Br 26 | 0.93 | −73.486 | −69.844 | −3.642 | yes |
| Br 27 | 0.98 | −73.475 | −69.834 | −3.641 | yes |
| Sn 44 | 1.00 | −90.412 | −86.763 | −3.649 | yes |
| Ti 4 | 1.00 | −113.697 | −110.048 | −3.649 | yes |
| Br 28 | 1.02 | −73.415 | −69.772 | −3.643 | yes |
| Br 29 | 1.04 | −73.404 | −69.769 | −3.635 | yes |
| Br 30 | 2.87 | −73.421 | −69.787 | −3.635 | yes |
| Br 31 | 2.96 | −73.437 | −69.808 | −3.629 | yes |
| Pb 45 | 2.98 | −65.342 | −61.683 | −3.659 | yes |
| Br 32 | 2.99 | −73.444 | −69.813 | −3.631 | yes |
| Br 33 | 3.01 | −73.465 | −69.837 | −3.628 | yes |
| Br 34 | 3.06 | −73.400 | −69.761 | −3.639 | yes |
| Br 35 | 3.07 | −73.411 | −69.772 | −3.639 | yes |
| Br 37 | 4.95 | −73.402 | −69.763 | −3.639 |  |
| Ti 5 | 4.95 | −113.718 | −110.039 | −3.678 |  |
| Br 36 | 4.97 | −73.400 | −69.758 | −3.642 |  |
| Ti 6 | 4.98 | −113.716 | −110.047 | −3.670 |  |
| Br 38 | 4.99 | −73.385 | −69.763 | −3.622 |  |
| Br 39 | 5.02 | −73.407 | −69.790 | −3.617 |  |
| Br 40 | 5.10 | −73.459 | −69.815 | −3.644 |  |
| Br 41 | 6.83 | −73.385 | −69.754 | −3.630 |  |
| Br 42 | 6.86 | −73.404 | −69.785 | −3.620 |  |

The 30 inner atoms' mean shift is −3.643 eV, with a scatter of 0.013 about a slope that, if it went on, would drop 0.00 eV from the middle to a side.

So the crystal's valence top lies at −1.212 + (−3.643) = −4.855 eV on the slab's zero. The ionisation energy is 2.620 − (−4.855) = 7.475 eV, as the mean of 7.47 below and 7.48 above. The electron affinity is that less the gap, 7.475 − 1.951 = 5.524 eV.

To test the mesh, the slab's starting geometry is run on 2×2×1 and on 3×3×1. The cores' potentials and the planar averages, on each in turn:

```
 average (electrostatic) potential at core
       1-113.7593       2-113.7334       3-113.6971       4-113.7040       5-113.7605
       6-113.7529       7 -73.3716       8 -73.3945       9 -73.4146      10 -73.4801
      11 -73.3979      12 -73.4231      13 -73.4682      14 -73.4772      15 -73.4336
      16 -73.4530      17 -73.3988      18 -73.4426      19 -73.3995      20 -73.5041
      21 -73.4126      22 -73.5110      23 -73.4135      24 -73.5014      25 -73.4194
      26 -73.4976      27 -73.4846      28 -73.4226      29 -73.4121      30 -73.4297
      31 -73.4443      32 -73.4454      33 -73.4732      34 -73.4133      35 -73.4143
      36 -73.4168      37 -73.4098      38 -73.3962      39 -73.4146      40 -73.4529
      41 -73.3658      42 -73.3861      43 -90.4306      44 -90.4219      45 -65.3469

−12.70 2.618; −11.20 2.617; −9.70 2.617; −8.20 2.565; −6.70 1.438; −5.20 −2.882; −3.70 −1.753; −2.20 −1.470; −0.70 −4.979; 0.80 −6.834; 2.30 −1.756; 3.80 −0.806; 5.30 −4.777; 6.80 0.307; 8.30 2.561; 9.80 2.634; 11.30 2.634; 12.80 2.634

 average (electrostatic) potential at core
       1-113.7600       2-113.7341       3-113.6978       4-113.7047       5-113.7612
       6-113.7536       7 -73.3724       8 -73.3954       9 -73.4156      10 -73.4813
      11 -73.3985      12 -73.4240      13 -73.4691      14 -73.4783      15 -73.4343
      16 -73.4538      17 -73.3995      18 -73.4433      19 -73.4002      20 -73.5053
      21 -73.4132      22 -73.5119      23 -73.4142      24 -73.5025      25 -73.4201
      26 -73.4986      27 -73.4857      28 -73.4233      29 -73.4127      30 -73.4303
      31 -73.4454      32 -73.4464      33 -73.4746      34 -73.4142      35 -73.4151
      36 -73.4176      37 -73.4106      38 -73.3971      39 -73.4155      40 -73.4539
      41 -73.3666      42 -73.3870      43 -90.4311      44 -90.4229      45 -65.3478

−12.70 2.620; −11.20 2.619; −9.70 2.617; −8.20 2.565; −6.70 1.438; −5.20 −2.883; −3.70 −1.754; −2.20 −1.470; −0.70 −4.979; 0.80 −6.835; 2.30 −1.756; 3.80 −0.807; 5.30 −4.778; 6.80 0.306; 8.30 2.560; 9.80 2.634; 11.30 2.635; 12.80 2.636
```

The vacuum level less the inner cores' mean is 2.626 − (−78.334) = 80.960 eV on the first, and 2.628 − (−78.335) = 80.963 on the second.

At each point of the relaxation the driver returned the mean vacuum level and the held cores' mean potential, in eV.

| Point | Vacuum | Cores | Difference |
| --- | --- | --- | --- |
| 1 | 2.626 | −78.334 | 80.960 |
| 2 | 2.620 | −78.325 | 80.945 |

For both energies the error in eV is 0.013 for the inner cores' scatter, 0.002 for the field inside, 0.015 for the last step of the relaxation and 0.003 for the mesh, which combine as √(0.013² + 0.002² + 0.015² + 0.003²) = 0.020. The slab's highest filled level lies 0.05 eV below the crystal's valence top. Within the atoms' spheres it is 99% Br p, with 13% on the 33% of the atoms that lie within 2.5 Å of the outermost. The slab's lowest empty level lies 0.00 eV below the crystal's conduction bottom. Within the atoms' spheres it is 63% Br p and 31% Pb s, with 17% on the 33% of the atoms that lie within 2.5 Å of the outermost.

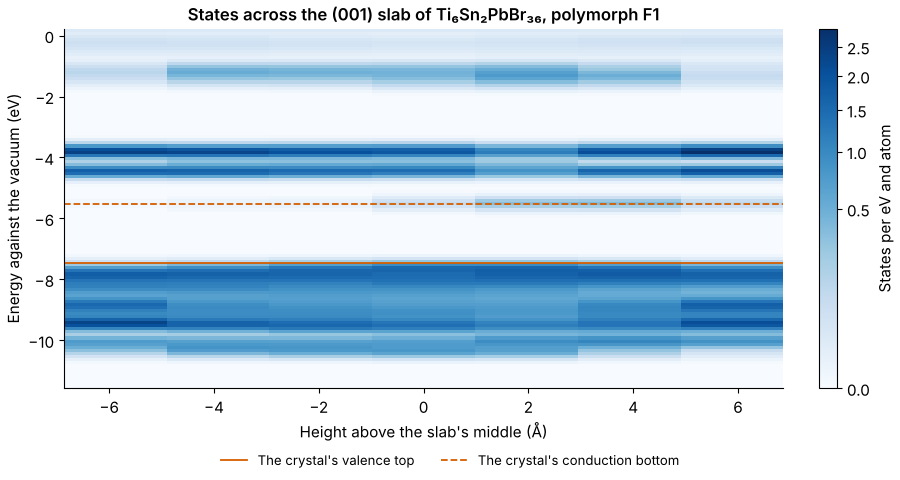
The density of states in slices across the (001) slab in r²SCAN+rVV10, counting only what lies within the atoms' spheres, with each atom shared between its two nearest slices. It comes from a 2×2×1 mesh with each level broadened by a Gaussian of 0.1 eV, so edges are blurred and a wide band can show false dips. The colour scale is stretched at its low end, so that faint states show.

These are the states per eV and atom near the edges, by slices of height in Å. Energies are in eV from the crystal's valence top.

| Energy | −6.9 to −4.9 | −4.9 to −2.9 | −2.9 to −1.0 | −1.0 to 1.0 | 1.0 to 2.9 | 2.9 to 4.9 | 4.9 to 6.9 |
| --- | --- | --- | --- | --- | --- | --- | --- |
| −2.45 | 0.454 | 0.407 | 0.397 | 0.490 | 0.748 | 0.848 | 0.667 |
| −2.25 | 0.357 | 0.474 | 0.634 | 0.623 | 0.520 | 0.550 | 0.497 |
| −2.05 | 2.017 | 1.642 | 1.565 | 1.405 | 1.172 | 1.320 | 1.899 |
| −1.85 | 1.653 | 1.243 | 1.155 | 1.018 | 0.845 | 1.143 | 1.564 |
| −1.65 | 0.992 | 0.942 | 0.948 | 0.898 | 0.781 | 1.014 | 1.076 |
| −1.45 | 1.412 | 0.966 | 0.875 | 0.796 | 0.749 | 1.063 | 1.626 |
| −1.25 | 1.250 | 0.798 | 0.727 | 0.658 | 0.649 | 0.825 | 1.331 |
| −1.05 | 0.650 | 0.666 | 0.711 | 0.682 | 0.625 | 0.546 | 0.538 |
| −0.85 | 0.947 | 0.958 | 0.871 | 0.855 | 0.780 | 0.621 | 0.516 |
| −0.65 | 1.166 | 1.158 | 1.107 | 1.238 | 1.234 | 1.134 | 1.069 |
| −0.45 | 1.650 | 1.555 | 1.511 | 1.454 | 1.581 | 1.651 | 1.597 |
| −0.25 | 1.346 | 1.438 | 1.583 | 1.609 | 1.721 | 1.695 | 1.414 |
| −0.05 | 0.262 | 0.410 | 0.681 | 0.935 | 0.944 | 0.705 | 0.424 |
| 0.15 | 0.007 | 0.013 | 0.025 | 0.037 | 0.037 | 0.025 | 0.013 |
| 0.35 | 0.000 | 0.000 | 0.000 | 0.000 | 0.000 | 0.000 | 0.000 |
| 0.55 | 0.000 | 0.000 | 0.000 | 0.000 | 0.000 | 0.000 | 0.000 |
| 0.75 | 0.000 | 0.000 | 0.000 | 0.000 | 0.000 | 0.000 | 0.000 |
| 0.95 | 0.000 | 0.000 | 0.000 | 0.000 | 0.000 | 0.000 | 0.000 |
| 1.15 | 0.000 | 0.000 | 0.000 | 0.000 | 0.000 | 0.000 | 0.000 |
| 1.35 | 0.000 | 0.000 | 0.000 | 0.000 | 0.000 | 0.000 | 0.000 |
| 1.55 | 0.000 | 0.000 | 0.000 | 0.000 | 0.000 | 0.000 | 0.000 |
| 1.75 | 0.000 | 0.000 | 0.001 | 0.009 | 0.039 | 0.043 | 0.013 |
| 1.95 | 0.001 | 0.003 | 0.005 | 0.082 | 0.341 | 0.376 | 0.115 |
| 2.15 | 0.000 | 0.000 | 0.001 | 0.014 | 0.057 | 0.063 | 0.019 |
| 2.35 | 0.000 | 0.000 | 0.000 | 0.000 | 0.000 | 0.000 | 0.000 |
| 2.55 | 0.000 | 0.000 | 0.000 | 0.000 | 0.000 | 0.000 | 0.000 |
| 2.75 | 0.085 | 0.098 | 0.085 | 0.071 | 0.044 | 0.059 | 0.078 |
| 2.95 | 1.451 | 1.465 | 1.268 | 1.145 | 0.694 | 1.279 | 1.713 |
| 3.15 | 0.945 | 0.968 | 0.954 | 0.999 | 0.617 | 0.849 | 1.089 |
| 3.35 | 0.173 | 0.309 | 0.324 | 0.333 | 0.245 | 0.104 | 0.076 |
| 3.55 | 1.277 | 1.320 | 1.188 | 1.073 | 0.671 | 1.140 | 1.539 |
| 3.75 | 2.081 | 1.903 | 1.734 | 1.690 | 1.025 | 1.782 | 2.401 |
| 3.95 | 0.128 | 0.115 | 0.130 | 0.137 | 0.074 | 0.121 | 0.161 |
| 4.15 | 0.000 | 0.000 | 0.000 | 0.000 | 0.000 | 0.000 | 0.000 |
| 4.35 | 0.000 | 0.000 | 0.000 | 0.000 | 0.000 | 0.000 | 0.000 |

### The hybrid's correction

A semilocal functional usually puts a crystal's filled levels too high and its gap too narrow. The effect of the hybrid HSE06 is found on a thin slab of 45 atoms cut on (011) and relaxed in PET-MAD, and on the crystal. Each is run in both functionals at one geometry, cutoff (500 eV) and mesh, so that those errors cancel. The slab gives the move of the valence top against the vacuum, and the crystal the change of the gap.

The thin slab in r²SCAN+rVV10, with its cycles, its levels at the two edges and its planar average:

```
       N       E                     dE             d eps       ncg     rms          rms(c)
DAV:   1    -0.711748311142E+03   -0.71175E+03   -0.66113E+00   735   0.133E+01    0.281E+00
DAV:   2    -0.711605996167E+03    0.14231E+00   -0.71731E-01   855   0.601E+00    0.121E+00
DAV:   3    -0.711595286029E+03    0.10710E-01   -0.11878E-01   855   0.222E+00    0.937E-01
DAV:   4    -0.711584563242E+03    0.10723E-01   -0.10716E-01   825   0.245E+00    0.478E-01
DAV:   5    -0.711589840115E+03   -0.52769E-02   -0.35305E-02   810   0.830E-01    0.492E-01
DAV:   6    -0.711590182092E+03   -0.34198E-03   -0.38400E-03   885   0.296E-01    0.498E-01
DAV:   7    -0.711589710177E+03    0.47192E-03   -0.29472E-04   735   0.143E-01    0.423E-01
DAV:   8    -0.711588964056E+03    0.74612E-03   -0.71868E-03   780   0.567E-01    0.172E-01
DAV:   9    -0.711589046033E+03   -0.81977E-04   -0.10041E-03   840   0.186E-01    0.122E-01
DAV:  10    -0.711588959491E+03    0.86542E-04   -0.25555E-04   720   0.105E-01    0.843E-02
DAV:  11    -0.711588982152E+03   -0.22661E-04   -0.15628E-04   720   0.753E-02    0.548E-02
DAV:  12    -0.711589054701E+03   -0.72549E-04   -0.13204E-04   540   0.489E-02    0.309E-02
DAV:  13    -0.711589167461E+03   -0.11276E-03   -0.13022E-04   645   0.681E-02    0.112E-02
DAV:  14    -0.711589198800E+03   -0.31339E-04   -0.52064E-05   390   0.403E-02    0.183E-02
DAV:  15    -0.711589202348E+03   -0.35480E-05   -0.13283E-05   315   0.524E-02
   1 F= -.71158920E+03 E0= -.71158920E+03  d E =-.206248E-25

 k-point     1 :       0.0000    0.0000    0.0000
  band No.  band energies     occupation 
    182      -5.3630      2.00000
    183      -5.3350      2.00000
    184      -5.3079      2.00000
    185      -3.2278      0.00000
    186      -2.2772      0.00000
    187      -2.2501      0.00000

−11.07 2.298; −10.57 2.298; −10.07 2.298; −9.57 2.298; −9.07 2.298; −8.57 2.298; −8.07 2.298; −7.57 2.297; −7.07 2.295; −6.57 2.287; −6.07 2.245; −5.57 2.021; −5.07 0.828; −4.57 −2.183; −4.07 −2.756; −3.57 −1.167; −3.07 −1.212; −2.57 −1.378; −2.07 −5.012; −1.57 −7.734; −1.07 −5.687; −0.57 −1.307; −0.07 −1.161; 0.43 −1.279; 0.93 −5.260; 1.43 −7.728; 1.93 −5.428; 2.43 −1.488; 2.93 −1.300; 3.43 −1.007; 3.93 −2.636; 4.43 −2.444; 4.93 0.234; 5.43 1.897; 5.93 2.207; 6.43 2.266; 6.93 2.277; 7.43 2.279; 7.93 2.279; 8.43 2.279; 8.93 2.279; 9.43 2.279; 9.93 2.279; 10.43 2.279; 10.93 2.279
```

The crystal in r²SCAN+rVV10:

```
       N       E                     dE             d eps       ncg     rms          rms(c)
DAV:   1    -0.714569177785E+03   -0.71457E+03   -0.64918E+00  1440   0.161E+01    0.475E+00
DAV:   2    -0.714480353414E+03    0.88824E-01   -0.18697E+00  1740   0.161E+01    0.497E+00
DAV:   3    -0.713957554546E+03    0.52280E+00   -0.35350E-01  1620   0.891E+00    0.849E-01
DAV:   4    -0.713981352841E+03   -0.23798E-01   -0.11275E-01  1725   0.166E+00    0.320E-01
DAV:   5    -0.713980851696E+03    0.50114E-03   -0.18874E-02  1755   0.955E-01    0.274E-01
DAV:   6    -0.713980651554E+03    0.20014E-03   -0.15598E-03  1725   0.251E-01    0.181E-01
DAV:   7    -0.713980266999E+03    0.38455E-03   -0.12346E-03  1680   0.206E-01    0.872E-02
DAV:   8    -0.713980327983E+03   -0.60984E-04   -0.17031E-04  1260   0.150E-01    0.234E-02
DAV:   9    -0.713980300779E+03    0.27204E-04   -0.11550E-04  1245   0.519E-02    0.109E-02
DAV:  10    -0.713980305590E+03   -0.48108E-05   -0.67762E-06   630   0.396E-02
   1 F= -.71398031E+03 E0= -.71398031E+03  d E =-.126951E-92

 k-point     1 :       0.0000    0.0000    0.0000
  band No.  band energies     occupation 
    182      -1.2499      2.00000
    183      -1.2455      2.00000
    184      -1.2309      2.00000
    185       0.7444      0.00000
    186       1.7191      0.00000
    187       1.7407      0.00000
```

The thin slab in HSE06, with its cycles, its levels at the two edges and its planar average:

```
       N       E                     dE             d eps       ncg     rms          rms(c)
DAV:   1    -0.216650485372E+03   -0.21665E+03   -0.85078E+00   810   0.292E+01    0.642E+00
DAV:   2    -0.215339033853E+03    0.13115E+01   -0.18272E+00   810   0.872E+00    0.273E+00
DAV:   3    -0.215574073226E+03   -0.23504E+00   -0.15540E+00   900   0.815E+00    0.291E+00
DAV:   4    -0.215614687730E+03   -0.40615E-01   -0.87082E-01   840   0.973E+00    0.280E+00
DAV:   5    -0.215796737569E+03   -0.18205E+00   -0.51266E-01   780   0.284E+00    0.351E+00
DAV:   6    -0.215338556005E+03    0.45818E+00   -0.21787E-01   840   0.445E+00    0.104E+00
DAV:   7    -0.215418171218E+03   -0.79615E-01   -0.22918E-01   900   0.241E+00    0.633E-01
DAV:   8    -0.215432928120E+03   -0.14757E-01   -0.29911E-02   780   0.479E-01    0.611E-01
DAV:   9    -0.215428067322E+03    0.48608E-02   -0.23453E-03   900   0.237E-01    0.503E-01
DAV:  10    -0.215422765474E+03    0.53018E-02   -0.31338E-03   840   0.435E-01    0.225E-01
DAV:  11    -0.215423118181E+03   -0.35271E-03   -0.35451E-03   930   0.352E-01    0.145E-02
DAV:  12    -0.215424119845E+03   -0.10017E-02   -0.98398E-04   870   0.163E-01    0.115E-01
DAV:  13    -0.215424160348E+03   -0.40503E-04   -0.61113E-05   810   0.353E-02    0.127E-01
DAV:  14    -0.215423730629E+03    0.42972E-03   -0.21599E-04   840   0.123E-01    0.567E-02
DAV:  15    -0.215423770741E+03   -0.40112E-04   -0.35562E-04   900   0.116E-01    0.214E-02
DAV:  16    -0.215423851040E+03   -0.80299E-04   -0.96096E-05   690   0.343E-02    0.423E-02
DAV:  17    -0.215423802337E+03    0.48703E-04   -0.10240E-05   450   0.344E-02    0.250E-02
DAV:  18    -0.215423796634E+03    0.57029E-05   -0.52214E-05   750   0.351E-02    0.239E-03
DAV:  19    -0.215423823215E+03   -0.26581E-04   -0.50958E-06   480   0.192E-02    0.881E-03
DAV:  20    -0.215423848787E+03   -0.25572E-04   -0.19713E-05   540   0.149E-02    0.157E-02
DAV:  21    -0.215423858280E+03   -0.94926E-05   -0.29690E-06   360   0.116E-02    0.162E-02
DAV:  22    -0.215423859599E+03   -0.13196E-05   -0.25336E-06   420   0.225E-02
   1 F= -.21542386E+03 E0= -.21542386E+03  d E =-.235672E-47

 k-point     1 :       0.0000    0.0000    0.0000
  band No.  band energies     occupation 
    182      -5.8432      2.00000
    183      -5.8131      2.00000
    184      -5.7760      2.00000
    185      -2.9300      0.00000
    186      -1.8645      0.00000
    187      -1.8253      0.00000

−11.07 2.308; −10.57 2.308; −10.07 2.308; −9.57 2.308; −9.07 2.308; −8.57 2.308; −8.07 2.308; −7.57 2.308; −7.07 2.306; −6.57 2.298; −6.07 2.255; −5.57 2.029; −5.07 0.833; −4.57 −2.184; −4.07 −2.765; −3.57 −1.189; −3.07 −1.249; −2.57 −1.412; −2.07 −5.035; −1.57 −7.758; −1.07 −5.711; −0.57 −1.333; −0.07 −1.186; 0.43 −1.303; 0.93 −5.282; 1.43 −7.750; 1.93 −5.445; 2.43 −1.509; 2.93 −1.324; 3.43 −1.019; 3.93 −2.640; 4.43 −2.442; 4.93 0.243; 5.43 1.909; 5.93 2.223; 6.43 2.283; 6.93 2.295; 7.43 2.297; 7.93 2.298; 8.43 2.298; 8.93 2.298; 9.43 2.298; 9.93 2.298; 10.43 2.298; 10.93 2.298
```

The crystal in HSE06:

```
       N       E                     dE             d eps       ncg     rms          rms(c)
DAV:   1    -0.215914657226E+03   -0.21591E+03   -0.82946E+00  1620   0.289E+01    0.602E+00
DAV:   2    -0.214825425044E+03    0.10892E+01   -0.17061E+00  1710   0.859E+00    0.255E+00
DAV:   3    -0.215014387779E+03   -0.18896E+00   -0.11176E+00  1770   0.752E+00    0.260E+00
DAV:   4    -0.215191036474E+03   -0.17665E+00   -0.86837E-01  1680   0.105E+01    0.326E+00
DAV:   5    -0.215231338454E+03   -0.40302E-01   -0.41953E-01  1410   0.250E+00    0.346E+00
DAV:   6    -0.214805979538E+03    0.42536E+00   -0.19891E-01  1710   0.475E+00    0.973E-01
DAV:   7    -0.214882808510E+03   -0.76829E-01   -0.17025E-01  1740   0.195E+00    0.433E-01
DAV:   8    -0.214903980027E+03   -0.21172E-01   -0.30094E-02  1770   0.750E-01    0.619E-01
DAV:   9    -0.214895921080E+03    0.80589E-02   -0.15942E-03  1710   0.328E-01    0.439E-01
DAV:  10    -0.214891330381E+03    0.45907E-02   -0.66718E-03  1680   0.690E-01    0.375E-02
DAV:  11    -0.214893671431E+03   -0.23411E-02   -0.35521E-03  1800   0.272E-01    0.127E-01
DAV:  12    -0.214893661467E+03    0.99635E-05   -0.15007E-04  1620   0.388E-02    0.131E-01
DAV:  13    -0.214893405854E+03    0.25561E-03   -0.32172E-05  1290   0.551E-02    0.101E-01
DAV:  14    -0.214893162209E+03    0.24364E-03   -0.32049E-04  1680   0.126E-01    0.225E-02
DAV:  15    -0.214893246205E+03   -0.83996E-04   -0.12151E-04  1440   0.518E-02    0.103E-02
DAV:  16    -0.214893250518E+03   -0.43127E-05   -0.12427E-05   900   0.185E-02
   1 F= -.21489325E+03 E0= -.21489325E+03  d E =-.513696E-73

 k-point     1 :       0.0000    0.0000    0.0000
  band No.  band energies     occupation 
    182      -1.6834      2.00000
    183      -1.6704      2.00000
    184      -1.6588      2.00000
    185       1.0818      0.00000
    186       2.1775      0.00000
    187       2.2005      0.00000
```

| eV | r²SCAN+rVV10 | HSE06 |
| --- | --- | --- |
| Slab (1×1×1): vacuum level | 2.288 | 2.303 |
| Slab: highest filled level | −5.308 | −5.776 |
| Slab: their difference | 7.596 | 8.079 |
| Crystal (2×1×1): highest filled level | −1.231 | −1.659 |
| Crystal: lowest empty level | 0.744 | 1.082 |
| Crystal: gap on that mesh | 1.975 | 2.741 |

HSE06 changes the ionisation energy by 8.079 − 7.596 = +0.483 eV, and the gap by +0.766 eV, to 2.72. The electron affinity therefore changes by −0.283 eV. These changes are applied to every face, which assumes that the thin slab's levels respond as the crystal's do. As a test, the thin slab's own gap goes from 2.080 to 2.846 eV, a change that differs from the crystal's by 0.000 eV. That is taken as the error of the shift, though it tests the gap and not the valence top alone.

### The alignment

| Face | Ionisation energy, r²SCAN+rVV10 (eV) | Electron affinity (eV) | Ionisation energy, shifted by HSE06 (eV) | Electron affinity (eV) |
| --- | --- | --- | --- | --- |
| (211) | 7.50 | 5.55 | 7.98 | 5.26 |
| (010) | 7.49 | 5.54 | 7.98 | 5.26 |
| (001) | 7.47 | 5.52 | 7.96 | 5.24 |

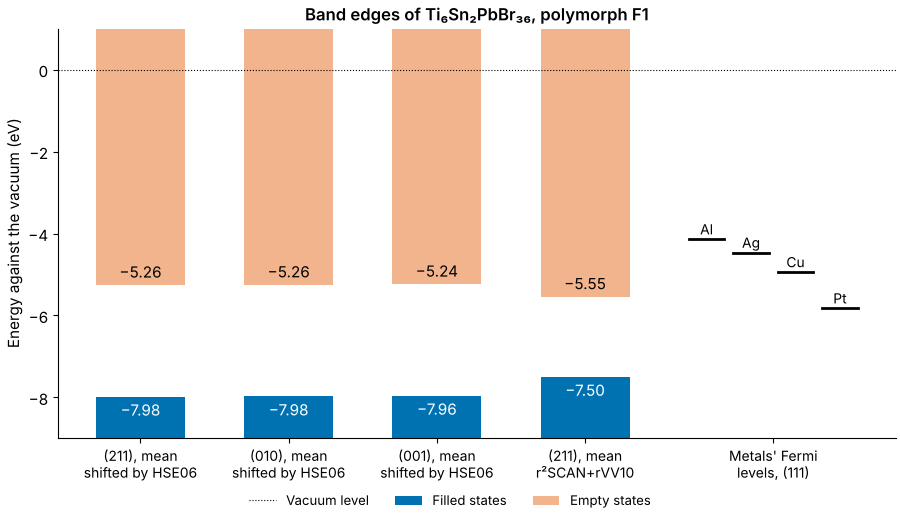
The band edges against the vacuum, face by face, beside the Fermi levels of metals as calculated in r²SCAN+rVV10. A mean is that of a slab's two unlike sides.

In r²SCAN+rVV10 the (211) slab has no state as much as 0.15 eV inside the crystal's gap, on its k-mesh.

By the Schottky–Mott rule a metal of work function Φ has a barrier of Φ less the affinity for electrons, and of the ionisation energy less Φ for holes. A negative barrier means that carriers spill in. Real interfaces have states of their own, which draw the barriers toward a common value. The metals' work functions come from (111) slabs, calculated in r²SCAN+rVV10 by the same method. For each, the Fermi level and the planar average were:

```
Al, 9 layers, 20×20×1 mesh

 E-fermi :   4.0038     XC(G=0):  -7.6679     alpha+bet : -9.9940

−14.64 8.146; −13.14 8.146; −11.64 8.032; −10.14 3.371; −8.64 −3.695; −7.14 −11.490; −5.64 3.044; −4.14 −6.661; −2.64 −9.401; −1.14 3.188; 0.36 −9.142; 1.86 −6.858; 3.36 3.047; 4.86 −11.383; 6.36 −4.547; 7.86 2.814; 9.36 −13.411; 10.86 7.278; 12.36 8.130; 13.86 8.147; 15.36 8.145
```

So Al has 8.146 − (4.004) = 4.14 eV.

```
Ag, 9 layers, 20×20×1 mesh

 E-fermi :   3.0705     XC(G=0):  -8.9833     alpha+bet : -6.3007

−15.12 7.538; −13.62 7.537; −12.12 7.489; −10.62 5.384; −9.12 −10.134; −7.62 −4.396; −6.12 2.654; −4.62 −13.264; −3.12 0.235; −1.62 −0.237; −0.12 −13.071; 1.38 2.918; 2.88 −5.026; 4.38 −9.917; 5.88 3.656; 7.38 −9.875; 8.88 −4.741; 10.38 3.585; 11.88 7.450; 13.38 7.536; 14.88 7.538
```

So Ag has 7.538 − (3.070) = 4.47 eV.

```
Cu, 10 layers, 22×22×1 mesh

 E-fermi :   1.7365     XC(G=0):  -9.4817     alpha+bet : -7.3724

−14.81 6.679; −13.31 6.674; −11.81 6.627; −10.31 4.255; −8.81 −5.879; −7.31 −8.695; −5.81 −1.137; −4.31 0.255; −2.81 −7.567; −1.31 −7.301; 0.19 0.661; 1.69 −1.623; 3.19 −9.003; 4.69 −5.147; 6.19 1.355; 7.69 −3.765; 9.19 −9.046; 10.69 5.743; 12.19 6.656; 13.69 6.675; 15.19 6.680
```

So Cu has 6.679 − (1.736) = 4.94 eV.

```
Pt, 9 layers, 20×20×1 mesh

 E-fermi :   4.3449     XC(G=0): -10.1580     alpha+bet : -9.2344

−14.69 10.172; −13.19 10.170; −11.69 10.127; −10.19 6.765; −8.69 −10.223; −7.19 −10.721; −5.69 3.965; −4.19 −12.144; −2.69 −10.215; −1.19 3.995; 0.31 −12.902; 1.81 −9.117; 3.31 3.831; 4.81 −13.684; 6.31 −8.427; 7.81 4.113; 9.31 −14.334; 10.81 9.616; 12.31 10.164; 13.81 10.171; 15.31 10.172
```

So Pt has 10.172 − (4.345) = 5.83 eV.

The barriers are those on (211), as the mean of its two sides, in the HSE06-shifted levels, whose ionisation energy is 7.98 eV and affinity 5.26 eV. Another face's differ as its edges do.

| Metal | Φ on (111) (eV) | Barrier for electrons (eV) | Barrier for holes (eV) |
| --- | --- | --- | --- |
| Al | 4.14 | −1.12 | 3.84 |
| Ag | 4.47 | −0.80 | 3.51 |
| Cu | 4.94 | −0.32 | 3.04 |
| Pt | 5.83 | 0.56 | 2.15 |

### Other orderings of this polymorph

#### F1-1

It stands for 25% of the weight at 300 K. For its crystal VASP printed:

```
 average (electrostatic) potential at core
       1-110.0446       2-110.0446       3-110.0480       4-110.0480       5-110.0448
       6-110.0448       7 -69.7870       8 -69.7765       9 -69.8138      10 -69.7765
      11 -69.7627      12 -69.7824      13 -69.7645      14 -69.7919      15 -69.8165
      16 -69.8163      17 -69.7826      18 -69.7644      19 -69.7765      20 -69.7870
      21 -69.7920      22 -69.7622      23 -69.7622      24 -69.7626      25 -69.7622
      26 -69.8137      27 -69.7919      28 -69.8138      29 -69.7765      30 -69.7627
      31 -69.7824      32 -69.7826      33 -69.8163      34 -69.7870      35 -69.7644
      36 -69.7645      37 -69.7626      38 -69.8165      39 -69.8137      40 -69.7920
      41 -69.7870      42 -69.7622      43 -86.7351      44 -86.7352      45 -61.6673

 k-point     3 :       0.0000    0.5000    0.0000
  band No.  band energies     occupation 
    182      -1.2598      2.00000
    183      -1.2248      2.00000
    184      -1.2155      2.00000
    185       0.7493      0.00000
    186       1.6696      0.00000
    187       1.7314      0.00000

 k-point     5 :       0.0000    0.5000    0.5000
  band No.  band energies     occupation 
    182      -1.3087      2.00000
    183      -1.3005      2.00000
    184      -1.2934      2.00000
    185       0.7418      0.00000
    186       1.6273      0.00000
    187       1.6990      0.00000
```

With the k-points of its band structure as well, its valence top is −1.216 eV, and its gap is 1.958 eV.

##### The (100) face of F1-1

The slab has 90 atoms in 2 repeats of the crystal, and as cut is 8.5 Å thick. No thicker one was run in DFT.

This is VASP's electrostatic energy of an electron, averaged over planes, on the slab's own zero. Each pair is a height above the slab's middle in Å and the energy in eV.

```
−11.10 3.003; −10.60 3.003; −10.10 3.003; −9.60 3.003; −9.10 3.003; −8.60 3.003; −8.10 3.002; −7.60 3.002; −7.10 3.000; −6.60 2.989; −6.10 2.937; −5.60 2.662; −5.10 1.289; −4.60 −4.448; −4.10 −6.996; −3.60 −5.009; −3.10 −3.139; −2.60 −3.540; −2.10 −3.709; −1.60 −6.936; −1.10 −5.931; −0.60 −0.151; −0.10 2.152; 0.40 1.402; 0.90 −4.084; 1.40 −6.994; 1.90 −5.349; 2.40 −3.111; 2.90 −3.573; 3.40 −3.435; 3.90 −6.811; 4.40 −6.114; 4.90 −0.522; 5.40 2.344; 5.90 2.877; 6.40 2.978; 6.90 2.997; 7.40 3.001; 7.90 3.002; 8.40 3.003; 8.90 3.003; 9.40 3.003; 9.90 3.003; 10.40 3.003; 10.90 3.003
```

The vacuum level, read 1.5 Å from the cell's edge, is 3.003 eV. It changes by 0.000 eV over the next 0.7 Å inward.

VASP printed the potential at each atom's core, and the levels at the k-points of the slab's highest filled one and its lowest empty one:

```
 average (electrostatic) potential at core
       1-113.3466       2-113.3466       3-113.3538       4-113.3538       5-113.3450
       6-113.3450       7-113.3450       8-113.3450       9-113.3538      10-113.3538
      11-113.3466      12-113.3466      13 -73.0476      14 -73.0476      15 -73.0780
      16 -73.0780      17 -73.0715      18 -73.0715      19 -73.0461      20 -73.0461
      21 -73.0417      22 -73.0417      23 -73.0463      24 -73.0463      25 -73.0372
      26 -73.0372      27 -73.0399      28 -73.0399      29 -73.0379      30 -73.0379
      31 -73.0497      32 -73.0497      33 -73.0496      34 -73.0496      35 -73.0481
      36 -73.0481      37 -73.0720      38 -73.0720      39 -73.0629      40 -73.0629
      41 -73.0686      42 -73.0686      43 -73.1102      44 -73.1102      45 -73.1177
      46 -73.1177      47 -73.1112      48 -73.1112      49 -73.1112      50 -73.1112
      51 -73.1177      52 -73.1177      53 -73.1102      54 -73.1102      55 -73.0686
      56 -73.0686      57 -73.0629      58 -73.0629      59 -73.0720      60 -73.0720
      61 -73.0481      62 -73.0481      63 -73.0496      64 -73.0496      65 -73.0497
      66 -73.0497      67 -73.0379      68 -73.0379      69 -73.0399      70 -73.0399
      71 -73.0372      72 -73.0372      73 -73.0463      74 -73.0463      75 -73.0417
      76 -73.0417      77 -73.0461      78 -73.0461      79 -73.0715      80 -73.0715
      81 -73.0780      82 -73.0780      83 -73.0476      84 -73.0476      85 -90.0346
      86 -90.0346      87 -90.0346      88 -90.0346      89 -64.9832      90 -64.9832

 k-point     1 :       0.0000    0.0000    0.0000
  band No.  band energies     occupation 
    366      -4.5908      2.00000
    367      -4.5830      2.00000
    368      -4.5789      2.00000
    369      -2.5367      0.00000
    370      -2.5316      0.00000
    371      -1.6041      0.00000
```

The potential at each atom's core, in eV, is compared with that at the same site of the crystal. The atoms marked as inner give the shift between the two zeros, and the others show how far the face's influence reaches.

| Atom | Height (Å) | In the slab | In the crystal | Shift | Inner |
| --- | --- | --- | --- | --- | --- |
| Br 13 | −4.28 | −73.048 | −69.792 | −3.256 |  |
| Br 14 | −4.28 | −73.048 | −69.792 | −3.256 |  |
| Br 17 | −4.21 | −73.072 | −69.814 | −3.258 |  |
| Br 18 | −4.21 | −73.072 | −69.814 | −3.258 |  |
| Br 15 | −4.21 | −73.078 | −69.817 | −3.261 |  |
| Br 16 | −4.21 | −73.078 | −69.816 | −3.262 |  |
| Br 23 | −4.14 | −73.046 | −69.787 | −3.259 |  |
| Br 24 | −4.14 | −73.046 | −69.787 | −3.259 |  |
| Br 19 | −4.13 | −73.046 | −69.782 | −3.264 |  |
| Br 20 | −4.13 | −73.046 | −69.783 | −3.263 |  |
| Br 21 | −4.13 | −73.042 | −69.776 | −3.265 |  |
| Br 22 | −4.13 | −73.042 | −69.776 | −3.265 |  |
| Br 25 | −4.10 | −73.037 | −69.762 | −3.275 |  |
| Br 26 | −4.10 | −73.037 | −69.762 | −3.275 |  |
| Br 27 | −4.09 | −73.040 | −69.763 | −3.277 |  |
| Br 28 | −4.09 | −73.040 | −69.763 | −3.277 |  |
| Br 29 | −4.09 | −73.038 | −69.764 | −3.273 |  |
| Br 30 | −4.09 | −73.038 | −69.764 | −3.273 |  |
| Ti 1 | −2.77 | −113.347 | −110.045 | −3.302 |  |
| Ti 2 | −2.77 | −113.347 | −110.045 | −3.302 |  |
| Ti 3 | −2.76 | −113.354 | −110.048 | −3.306 |  |
| Ti 4 | −2.76 | −113.354 | −110.048 | −3.306 |  |
| Ti 5 | −2.76 | −113.345 | −110.045 | −3.300 |  |
| Ti 6 | −2.76 | −113.345 | −110.045 | −3.300 |  |
| Sn 85 | −2.76 | −90.035 | −86.735 | −3.299 |  |
| Sn 86 | −2.76 | −90.035 | −86.735 | −3.299 |  |
| Pb 89 | −2.76 | −64.983 | −61.667 | −3.316 |  |
| Br 31 | −1.45 | −73.050 | −69.764 | −3.285 | yes |
| Br 32 | −1.45 | −73.050 | −69.764 | −3.285 | yes |
| Br 33 | −1.44 | −73.050 | −69.763 | −3.287 | yes |
| Br 34 | −1.44 | −73.050 | −69.763 | −3.287 | yes |
| Br 35 | −1.44 | −73.048 | −69.762 | −3.286 | yes |
| Br 36 | −1.44 | −73.048 | −69.762 | −3.286 | yes |
| Br 37 | −1.39 | −73.072 | −69.787 | −3.285 | yes |
| Br 38 | −1.39 | −73.072 | −69.787 | −3.285 | yes |
| Br 39 | −1.39 | −73.063 | −69.776 | −3.286 | yes |
| Br 40 | −1.39 | −73.063 | −69.776 | −3.286 | yes |
| Br 41 | −1.38 | −73.069 | −69.783 | −3.286 | yes |
| Br 42 | −1.38 | −73.069 | −69.782 | −3.286 | yes |
| Br 43 | −1.33 | −73.110 | −69.814 | −3.297 | yes |
| Br 44 | −1.33 | −73.110 | −69.814 | −3.296 | yes |
| Br 45 | −1.33 | −73.118 | −69.816 | −3.301 | yes |
| Br 46 | −1.33 | −73.118 | −69.817 | −3.301 | yes |
| Br 47 | −1.27 | −73.111 | −69.792 | −3.319 | yes |
| Br 48 | −1.27 | −73.111 | −69.792 | −3.319 | yes |
| Br 49 | 1.27 | −73.111 | −69.792 | −3.319 | yes |
| Br 50 | 1.27 | −73.111 | −69.792 | −3.319 | yes |
| Br 51 | 1.33 | −73.118 | −69.817 | −3.301 | yes |
| Br 52 | 1.33 | −73.118 | −69.816 | −3.301 | yes |
| Br 53 | 1.33 | −73.110 | −69.814 | −3.297 | yes |
| Br 54 | 1.33 | −73.110 | −69.814 | −3.296 | yes |
| Br 55 | 1.38 | −73.069 | −69.782 | −3.286 | yes |
| Br 56 | 1.38 | −73.069 | −69.783 | −3.286 | yes |
| Br 57 | 1.39 | −73.063 | −69.776 | −3.286 | yes |
| Br 58 | 1.39 | −73.063 | −69.776 | −3.286 | yes |
| Br 59 | 1.39 | −73.072 | −69.787 | −3.285 | yes |
| Br 60 | 1.39 | −73.072 | −69.787 | −3.285 | yes |
| Br 61 | 1.44 | −73.048 | −69.762 | −3.286 | yes |
| Br 62 | 1.44 | −73.048 | −69.762 | −3.286 | yes |
| Br 63 | 1.44 | −73.050 | −69.763 | −3.287 | yes |
| Br 64 | 1.44 | −73.050 | −69.763 | −3.287 | yes |
| Br 65 | 1.45 | −73.050 | −69.764 | −3.285 | yes |
| Br 66 | 1.45 | −73.050 | −69.764 | −3.285 | yes |
| Pb 90 | 2.76 | −64.983 | −61.667 | −3.316 |  |
| Sn 87 | 2.76 | −90.035 | −86.735 | −3.299 |  |
| Sn 88 | 2.76 | −90.035 | −86.735 | −3.299 |  |
| Ti 7 | 2.76 | −113.345 | −110.045 | −3.300 |  |
| Ti 8 | 2.76 | −113.345 | −110.045 | −3.300 |  |
| Ti 9 | 2.76 | −113.354 | −110.048 | −3.306 |  |
| Ti 10 | 2.76 | −113.354 | −110.048 | −3.306 |  |
| Ti 11 | 2.77 | −113.347 | −110.045 | −3.302 |  |
| Ti 12 | 2.77 | −113.347 | −110.045 | −3.302 |  |
| Br 67 | 4.09 | −73.038 | −69.764 | −3.273 |  |
| Br 68 | 4.09 | −73.038 | −69.764 | −3.273 |  |
| Br 69 | 4.09 | −73.040 | −69.763 | −3.277 |  |
| Br 70 | 4.09 | −73.040 | −69.763 | −3.277 |  |
| Br 71 | 4.10 | −73.037 | −69.762 | −3.275 |  |
| Br 72 | 4.10 | −73.037 | −69.762 | −3.275 |  |
| Br 75 | 4.13 | −73.042 | −69.776 | −3.265 |  |
| Br 76 | 4.13 | −73.042 | −69.776 | −3.265 |  |
| Br 77 | 4.13 | −73.046 | −69.783 | −3.263 |  |
| Br 78 | 4.13 | −73.046 | −69.782 | −3.264 |  |
| Br 73 | 4.14 | −73.046 | −69.787 | −3.259 |  |
| Br 74 | 4.14 | −73.046 | −69.787 | −3.259 |  |
| Br 81 | 4.21 | −73.078 | −69.816 | −3.262 |  |
| Br 82 | 4.21 | −73.078 | −69.817 | −3.261 |  |
| Br 79 | 4.21 | −73.072 | −69.814 | −3.258 |  |
| Br 80 | 4.21 | −73.072 | −69.814 | −3.258 |  |
| Br 83 | 4.28 | −73.048 | −69.792 | −3.256 |  |
| Br 84 | 4.28 | −73.048 | −69.792 | −3.256 |  |

The 36 inner atoms' mean shift is −3.293 eV, with a scatter of 0.011.

So the crystal's valence top lies at −1.216 + (−3.293) = −4.509 eV on the slab's zero. The ionisation energy is 3.003 − (−4.509) = 7.512 eV. The electron affinity is that less the gap, 7.512 − 1.958 = 5.554 eV.

At each point of the relaxation the driver returned the mean vacuum level and the held cores' mean potential, in eV.

| Point | Vacuum | Cores | Difference |
| --- | --- | --- | --- |
| 1 | 3.004 | −73.073 | 76.077 |
| 2 | 3.003 | −73.077 | 76.080 |

For both energies the error in eV is 0.011 for the inner cores' scatter and 0.003 for the last step of the relaxation, which combine as √(0.011² + 0.003²) = 0.011. The slab's highest filled level lies 0.07 eV below the crystal's valence top. Within the atoms' spheres it is 99% Br p, with 46% on the 60% of the atoms that lie within 2.5 Å of the outermost. The slab's lowest empty level lies 0.01 eV above the crystal's conduction bottom. Within the atoms' spheres it is 63% Br p, 31% Pb s and 2% Br s, with 66% on the 60% of the atoms that lie within 2.5 Å of the outermost.

These are the states per eV and atom near the edges, by slices of height in Å, for the upper half of the slab. Energies are in eV from the crystal's valence top.

| Energy | −1.4 to 1.4 | 1.4 to 4.3 |
| --- | --- | --- |
| −2.47 | 0.694 | 0.645 |
| −2.27 | 0.513 | 0.462 |
| −2.07 | 1.288 | 1.402 |
| −1.87 | 1.389 | 1.642 |
| −1.67 | 0.969 | 0.967 |
| −1.47 | 0.702 | 0.617 |
| −1.27 | 0.646 | 0.555 |
| −1.07 | 0.878 | 0.779 |
| −0.87 | 0.967 | 0.957 |
| −0.67 | 1.236 | 1.072 |
| −0.47 | 1.487 | 1.184 |
| −0.27 | 2.131 | 1.612 |
| −0.07 | 1.303 | 0.915 |
| 0.13 | 0.067 | 0.045 |
| 0.33 | 0.000 | 0.000 |
| 0.53 | 0.000 | 0.000 |
| 0.73 | 0.000 | 0.000 |
| 0.93 | 0.000 | 0.000 |
| 1.13 | 0.000 | 0.000 |
| 1.33 | 0.000 | 0.000 |
| 1.53 | 0.000 | 0.000 |
| 1.73 | 0.007 | 0.007 |
| 1.93 | 0.121 | 0.132 |
| 2.13 | 0.040 | 0.044 |
| 2.33 | 0.000 | 0.000 |
| 2.53 | 0.000 | 0.000 |
| 2.73 | 0.016 | 0.063 |
| 2.93 | 0.294 | 1.084 |
| 3.13 | 0.417 | 1.367 |
| 3.33 | 0.218 | 0.329 |
| 3.53 | 0.341 | 0.993 |
| 3.73 | 0.770 | 2.275 |
| 3.93 | 0.102 | 0.296 |
| 4.13 | 0.001 | 0.002 |
| 4.33 | 0.000 | 0.000 |

#### F1-18

It stands for 13% of the weight at 300 K. For its crystal VASP printed:

```
 average (electrostatic) potential at core
       1-110.0293       2-110.0396       3-110.0333       4-110.0427       5-110.0442
       6-110.0324       7 -69.8406       8 -69.7619       9 -69.8411      10 -69.7674
      11 -69.7468      12 -69.8141      13 -69.7660      14 -69.7452      15 -69.8373
      16 -69.7650      17 -69.7691      18 -69.7355      19 -69.7797      20 -69.8595
      21 -69.7547      22 -69.8117      23 -69.7649      24 -69.7462      25 -69.7394
      26 -69.7639      27 -69.7627      28 -69.8304      29 -69.8168      30 -69.8534
      31 -69.7582      32 -69.7620      33 -69.7594      34 -69.7543      35 -69.8076
      36 -69.7644      37 -69.8419      38 -69.8499      39 -69.7623      40 -69.7663
      41 -69.7586      42 -69.7699      43 -86.7646      44 -86.7555      45 -61.6922

 k-point     5 :       0.0000    0.0000    0.5000
  band No.  band energies     occupation 
    182      -1.2663      2.00000
    183      -1.2470      2.00000
    184      -1.2011      2.00000
    185       0.7399      0.00000
    186       1.7117      0.00000
    187       1.7493      0.00000

 k-point     3 :       0.0000    0.5000    0.0000
  band No.  band energies     occupation 
    182      -1.2610      2.00000
    183      -1.2468      2.00000
    184      -1.2073      2.00000
    185       0.7256      0.00000
    186       1.7120      0.00000
    187       1.7259      0.00000
```

With the k-points of its band structure as well, its valence top is −1.201 eV, and its gap is 1.927 eV.

##### The (211) face of F1-18

The slab has 90 atoms in 2 repeats of the crystal, and as cut is 8.5 Å thick. No thicker one was run in DFT.

This is VASP's electrostatic energy of an electron, averaged over planes, on the slab's own zero. Each pair is a height above the slab's middle in Å and the energy in eV.

```
−11.11 2.993; −10.61 2.993; −10.11 2.993; −9.61 2.993; −9.11 2.993; −8.61 2.993; −8.11 2.993; −7.61 2.993; −7.11 2.992; −6.61 2.982; −6.11 2.934; −5.61 2.676; −5.11 1.379; −4.61 −4.228; −4.11 −6.971; −3.61 −5.155; −3.11 −3.073; −2.61 −3.569; −2.11 −3.545; −1.61 −6.894; −1.11 −6.071; −0.61 −0.408; −0.11 2.120; 0.39 1.474; 0.89 −3.866; 1.39 −6.964; 1.89 −5.485; 2.39 −3.057; 2.89 −3.588; 3.39 −3.304; 3.89 −6.750; 4.39 −6.232; 4.89 −0.771; 5.39 2.297; 5.89 2.864; 6.39 2.971; 6.89 2.991; 7.39 2.995; 7.89 2.996; 8.39 2.996; 8.89 2.995; 9.39 2.995; 9.89 2.995; 10.39 2.995; 10.89 2.995
```

The vacuum level, read 1.5 Å from the cell's edge, is 2.993 eV below the slab and 2.995 above it. It changes by 0.000 eV over the next 0.7 Å inward.

VASP printed the potential at each atom's core, and the levels at the k-points of the slab's highest filled one and its lowest empty one:

```
 average (electrostatic) potential at core
       1-113.3453       2-113.3387       3-113.3378       4-113.3511       5-113.3441
       6-113.3461       7-113.3543       8-113.3601       9-113.3368      10-113.3444
      11-113.3388      12-113.3554      13 -73.0828      14 -73.0826      15 -73.1104
      16 -73.1035      17 -73.1094      18 -73.0905      19 -73.0284      20 -73.0299
      21 -73.0363      22 -73.0421      23 -73.0307      24 -73.0331      25 -73.0443
      26 -73.0509      27 -73.0208      28 -73.0229      29 -73.0216      30 -73.0302
      31 -73.0323      32 -73.0415      33 -73.0355      34 -73.0440      35 -73.0502
      36 -73.0489      37 -73.0524      38 -73.0644      39 -73.0504      40 -73.0514
      41 -73.0501      42 -73.0459      43 -73.1536      44 -73.1668      45 -73.1369
      46 -73.1792      47 -73.1451      48 -73.1613      49 -73.1315      50 -73.1243
      51 -73.1362      52 -73.1430      53 -73.1428      54 -73.1501      55 -73.0662
      56 -73.0456      57 -73.0437      58 -73.0743      59 -73.0613      60 -73.0507
      61 -73.0491      62 -73.0478      63 -73.0607      64 -73.0325      65 -73.0332
      66 -73.0633      67 -73.0162      68 -73.0462      69 -73.0140      70 -73.0299
      71 -73.0488      72 -73.0489      73 -73.0523      74 -73.0332      75 -73.0478
      76 -73.0422      77 -73.0316      78 -73.0241      79 -73.0883      80 -73.0901
      81 -73.0890      82 -73.1075      83 -73.0592      84 -73.0692      85 -90.0813
      86 -90.0608      87 -90.0641      88 -90.0542      89 -65.0291      90 -65.0053

 k-point     1 :       0.0000    0.0000    0.0000
  band No.  band energies     occupation 
    366      -4.5806      2.00000
    367      -4.5745      2.00000
    368      -4.5627      2.00000
    369      -2.5881      0.00000
    370      -2.5682      0.00000
    371      -1.5564      0.00000
```

The potential at each atom's core, in eV, is compared with that at the same site of the crystal. The atoms marked as inner give the shift between the two zeros, and the others show how far the face's influence reaches.

| Atom | Height (Å) | In the slab | In the crystal | Shift | Inner |
| --- | --- | --- | --- | --- | --- |
| Br 14 | −4.31 | −73.083 | −69.808 | −3.275 |  |
| Br 13 | −4.26 | −73.083 | −69.817 | −3.266 |  |
| Br 15 | −4.23 | −73.110 | −69.841 | −3.270 |  |
| Br 16 | −4.21 | −73.103 | −69.842 | −3.262 |  |
| Br 17 | −4.20 | −73.109 | −69.837 | −3.272 |  |
| Br 18 | −4.19 | −73.091 | −69.841 | −3.249 |  |
| Br 23 | −4.13 | −73.031 | −69.762 | −3.268 |  |
| Br 25 | −4.11 | −73.044 | −69.763 | −3.282 |  |
| Br 21 | −4.11 | −73.036 | −69.759 | −3.278 |  |
| Br 19 | −4.11 | −73.028 | −69.769 | −3.259 |  |
| Br 20 | −4.11 | −73.030 | −69.758 | −3.272 |  |
| Br 22 | −4.11 | −73.042 | −69.780 | −3.262 |  |
| Br 24 | −4.10 | −73.033 | −69.759 | −3.274 |  |
| Br 29 | −4.10 | −73.022 | −69.739 | −3.282 |  |
| Br 28 | −4.10 | −73.023 | −69.747 | −3.276 |  |
| Br 26 | −4.10 | −73.051 | −69.755 | −3.296 |  |
| Br 27 | −4.10 | −73.021 | −69.765 | −3.256 |  |
| Br 30 | −4.09 | −73.030 | −69.766 | −3.264 |  |
| Sn 85 | −2.77 | −90.081 | −86.765 | −3.317 |  |
| Pb 89 | −2.76 | −65.029 | −61.692 | −3.337 |  |
| Ti 1 | −2.76 | −113.345 | −110.040 | −3.306 |  |
| Ti 2 | −2.76 | −113.339 | −110.044 | −3.294 |  |
| Ti 3 | −2.76 | −113.338 | −110.029 | −3.308 |  |
| Ti 4 | −2.75 | −113.351 | −110.032 | −3.319 |  |
| Ti 5 | −2.75 | −113.344 | −110.033 | −3.311 |  |
| Sn 86 | −2.75 | −90.061 | −86.755 | −3.305 |  |
| Ti 6 | −2.75 | −113.346 | −110.043 | −3.303 |  |
| Br 31 | −1.44 | −73.032 | −69.736 | −3.297 | yes |
| Br 32 | −1.42 | −73.041 | −69.764 | −3.277 | yes |
| Br 33 | −1.42 | −73.035 | −69.746 | −3.289 | yes |
| Br 34 | −1.41 | −73.044 | −69.745 | −3.299 | yes |
| Br 35 | −1.41 | −73.050 | −69.770 | −3.280 | yes |
| Br 36 | −1.41 | −73.049 | −69.765 | −3.284 | yes |
| Br 37 | −1.41 | −73.052 | −69.764 | −3.288 | yes |
| Br 38 | −1.40 | −73.064 | −69.766 | −3.298 | yes |
| Br 39 | −1.39 | −73.050 | −69.767 | −3.283 | yes |
| Br 40 | −1.38 | −73.051 | −69.762 | −3.289 | yes |
| Br 41 | −1.38 | −73.050 | −69.762 | −3.288 | yes |
| Br 42 | −1.37 | −73.046 | −69.754 | −3.292 | yes |
| Br 43 | −1.36 | −73.154 | −69.853 | −3.300 | yes |
| Br 44 | −1.34 | −73.167 | −69.850 | −3.317 | yes |
| Br 45 | −1.33 | −73.137 | −69.830 | −3.306 | yes |
| Br 46 | −1.30 | −73.179 | −69.859 | −3.320 | yes |
| Br 47 | −1.29 | −73.145 | −69.812 | −3.333 | yes |
| Br 48 | −1.25 | −73.161 | −69.814 | −3.347 | yes |
| Br 49 | 1.25 | −73.132 | −69.817 | −3.315 | yes |
| Br 50 | 1.28 | −73.124 | −69.808 | −3.317 | yes |
| Br 51 | 1.30 | −73.136 | −69.841 | −3.296 | yes |
| Br 52 | 1.34 | −73.143 | −69.842 | −3.301 | yes |
| Br 53 | 1.34 | −73.143 | −69.837 | −3.305 | yes |
| Br 54 | 1.36 | −73.150 | −69.841 | −3.309 | yes |
| Br 55 | 1.39 | −73.066 | −69.769 | −3.297 | yes |
| Br 56 | 1.39 | −73.046 | −69.758 | −3.287 | yes |
| Br 57 | 1.40 | −73.044 | −69.759 | −3.285 | yes |
| Br 58 | 1.41 | −73.074 | −69.780 | −3.295 | yes |
| Br 59 | 1.41 | −73.061 | −69.762 | −3.299 | yes |
| Br 60 | 1.42 | −73.051 | −69.759 | −3.291 | yes |
| Br 61 | 1.42 | −73.049 | −69.763 | −3.286 | yes |
| Br 62 | 1.42 | −73.048 | −69.755 | −3.293 | yes |
| Br 63 | 1.44 | −73.061 | −69.765 | −3.296 | yes |
| Br 64 | 1.44 | −73.032 | −69.747 | −3.286 | yes |
| Br 65 | 1.44 | −73.033 | −69.739 | −3.294 | yes |
| Br 66 | 1.45 | −73.063 | −69.766 | −3.297 | yes |
| Pb 90 | 2.76 | −65.005 | −61.692 | −3.313 |  |
| Sn 87 | 2.76 | −90.064 | −86.765 | −3.299 |  |
| Ti 7 | 2.76 | −113.354 | −110.040 | −3.315 |  |
| Ti 8 | 2.77 | −113.360 | −110.044 | −3.316 |  |
| Ti 9 | 2.77 | −113.337 | −110.029 | −3.307 |  |
| Sn 88 | 2.77 | −90.054 | −86.755 | −3.299 |  |
| Ti 10 | 2.77 | −113.344 | −110.032 | −3.312 |  |
| Ti 11 | 2.78 | −113.339 | −110.033 | −3.306 |  |
| Ti 12 | 2.78 | −113.355 | −110.043 | −3.313 |  |
| Br 67 | 4.10 | −73.016 | −69.736 | −3.281 |  |
| Br 68 | 4.11 | −73.046 | −69.764 | −3.282 |  |
| Br 69 | 4.11 | −73.014 | −69.746 | −3.268 |  |
| Br 75 | 4.11 | −73.048 | −69.767 | −3.280 |  |
| Br 73 | 4.12 | −73.052 | −69.764 | −3.288 |  |
| Br 72 | 4.12 | −73.049 | −69.765 | −3.284 |  |
| Br 70 | 4.12 | −73.030 | −69.745 | −3.285 |  |
| Br 71 | 4.13 | −73.049 | −69.770 | −3.279 |  |
| Br 74 | 4.13 | −73.033 | −69.766 | −3.267 |  |
| Br 76 | 4.13 | −73.042 | −69.762 | −3.280 |  |
| Br 77 | 4.14 | −73.032 | −69.762 | −3.270 |  |
| Br 78 | 4.14 | −73.024 | −69.754 | −3.270 |  |
| Br 79 | 4.19 | −73.088 | −69.853 | −3.235 |  |
| Br 81 | 4.21 | −73.089 | −69.830 | −3.259 |  |
| Br 80 | 4.23 | −73.090 | −69.850 | −3.240 |  |
| Br 82 | 4.24 | −73.108 | −69.859 | −3.248 |  |
| Br 84 | 4.25 | −73.069 | −69.814 | −3.255 |  |
| Br 83 | 4.28 | −73.059 | −69.812 | −3.248 |  |

The 36 inner atoms' mean shift is −3.298 eV, with a scatter of 0.015 about a slope that, if it went on, would drop 0.00 eV from the middle to a side.

So the crystal's valence top lies at −1.201 + (−3.298) = −4.499 eV on the slab's zero. The ionisation energy is 2.994 − (−4.499) = 7.493 eV, as the mean of 7.49 below and 7.49 above. The electron affinity is that less the gap, 7.493 − 1.927 = 5.566 eV.

At each point of the relaxation the driver returned the mean vacuum level and the held cores' mean potential, in eV.

| Point | Vacuum | Cores | Difference |
| --- | --- | --- | --- |
| 1 | 2.993 | −73.079 | 76.072 |
| 2 | 2.994 | −73.082 | 76.076 |

For both energies the error in eV is 0.015 for the inner cores' scatter, 0.003 for the field inside and 0.004 for the last step of the relaxation, which combine as √(0.015² + 0.003² + 0.004²) = 0.016. The slab's highest filled level lies 0.06 eV below the crystal's valence top. Within the atoms' spheres it is 98% Br p, with 38% on the 60% of the atoms that lie within 2.5 Å of the outermost. The slab's lowest empty level lies 0.02 eV below the crystal's conduction bottom. Within the atoms' spheres it is 63% Br p and 31% Pb s, with 66% on the 60% of the atoms that lie within 2.5 Å of the outermost.

These are the states per eV and atom near the edges, by slices of height in Å. Energies are in eV from the crystal's valence top.

| Energy | −4.3 to −1.4 | −1.4 to 1.4 | 1.4 to 4.3 |
| --- | --- | --- | --- |
| −2.46 | 0.613 | 0.657 | 0.617 |
| −2.26 | 0.479 | 0.620 | 0.499 |
| −2.06 | 1.451 | 1.249 | 1.485 |
| −1.86 | 1.406 | 1.193 | 1.343 |
| −1.66 | 1.100 | 1.127 | 1.105 |
| −1.46 | 0.788 | 0.835 | 0.807 |
| −1.26 | 0.561 | 0.619 | 0.563 |
| −1.06 | 0.716 | 0.833 | 0.696 |
| −0.86 | 0.849 | 0.964 | 0.819 |
| −0.66 | 1.143 | 1.282 | 1.148 |
| −0.46 | 1.347 | 1.562 | 1.337 |
| −0.26 | 1.557 | 2.075 | 1.581 |
| −0.06 | 0.743 | 1.102 | 0.757 |
| 0.14 | 0.033 | 0.053 | 0.034 |
| 0.34 | 0.000 | 0.000 | 0.000 |
| 0.54 | 0.000 | 0.000 | 0.000 |
| 0.74 | 0.000 | 0.000 | 0.000 |
| 0.94 | 0.000 | 0.000 | 0.000 |
| 1.14 | 0.000 | 0.000 | 0.000 |
| 1.34 | 0.000 | 0.000 | 0.000 |
| 1.54 | 0.000 | 0.000 | 0.000 |
| 1.74 | 0.032 | 0.025 | 0.022 |
| 1.94 | 0.141 | 0.133 | 0.145 |
| 2.14 | 0.012 | 0.014 | 0.017 |
| 2.34 | 0.000 | 0.000 | 0.000 |
| 2.54 | 0.000 | 0.000 | 0.000 |
| 2.74 | 0.052 | 0.015 | 0.059 |
| 2.94 | 1.224 | 0.362 | 1.255 |
| 3.14 | 1.310 | 0.452 | 1.273 |
| 3.34 | 0.260 | 0.185 | 0.272 |
| 3.54 | 1.137 | 0.405 | 1.182 |
| 3.74 | 2.152 | 0.757 | 2.121 |
| 3.94 | 0.245 | 0.088 | 0.230 |
| 4.14 | 0.001 | 0.000 | 0.001 |
| 4.34 | 0.000 | 0.000 | 0.000 |

Over the lowest such faces of the orderings F1-10, F1-1 and F1-18, which stand for 89% of the weight at 300 K, the ionisation energy averages 7.98 eV with a spread of 0.01, and the affinity 5.27 eV with a spread of 0.01, with the same correction from HSE06 for each. The weighted means are (0.515 × 7.981 + 0.245 × 7.995 + 0.131 × 7.976)/0.891 = 7.984 and (0.515 × 5.264 + 0.245 × 5.271 + 0.131 × 5.283)/0.891 = 5.269 eV.

### Result

On (211), the lowest of the faces that give band edges in DFT, the ionisation energy is 7.98 ± 0.01 eV and the electron affinity 5.26 ± 0.01 eV in the HSE06-shifted levels, with a gap of 2.72 eV. These are the means of its two unlike sides. The error in eV is 0.013 for the inner cores' scatter, 0.001 for the field inside, 0.004 for the last step of the relaxation, 0.003 for the mesh and 0.000 for the hybrid's shift, which combine as √(0.013² + 0.001² + 0.004² + 0.003² + 0.000²) = 0.014, and leaves out the functional's own. In r²SCAN+rVV10 they are 7.50 and 5.55 eV, which shows how much the functional matters. In the HSE06-shifted levels they are 7.98 and 5.26 eV on (010) and 7.96 and 5.24 eV on (001).

By the Schottky–Mott rule, which ignores the interface's own states, the barrier for electrons from Al is none, and that for holes from Pt is 2.15 eV. Water's redox levels weren't simulated, so nothing is claimed about splitting it.

### Limits

The faces are clean and in vacuum. Water, adsorbates or another termination add dipoles, which would move these levels. Spin–orbit coupling is left out, and would move an edge that lies on a heavy element.

## Adsorption of small molecules on Ti₆Sn₂PbBr₃₆, polymorph F1

### Set-up

The slabs are cut from F1-10, the ordering of polymorph F1 that stands for the most weight at 300 K, 51%. Its indices are those of the surface energies.

The adsorption energy is E = E_both − E_slab − E_molecule, which is negative where the molecule binds. It bears on how the crystal takes to air, and on its use as a sensor or a catalyst.

The face is (−2 −1 −1), on its best cut. It is the upper side of the (211) slab, whose other side differs and isn't searched. It is in a slab of 90 atoms whose surface cell is 16.70 by 16.87 Å at 90.0°, with one molecule in it. The sites are searched in PET-MAD, an open machine-learned potential trained on r²SCAN, with the D3 dispersion correction added. In each try the molecule is turned at random, lowered at a random place until it touches, and relaxed together with 45 of the slab's atoms. Those over 4 Å under the top are held. Water is also started split, as OH and H. A molecule counts as split if its own bonds have changed. After each try the molecule is taken away and the face relaxed again. If that lies over 0.05 eV under the clean face, the molecule has also set off a change of the face, and E_slab is the changed face's energy. A try doesn't count if it gains over 6 eV, if it only swaps an H with the slab, or if the molecule or a piece of it ends over 4.5 Å from the slab.

### The search

PET-MAD returned −349.0290 eV for the clean slab, and the following for the molecules alone.

| Molecule | Energy (eV) | Bonds (Å) |
| --- | --- | --- |
| H₂O | −15.3019 | O–H 0.96, O–H 0.96 |
| CO₂ | −24.7570 | C–O 1.16, C–O 1.16 |
| CO | −16.0395 | O–C 1.13 |
| NH₃ | −20.7768 | N–H 1.01, N–H 1.01, N–H 1.01 |

#### H₂O

The contacts are the shortest distance from each of the molecule's elements to the slab, and name the molecule's atom first. The height is its mean above the face's outermost atom.

| Started | Ended | Energy (eV) | E_slab (eV) | Adsorption energy (eV) | Its bonds (Å) | Closest contacts (Å) | Height (Å) | Face's largest move (Å) | Counts |
| --- | --- | --- | --- | --- | --- | --- | --- | --- | --- |
| whole | whole | −364.7892 | −349.0290 | −0.458 | O–H 0.96, O–H 0.97 | O–Ti 2.18, H–Br 2.35 | 0.04 | 0.60 | yes |
| split | whole | −364.7783 | −349.0290 | −0.447 | O–H 0.96, O–H 0.97 | O–Ti 2.20, H–Br 2.32 | 0.33 | 0.53 | yes |
| split | whole | −364.5092 | −349.0290 | −0.178 | O–H 0.96, O–H 0.96 | H–Br 2.82, O–Br 3.44 | 1.98 | 0.10 | yes |
| whole | whole | −364.5064 | −349.0290 | −0.175 | O–H 0.96, O–H 0.96 | H–Br 2.80, O–Br 3.38 | 2.35 | 0.09 | yes |
| whole | whole | −364.4958 | −349.0290 | −0.165 | O–H 0.96, O–H 0.96 | H–Br 2.91, O–Br 3.42 | 2.50 | 0.11 | yes |
| whole | whole | −364.4943 | −349.0290 | −0.163 | O–H 0.96, O–H 0.96 | H–Br 2.80, O–Br 3.46 | 2.40 | 0.13 | yes |
| whole | whole | −364.4921 | −349.0290 | −0.161 | O–H 0.96, O–H 0.96 | H–Br 2.96, O–Br 3.90 | 2.89 | 0.10 | yes |
| whole | whole | −364.4698 | −349.0290 | −0.139 | O–H 0.96, O–H 0.96 | H–Br 3.23, O–Br 3.75 | 2.75 | 0.14 | yes |
| whole | whole | −364.4684 | −349.0290 | −0.137 | O–H 0.96, O–H 0.96 | H–Br 2.94, O–Br 3.52 | 2.62 | 0.07 | yes |
| whole | whole | −364.4604 | −349.0290 | −0.129 | O–H 0.96, O–H 0.96 | H–Br 2.97, O–Br 3.76 | 2.97 | 0.11 | yes |
| whole | whole | −364.4587 | −349.0290 | −0.128 | O–H 0.96, O–H 0.96 | H–Br 2.92, O–Br 3.61 | 2.68 | 0.10 | yes |
| whole | whole | −364.4573 | −349.0290 | −0.126 | O–H 0.96, O–H 0.96 | H–Br 2.77, O–Br 3.47 | 2.46 | 0.06 | yes |
| whole | whole | −364.4532 | −349.0290 | −0.122 | O–H 0.96, O–H 0.96 | H–Br 3.00, O–Br 3.78 | 2.65 | 0.07 | yes |
| whole | whole | −364.4527 | −349.0290 | −0.122 | O–H 0.96, O–H 0.96 | H–Br 2.84, O–Br 3.61 | 2.57 | 0.15 | yes |
| split | whole | −364.4326 | −349.0290 | −0.102 | O–H 0.96, O–H 0.96 | H–Br 3.02, O–Br 3.76 | 2.80 | 0.15 | yes |
| whole | whole | −364.4147 | −349.0290 | −0.084 | O–H 0.96, O–H 0.96 | H–Br 3.08, O–Br 3.62 | 2.79 | 0.22 | yes |
| whole | whole | −364.4076 | −349.0290 | −0.077 | O–H 0.96, O–H 0.96 | H–Br 2.74, O–Br 3.61 | 2.93 | 0.21 | yes |
| split | split | −364.4075 | −349.0290 | −0.077 | O–H 0.97 | H–Br 1.43, O–Ti 1.78 | −2.00 | 2.82 | yes |
| split | whole | −364.3206 | −349.0290 | 0.010 | O–H 0.96, O–H 0.96 | H–Br 6.11, O–Br 6.53 | 5.62 | 0.27 | no: it left the face |
| split | whole | −363.9729 | −349.0290 | 0.358 | O–H 0.95, O–H 0.96 | H–Br 2.90, O–Br 3.17 | 1.83 | 0.93 | yes, though still falling |
| split | split | −363.6674 | −349.0290 | 0.664 | O–H 0.97 | H–Br 1.43, O–Ti 1.80 | −1.08 | 2.32 | yes |
| split | split | −363.6492 | −349.0290 | 0.682 | O–H 0.96 | H–Br 1.43, O–Sn 1.96 | −0.33 | 1.66 | yes |
| split | split | −362.7819 | −349.0290 | 1.549 | O–H 0.97 | H–Br 1.43, O–Br 1.86 | −0.98 | 1.45 | yes |
| split | split | −361.4838 | −349.0290 | 2.847 | O–H 0.97 | H–Sn 1.69, O–Br 1.84 | −0.58 | 1.94 | yes |
| split | split | −360.9928 | −349.0290 | 3.338 | O–H 0.97 | H–Br 1.44, O–Br 2.88 | 1.45 | 0.89 | yes, though still falling |
| split | split | −360.5431 | −349.0290 | 3.788 | O–H 0.97 | H–Br 1.59, O–Br 2.54 | 1.07 | 0.40 | yes, though still falling |
| split | split | −360.1310 | −349.0290 | 4.200 | O–H 0.97 | H–Br 1.45, O–Br 2.27 | 1.36 | 0.37 | yes, though still falling |
| split | split | −359.8117 | −349.0290 | 4.519 | O–H 0.97 | H–Br 1.44, O–Br 2.04 | 1.00 | 0.69 | yes, though still falling |

#### CO₂

| Started | Ended | Energy (eV) | E_slab (eV) | Adsorption energy (eV) | Its bonds (Å) | Closest contacts (Å) | Height (Å) | Face's largest move (Å) | Counts |
| --- | --- | --- | --- | --- | --- | --- | --- | --- | --- |
| whole | whole | −374.1116 | −349.0290 | −0.326 | C–O 1.16, C–O 1.16 | C–Br 3.49, O–Br 3.58 | 2.78 | 0.12 | yes |
| whole | whole | −374.1030 | −349.0290 | −0.317 | C–O 1.16, C–O 1.16 | O–Br 3.50, C–Br 3.53 | 2.76 | 0.10 | yes |
| whole | whole | −374.1023 | −349.0290 | −0.316 | C–O 1.16, C–O 1.16 | O–Br 3.36, C–Br 3.58 | 2.77 | 0.06 | yes |
| whole | whole | −374.0963 | −349.0290 | −0.310 | C–O 1.16, C–O 1.16 | C–Br 3.35, O–Br 3.38 | 2.57 | 0.14 | yes |
| whole | whole | −374.0937 | −349.0290 | −0.308 | C–O 1.16, C–O 1.16 | C–Br 3.51, O–Br 3.57 | 2.94 | 0.08 | yes |
| whole | whole | −374.0907 | −349.0290 | −0.305 | C–O 1.16, C–O 1.16 | C–Br 3.48, O–Br 3.58 | 2.87 | 0.17 | yes |
| whole | whole | −374.0874 | −349.0290 | −0.301 | C–O 1.16, C–O 1.16 | C–Br 3.43, O–Br 3.61 | 2.68 | 0.13 | yes |
| whole | whole | −374.0807 | −349.0290 | −0.295 | C–O 1.16, C–O 1.16 | O–Br 3.49, C–Br 3.61 | 2.94 | 0.06 | yes |
| whole | whole | −374.0705 | −349.0290 | −0.284 | C–O 1.16, C–O 1.16 | O–Br 3.56, C–Br 3.65 | 2.96 | 0.07 | yes |
| whole | whole | −374.0598 | −349.0290 | −0.274 | C–O 1.16, C–O 1.16 | C–Br 3.49, O–Br 3.65 | 3.04 | 0.06 | yes |
| whole | whole | −374.0579 | −349.0290 | −0.272 | C–O 1.16, C–O 1.16 | C–Br 3.42, O–Br 3.55 | 2.94 | 0.13 | yes |
| whole | whole | −374.0539 | −349.0290 | −0.268 | C–O 1.16, C–O 1.16 | C–Br 3.46, O–Br 3.61 | 3.12 | 0.08 | yes |
| whole | whole | −374.0529 | −349.0290 | −0.267 | C–O 1.16, C–O 1.16 | C–Br 3.47, O–Br 3.63 | 3.01 | 0.09 | yes |
| whole | whole | −374.0423 | −349.0290 | −0.256 | C–O 1.16, C–O 1.16 | C–Br 3.48, O–Br 3.64 | 3.23 | 0.05 | yes |

#### CO

| Started | Ended | Energy (eV) | E_slab (eV) | Adsorption energy (eV) | Its bonds (Å) | Closest contacts (Å) | Height (Å) | Face's largest move (Å) | Counts |
| --- | --- | --- | --- | --- | --- | --- | --- | --- | --- |
| whole | whole | −365.2429 | −349.0290 | −0.174 | O–C 1.13 | O–Br 3.44, C–Br 3.63 | 2.52 | 0.07 | yes |
| whole | whole | −365.2199 | −349.0290 | −0.151 | O–C 1.13 | O–Br 3.54, C–Br 3.79 | 3.02 | 0.09 | yes |
| whole | whole | −365.2194 | −349.0290 | −0.151 | O–C 1.13 | O–Br 3.58, C–Br 3.67 | 2.80 | 0.10 | yes |
| whole | whole | −365.2128 | −349.0290 | −0.144 | O–C 1.13 | O–Br 3.50, C–Br 3.65 | 2.72 | 0.16 | yes |
| whole | whole | −365.2082 | −349.0290 | −0.140 | O–C 1.13 | C–Br 3.63, O–Br 3.67 | 2.90 | 0.09 | yes |
| whole | whole | −365.2056 | −349.0290 | −0.137 | O–C 1.13 | C–Br 3.47, O–Br 3.49 | 2.71 | 0.06 | yes |
| whole | whole | −365.2051 | −349.0290 | −0.137 | O–C 1.13 | O–Br 3.51, C–Br 3.58 | 2.84 | 0.07 | yes |
| whole | whole | −365.2000 | −349.0290 | −0.132 | O–C 1.13 | O–Br 3.57, C–Br 3.75 | 2.83 | 0.08 | yes |
| whole | whole | −365.1918 | −349.0290 | −0.123 | O–C 1.13 | O–Br 3.83, C–Br 3.91 | 3.13 | 0.09 | yes |
| whole | whole | −365.1874 | −349.0290 | −0.119 | O–C 1.13 | C–Br 3.46, O–Br 3.70 | 2.97 | 0.14 | yes |
| whole | whole | −365.1761 | −349.0290 | −0.108 | O–C 1.13 | C–Br 3.72, O–Br 3.77 | 3.36 | 0.05 | yes |
| whole | whole | −365.1749 | −349.0290 | −0.106 | O–C 1.13 | C–Br 3.52, O–Br 3.55 | 3.13 | 0.17 | yes |
| whole | whole | −365.1704 | −349.0290 | −0.102 | O–C 1.13 | C–Br 3.64, O–Br 3.74 | 3.20 | 0.09 | yes |
| whole | whole | −365.1697 | −349.0290 | −0.101 | O–C 1.13 | C–Br 3.54, O–Br 3.74 | 3.15 | 0.08 | yes |

#### NH₃

| Started | Ended | Energy (eV) | E_slab (eV) | Adsorption energy (eV) | Its bonds (Å) | Closest contacts (Å) | Height (Å) | Face's largest move (Å) | Counts |
| --- | --- | --- | --- | --- | --- | --- | --- | --- | --- |
| whole | whole | −370.1071 | −349.0290 | −0.301 | N–H 1.01, N–H 1.01, N–H 1.01 | N–Br 2.79, H–Br 2.99 | 1.97 | 0.44 | yes |
| whole | whole | −370.0253 | −349.0290 | −0.219 | N–H 1.01, N–H 1.01, N–H 1.01 | H–Br 3.23, N–Br 3.49 | 2.81 | 0.21 | yes |
| whole | whole | −370.0167 | −349.0290 | −0.211 | N–H 1.01, N–H 1.01, N–H 1.01 | H–Br 3.09, N–Br 3.37 | 2.79 | 0.10 | yes |
| whole | whole | −370.0151 | −349.0290 | −0.209 | N–H 1.01, N–H 1.01, N–H 1.01 | H–Br 3.21, N–Br 3.56 | 2.73 | 0.20 | yes |
| whole | whole | −370.0142 | −349.0290 | −0.208 | N–H 1.01, N–H 1.01, N–H 1.01 | N–Br 3.35, H–Br 3.36 | 2.99 | 0.11 | yes |
| whole | whole | −370.0011 | −349.0290 | −0.195 | N–H 1.01, N–H 1.01, N–H 1.01 | H–Br 3.06, N–Br 3.86 | 2.85 | 0.07 | yes |
| whole | whole | −369.9972 | −349.0290 | −0.191 | N–H 1.01, N–H 1.01, N–H 1.01 | H–Br 3.09, N–Br 3.82 | 2.91 | 0.11 | yes |
| whole | whole | −369.9870 | −349.0290 | −0.181 | N–H 1.01, N–H 1.01, N–H 1.01 | H–Br 3.38, N–Br 4.13 | 3.55 | 0.10 | yes |
| whole | whole | −369.9718 | −349.0290 | −0.166 | N–H 1.01, N–H 1.01, N–H 1.01 | H–Br 3.19, N–Br 3.59 | 2.97 | 0.12 | yes |
| whole | whole | −369.9678 | −349.0290 | −0.162 | N–H 1.01, N–H 1.01, N–H 1.01 | H–Br 3.27, N–Br 4.02 | 3.76 | 0.09 | yes |
| whole | whole | −369.9663 | −349.0290 | −0.161 | N–H 1.01, N–H 1.01, N–H 1.01 | H–Br 3.30, N–Br 4.13 | 3.21 | 0.09 | yes |
| whole | whole | −369.9596 | −349.0290 | −0.154 | N–H 1.01, N–H 1.01, N–H 1.01 | H–Br 3.03, N–Br 3.94 | 3.29 | 0.14 | yes |
| whole | whole | −369.9439 | −349.0290 | −0.138 | N–H 1.01, N–H 1.01, N–H 1.01 | H–Br 3.19, N–Br 3.42 | 2.93 | 0.23 | yes |
| whole | whole | −369.9318 | −349.0290 | −0.126 | N–H 1.01, N–H 1.01, N–H 1.01 | H–Br 3.23, N–Br 3.91 | 3.23 | 0.20 | yes |

For the most strongly bound try, H₂O, E = −364.7892 − (−349.0290) − (−15.3019) = −0.458 eV.

### The check in DFT

These lowest tries are run as they are in r²SCAN+rVV10, with a dipole correction, a 600 eV cutoff and a 1×1×1 mesh. Forces remain, since DFT relaxes nothing here and the held atoms never moved. For the clean slab VASP printed:

```
       N       E                     dE             d eps       ncg     rms          rms(c)
DAV:   1    -0.142781202707E+04   -0.14278E+04   -0.13897E+01  1552   0.216E+01    0.996E+00
DAV:   2    -0.142686429463E+04    0.94773E+00   -0.63321E+00  1712   0.230E+01    0.102E+01
DAV:   3    -0.142475166688E+04    0.21126E+01   -0.13246E+00  1664   0.147E+01    0.139E+00
DAV:   4    -0.142485748335E+04   -0.10582E+00   -0.38979E-01  1784   0.263E+00    0.892E-01
DAV:   5    -0.142484831813E+04    0.91652E-02   -0.64247E-02  1792   0.162E+00    0.374E-01
DAV:   6    -0.142484843085E+04   -0.11271E-03   -0.11933E-02  1760   0.590E-01    0.175E-01
DAV:   7    -0.142484868048E+04   -0.24963E-03   -0.29694E-03  1696   0.332E-01    0.177E-01
DAV:   8    -0.142484822915E+04    0.45133E-03   -0.74331E-04  1168   0.274E-01    0.367E-02
DAV:   9    -0.142484826469E+04   -0.35539E-04   -0.47090E-04   944   0.787E-02
   1 F= -.14248483E+04 E0= -.14248483E+04  d E =-.939505E-32

  FREE ENERGIE OF THE ION-ELECTRON SYSTEM (eV)
  ---------------------------------------------------
  free  energy   TOTEN  =     -1424.84826469 eV

  energy  without entropy=    -1424.84826469  energy(sigma->0) =    -1424.84826469

 dipolmoment           0.000000      0.000000     -0.008837 electrons x Angstroem
```

With H₂O:

```
       N       E                     dE             d eps       ncg     rms          rms(c)
DAV:   1    -0.144135589200E+04   -0.14414E+04   -0.13059E+01  1552   0.162E+01    0.661E+00
DAV:   2    -0.144117275083E+04    0.18314E+00   -0.33017E+00  1696   0.161E+01    0.670E+00
DAV:   3    -0.144024462180E+04    0.92813E+00   -0.74408E-01  1736   0.102E+01    0.117E+00
DAV:   4    -0.144029886770E+04   -0.54246E-01   -0.28077E-01  1800   0.193E+00    0.530E-01
DAV:   5    -0.144029542892E+04    0.34388E-02   -0.47682E-02  1824   0.121E+00    0.356E-01
DAV:   6    -0.144029551230E+04   -0.83384E-04   -0.76044E-03  1752   0.405E-01    0.233E-01
DAV:   7    -0.144029480870E+04    0.70361E-03   -0.28629E-03  1488   0.316E-01    0.112E-01
DAV:   8    -0.144029487329E+04   -0.64590E-04   -0.66647E-04  1016   0.209E-01
   1 F= -.14402949E+04 E0= -.14402949E+04  d E =-.256794-104

  FREE ENERGIE OF THE ION-ELECTRON SYSTEM (eV)
  ---------------------------------------------------
  free  energy   TOTEN  =     -1440.29487329 eV

  energy  without entropy=    -1440.29487329  energy(sigma->0) =    -1440.29487329

 dipolmoment           0.000000      0.000000     -0.259061 electrons x Angstroem

 POSITION                                       TOTAL-FORCE (eV/Angst)
 -----------------------------------------------------------------------------------
      1.05019      4.25686     17.22613        -0.050993      0.010966      0.081208
      2.18273      4.35528     16.15199         0.049437      0.015766     -0.048577
      1.22277      4.27778     16.27988        -0.009525      0.010449     -0.003146
     13.92008     14.07097      9.00366        -0.001807      0.024707      0.011517
      2.79672      2.83588      9.00327        -0.027691     -0.051289      0.061487
      8.35489      5.63875      9.01311         0.029337     -0.020815     -0.018612
      8.36619     11.26776      9.01484         0.013766      0.012338     -0.002034
     13.92198      2.83149      9.01528         0.004694     -0.013712      0.062868
     13.90704      8.46812      9.01599        -0.018003     -0.034556      0.022248
      5.63936      5.66545     14.65361         0.030766      0.009978     -0.048438
     11.13638     11.27350     14.55581         0.026360     -0.015639     -0.038243
     16.65053     14.06535     14.56422         0.024734      0.020769     -0.017516
      0.09426      2.91474     15.01098        -0.036864     -0.016865     -0.089605
      5.60205     11.31712     14.59817         0.014111     -0.006998     -0.027114
      5.54650     16.85493     14.64124        -0.022482      0.012941     -0.012743
      9.84812      1.42484      7.51218        -0.039374     -0.015991      0.017180
      4.21471     12.70264      7.52917        -0.011218      0.002812      0.020828
      6.85494     15.45582      7.50331         0.021184      0.019100      0.023273
      4.21069      7.10012      7.53766        -0.000427      0.000349      0.019065
      1.37629      9.85425      7.56488         0.023661      0.003273      0.024298
      1.41995     15.49441      7.59501         0.005633     -0.013986      0.009490
     12.56437     15.37489      7.64291         0.003955     -0.010029      0.017131
      4.14895      1.52942      7.64234        -0.007936      0.002841      0.007183
     12.57470      9.77558      7.63332         0.003179     -0.024269      0.025712
     12.56707      4.14750      7.66325         0.006197     -0.005345      0.002917
      9.71288      6.95279      7.66267        -0.031872     -0.002300      0.023203
      7.01436      9.95830      7.65376         0.024731     -0.008366      0.011848
      6.99516      4.33625      7.65292         0.030622      0.003937      0.032639
      9.72258     12.58732      7.66866        -0.027685     -0.009230      0.025492
      1.45568      4.17729      7.66197         0.033778     -0.022297      0.020781
     15.24678     12.71275      7.66452        -0.028641      0.021938      0.035951
     15.25043      1.47872      7.67187        -0.024638      0.014116      0.017624
     15.25994      7.12631      7.68718        -0.049974      0.001678      0.042721
     15.25455     15.44362     10.32329        -0.055431     -0.031489     -0.012578
     15.26754      4.18864     10.34248        -0.031627     -0.036643      0.009919
      1.47419      1.47237     10.34639         0.059167      0.052155     -0.034128
      9.69752      4.30083     10.36123        -0.042835      0.012827     -0.025887
     15.22761      9.83036     10.36208        -0.025339     -0.037526      0.007363
      7.01924     12.59902     10.36457         0.037903     -0.007841     -0.016231
      7.02455      6.98273     10.36789         0.006205     -0.002360     -0.003719
      9.70212      9.93009     10.37165        -0.049955      0.002590     -0.036857
     12.55539      7.14669     10.37612         0.081692      0.050298     -0.041707
      4.14236      4.14718     10.37779        -0.015915     -0.008041      0.010189
     12.58397     12.76464     10.39117         0.040704      0.020745     -0.031661
     12.58628      1.51612     10.39127         0.059879      0.050367     -0.024807
      1.37368     12.62492     10.42000         0.030369      0.004995      0.004348
      1.38442      7.00526     10.42106         0.039571      0.007658      0.015694
      4.21424      9.83384     10.46154        -0.067053     -0.044037     -0.000398
      6.86864      1.49575     10.48137         0.030210     -0.010761      0.012410
      9.82820     15.42095     10.50944        -0.049173      0.025596     -0.014320
      4.21087     15.41444     10.51297        -0.039787     -0.028491     -0.031259
      1.48140      9.92285     13.11479        -0.073106     -0.077534      0.109565
     12.58035      4.28480     13.19125         0.011712     -0.000290      0.006662
     15.38799      6.87299     13.35548         0.090381      0.108831      0.108333
     12.54029     15.55530     13.11491        -0.018772     -0.015465      0.000602
      9.71419      1.48800     13.18984        -0.020602     -0.000118     -0.001533
      9.78452      7.06864     13.17979         0.005243      0.019819      0.003775
      4.15298      6.86729     13.34730         0.002766     -0.012890      0.033150
     12.48537      9.96415     13.18588        -0.026071      0.019778      0.050950
      4.19229      1.33832     13.31448         0.009791     -0.010783      0.018287
      4.24596     12.60040     13.21741         0.005783      0.000139      0.031008
      1.22475     15.46726     13.22240        -0.025296     -0.021772      0.028939
     15.46448      1.66724     13.50557         0.027423      0.020952      0.031487
     15.36168     12.70003     13.19029         0.012419      0.008666      0.006011
      1.41616      4.00229     13.34827        -0.016877      0.010566     -0.023320
      9.81361     12.61741     13.19976         0.011499     -0.010639      0.027149
      6.91054      4.31104     13.26689        -0.020083      0.016514      0.037910
      6.87264      9.91277     13.24574        -0.006112      0.019407      0.015589
      6.85126     15.53032     13.24959         0.015534      0.004604     -0.012139
      6.98208      7.11870     15.85742        -0.022250     -0.035843     -0.032942
      6.96935     12.67137     15.90027        -0.011260     -0.028525     -0.035699
      9.80153      9.92147     15.89313         0.015595      0.026634     -0.018778
      1.35884     12.79561     15.90833        -0.028055     -0.006292     -0.027177
      6.89935      1.30559     15.99550        -0.028884     -0.025739     -0.027867
     15.01955      3.86152     16.28320        -0.001487      0.000780     -0.017625
     15.23397     15.29694     15.92441         0.005358     -0.006407     -0.003029
      1.19579      1.16464     16.13546         0.004686      0.000797     -0.041443
      4.19656     15.52047     15.97783         0.025513      0.017273     -0.020233
     12.45347     12.60654     15.92807        -0.003110     -0.018137     -0.009171
      4.53300      4.30576     16.22212        -0.004990     -0.014565      0.000213
      4.27767     10.05649     16.02304         0.009176      0.012248     -0.012617
      9.74270      4.23633     16.06564        -0.011157      0.013485      0.008812
      9.67900     15.41468     15.96373         0.021932     -0.003141      0.006201
     12.49829      1.32621     16.11125         0.012931      0.020923      0.015356
     15.11027     10.00875     16.12948         0.107761     -0.073792     -0.114820
      1.58888      7.53762     16.51215        -0.123853      0.082643     -0.151011
     12.52786      7.05733     16.13022         0.008053      0.012365      0.005716
      2.78346      8.45223      9.01001        -0.004515     -0.013547     -0.011428
      2.80621     14.05441      9.02142         0.007203      0.026303      0.009659
     11.09222      0.01751     14.59808         0.015732     -0.020615     -0.055188
     11.16167      5.65787     14.65085         0.030030     -0.003349     -0.057172
      8.34279      0.00764      9.01252         0.023587     -0.003593      0.016900
      0.02159      8.57183     14.74153         0.000768      0.023995      0.003911
 -----------------------------------------------------------------------------------
    total drift:                               -0.130327     -0.032221     -0.040875
```

For H₂O alone:

```
  FREE ENERGIE OF THE ION-ELECTRON SYSTEM (eV)
  ---------------------------------------------------
  free  energy   TOTEN  =       -15.06444121 eV

  energy  without entropy=      -15.06444121  energy(sigma->0) =      -15.06444121
```

So E = −1440.2949 − (−1424.8483) − (−15.0644) = −0.382 eV, against PET-MAD's −0.458. The largest force on the molecule's atoms is 0.10 eV/Å.

With CO₂:

```
       N       E                     dE             d eps       ncg     rms          rms(c)
DAV:   1    -0.145139032094E+04   -0.14514E+04   -0.13397E+01  1608   0.168E+01    0.695E+00
DAV:   2    -0.145118067147E+04    0.20965E+00   -0.37338E+00  1752   0.168E+01    0.711E+00
DAV:   3    -0.145013290441E+04    0.10478E+01   -0.79762E-01  1760   0.104E+01    0.120E+00
DAV:   4    -0.145019216715E+04   -0.59263E-01   -0.28484E-01  1808   0.191E+00    0.582E-01
DAV:   5    -0.145018634839E+04    0.58188E-02   -0.48400E-02  1840   0.124E+00    0.383E-01
DAV:   6    -0.145018650022E+04   -0.15183E-03   -0.10109E-02  1800   0.429E-01    0.205E-01
DAV:   7    -0.145018616696E+04    0.33326E-03   -0.23182E-03  1464   0.332E-01    0.127E-01
DAV:   8    -0.145018615092E+04    0.16037E-04   -0.55791E-04   976   0.196E-01
   1 F= -.14501862E+04 E0= -.14501862E+04  d E =-.184999E-44

  FREE ENERGIE OF THE ION-ELECTRON SYSTEM (eV)
  ---------------------------------------------------
  free  energy   TOTEN  =     -1450.18615092 eV

  energy  without entropy=    -1450.18615092  energy(sigma->0) =    -1450.18615092

 dipolmoment           0.000000      0.000000      0.002060 electrons x Angstroem

 POSITION                                       TOTAL-FORCE (eV/Angst)
 -----------------------------------------------------------------------------------
      2.11133      8.93181     18.95374        -0.024148      0.040456     -0.029883
      1.62729      9.87685     18.48711        -0.099342      0.195137     -0.113912
      2.59639      7.99195     19.42629         0.128098     -0.225012      0.097586
     13.92008     14.07097      9.00366        -0.015766      0.004321      0.005925
      2.79672      2.83588      9.00327         0.023596     -0.016570      0.035021
      8.35489      5.63875      9.01311         0.011093     -0.010780      0.015217
      8.36619     11.26776      9.01484         0.008305      0.011856      0.014435
     13.92198      2.83149      9.01528        -0.010465     -0.012261      0.017966
     13.90704      8.46812      9.01599        -0.003375     -0.001674      0.019807
      5.56990      5.61199     14.58916         0.007360     -0.039892     -0.023511
     11.16419     11.29681     14.61498         0.018151     -0.013045     -0.021755
      0.02007     14.06241     14.66350        -0.012929      0.004034     -0.036841
      0.01851      2.81313     14.60695         0.016984     -0.024790      0.000649
      5.57250     11.25635     14.65813         0.014512     -0.010438     -0.030058
      5.55539     16.85742     14.66474        -0.012654     -0.022939     -0.017744
      9.84812      1.42484      7.51218        -0.035375     -0.017085      0.013781
      4.21471     12.70264      7.52917        -0.013973      0.004707      0.021033
      6.85494     15.45582      7.50331         0.023487      0.018767      0.022597
      4.21069      7.10012      7.53766        -0.002841     -0.002241      0.017712
      1.37629      9.85425      7.56488         0.019888      0.001917      0.024085
      1.41995     15.49441      7.59501         0.002153     -0.008523      0.006949
     12.56437     15.37489      7.64291         0.003859     -0.008239      0.016159
      4.14895      1.52942      7.64234        -0.014010      0.005851      0.012536
     12.57470      9.77558      7.63332         0.000094     -0.022969      0.022935
     12.56707      4.14750      7.66325         0.016568     -0.013782      0.014034
      9.71288      6.95279      7.66267        -0.021957      0.004691      0.013241
      7.01436      9.95830      7.65376         0.026401     -0.006878      0.011787
      6.99516      4.33625      7.65292         0.022078     -0.004480      0.023543
      9.72258     12.58732      7.66866        -0.025053     -0.005857      0.020957
      1.45568      4.17729      7.66197         0.032137     -0.022556      0.022360
     15.24678     12.71275      7.66452        -0.031512      0.024546      0.037523
     15.25043      1.47872      7.67187        -0.027128      0.016994      0.022908
     15.25994      7.12631      7.68718        -0.043585     -0.005628      0.037860
     15.25455     15.44362     10.32329        -0.030010     -0.025470      0.014721
     15.26754      4.18864     10.34248        -0.033037     -0.020278     -0.004352
      1.47419      1.47237     10.34639         0.043808      0.017992     -0.019823
      9.69752      4.30083     10.36123        -0.042100      0.014795     -0.025002
     15.22761      9.83036     10.36208        -0.037688     -0.023025     -0.021407
      7.01924     12.59902     10.36457         0.039097     -0.016499     -0.003729
      7.02455      6.98273     10.36789         0.027657     -0.018459     -0.023027
      9.70212      9.93009     10.37165        -0.048051      0.013533     -0.022291
     12.55539      7.14669     10.37612         0.052872      0.040118     -0.037784
      4.14236      4.14718     10.37779        -0.029642     -0.026333     -0.012120
     12.58397     12.76464     10.39117         0.043469      0.027394     -0.016810
     12.58628      1.51612     10.39127         0.044913      0.034291     -0.023596
      1.37368     12.62492     10.42000         0.028864      0.009168      0.012253
      1.38442      7.00526     10.42106         0.022347      0.004761     -0.004622
      4.21424      9.83384     10.46154        -0.068073     -0.037186     -0.015216
      6.86864      1.49575     10.48137         0.051352     -0.032662      0.022535
      9.82820     15.42095     10.50944        -0.044937      0.023315     -0.006312
      4.21087     15.41444     10.51297        -0.035524     -0.034964     -0.026137
      1.46349      9.89536     13.11643        -0.074535     -0.073033      0.112468
     12.52024      4.25890     13.14540         0.013890      0.014406      0.003635
     15.21516      6.97834     13.10369         0.107657      0.096391      0.113862
     12.57093     15.54601     13.18282        -0.018237     -0.017159     -0.007546
      9.73865      1.46510     13.23187        -0.027182      0.002028     -0.002057
      9.76142      7.09055     13.21554         0.005366     -0.005152      0.013812
      4.23625      6.90755     13.19802        -0.005588      0.003404      0.019520
     12.49303     10.00232     13.21307        -0.003809      0.015020      0.039405
      4.21395      1.28371     13.26691         0.002123      0.020808      0.010599
      4.24375     12.56087     13.26792         0.012989      0.006040      0.017820
      1.35864     15.39597     13.30687        -0.033720     -0.030521      0.014880
     15.42278      1.45001     13.24509         0.003224      0.042366      0.002453
     15.38819     12.74218     13.28974         0.019376      0.002132      0.020709
      1.35341      4.15947     13.25962        -0.020547     -0.005283      0.009857
      9.80229     12.63953     13.29225         0.022261     -0.008363      0.003570
      6.91170      4.25118     13.25977        -0.031214      0.031479      0.032654
      6.89275      9.89636     13.31005        -0.012608      0.011107      0.036287
      6.88367     15.49004     13.33352         0.014806      0.027088      0.007923
      6.87803      6.98158     15.93121        -0.014243     -0.013725     -0.006670
      6.90628     12.60576     16.00151        -0.044994     -0.036948     -0.038112
      9.86242      9.92276     15.96170         0.006391      0.023947     -0.016279
      1.34981     12.72914     16.02008        -0.018003     -0.003323     -0.032057
      6.87700      1.35864     15.99257        -0.025052     -0.014606     -0.027721
     15.33797      4.11779     15.93764         0.033750      0.004107     -0.010005
     15.36747     15.38658     16.00629         0.036594     -0.009911     -0.017371
      1.36203      1.51149     15.98704        -0.031204      0.033168     -0.048599
      4.20332     15.55517     16.03394         0.036382      0.032358     -0.035916
     12.50821     12.62067     15.97132        -0.010382     -0.030900     -0.017844
      4.22662      4.29516     15.95246        -0.006377      0.028604     -0.004544
      4.21361      9.94978     16.01403        -0.002026     -0.007000     -0.021860
      9.73073      4.22675     16.06635         0.010196      0.012532      0.012727
      9.76477     15.49188     16.09257         0.014838      0.030937     -0.012822
     12.59627      1.40915     16.10196        -0.023265      0.000326      0.000492
     15.19905      9.84434     16.17954         0.122608     -0.090709     -0.110548
      1.47603      6.98061     16.13356        -0.077202      0.087585     -0.081392
     12.58727      6.98835     16.10050        -0.023611      0.002682     -0.003206
      2.78346      8.45223      9.01001         0.022748      0.000476      0.004624
      2.80621     14.05441      9.02142         0.016180      0.010957      0.018386
     11.15178      0.04974     14.65660         0.021901      0.000370     -0.038492
     11.14296      5.64145     14.64194         0.027306      0.001598     -0.047597
      8.34279      0.00764      9.01252         0.011057      0.003167      0.026735
     16.68652      8.43709     14.62818        -0.023818      0.013426     -0.023963
 -----------------------------------------------------------------------------------
    total drift:                               -0.099482     -0.020553     -0.014689
```

For CO₂ alone:

```
  FREE ENERGIE OF THE ION-ELECTRON SYSTEM (eV)
  ---------------------------------------------------
  free  energy   TOTEN  =       -25.19075556 eV

  energy  without entropy=      -25.19075556  energy(sigma->0) =      -25.19075556
```

So E = −1450.1862 − (−1424.8483) − (−25.1908) = −0.147 eV, against PET-MAD's −0.326. The largest force on the molecule's atoms is 0.28 eV/Å.

With NH₃:

```
       N       E                     dE             d eps       ncg     rms          rms(c)
DAV:   1    -0.144618316724E+04   -0.14462E+04   -0.12809E+01  1536   0.152E+01    0.609E+00
DAV:   2    -0.144607179501E+04    0.11137E+00   -0.29378E+00  1696   0.149E+01    0.617E+00
DAV:   3    -0.144528309683E+04    0.78870E+00   -0.66050E-01  1752   0.918E+00    0.115E+00
DAV:   4    -0.144533307632E+04   -0.49979E-01   -0.25256E-01  1816   0.180E+00    0.465E-01
DAV:   5    -0.144532969094E+04    0.33854E-02   -0.39039E-02  1832   0.127E+00    0.367E-01
DAV:   6    -0.144532970296E+04   -0.12014E-04   -0.65235E-03  1808   0.374E-01    0.256E-01
DAV:   7    -0.144532881379E+04    0.88917E-03   -0.22532E-03  1560   0.270E-01    0.107E-01
DAV:   8    -0.144532916692E+04   -0.35313E-03   -0.22321E-04   776   0.177E-01    0.542E-02
DAV:   9    -0.144532910853E+04    0.58388E-04   -0.15423E-04   736   0.974E-02
   1 F= -.14453291E+04 E0= -.14453291E+04  d E =-.512737E-13

  FREE ENERGIE OF THE ION-ELECTRON SYSTEM (eV)
  ---------------------------------------------------
  free  energy   TOTEN  =     -1445.32910853 eV

  energy  without entropy=    -1445.32910853  energy(sigma->0) =    -1445.32910853

 dipolmoment           0.000000      0.000000     -0.457960 electrons x Angstroem

 POSITION                                       TOTAL-FORCE (eV/Angst)
 -----------------------------------------------------------------------------------
      0.79702      4.68314     18.67346        -0.053651      0.013637      0.048194
      1.87035      3.91768     17.69318        -0.005645     -0.064513     -0.077274
      2.41945      4.90047     18.89087         0.053684      0.038501      0.060746
      1.68853      4.76940     18.20617         0.004755      0.080592     -0.056418
     13.92008     14.07097      9.00366        -0.015098     -0.013179     -0.006730
      2.79672      2.83588      9.00327         0.018711     -0.005959      0.010865
      8.35489      5.63875      9.01311         0.020344      0.000836      0.000080
      8.36619     11.26776      9.01484         0.010466      0.000104      0.009413
     13.92198      2.83149      9.01528         0.001875      0.008682      0.015404
     13.90704      8.46812      9.01599         0.016029      0.005144      0.058995
      5.59057      5.60267     14.60206        -0.005072     -0.005428      0.008623
     11.14745     11.28800     14.60136         0.039094     -0.023839     -0.020455
     16.70600     14.05880     14.62360         0.025530     -0.030686     -0.005876
     16.70192      2.77884     14.62729        -0.018621      0.027492     -0.028691
      5.53908     11.20255     14.65610        -0.004832     -0.008286     -0.012056
      5.56209     16.83820     14.63423        -0.023890     -0.009447     -0.008130
      9.84812      1.42484      7.51218        -0.033920     -0.016014      0.015754
      4.21471     12.70264      7.52917        -0.008167      0.008130      0.018075
      6.85494     15.45582      7.50331         0.024425      0.020227      0.024737
      4.21069      7.10012      7.53766         0.010150     -0.010840      0.004876
      1.37629      9.85425      7.56488         0.019150      0.004142      0.016757
      1.41995     15.49441      7.59501         0.001557     -0.000392      0.002877
     12.56437     15.37489      7.64291         0.005616     -0.008835      0.017327
      4.14895      1.52942      7.64234        -0.018126      0.011291      0.018509
     12.57470      9.77558      7.63332        -0.004403     -0.018271      0.016749
     12.56707      4.14750      7.66325         0.022835     -0.020164      0.019924
      9.71288      6.95279      7.66267        -0.032804     -0.006651      0.025293
      7.01436      9.95830      7.65376         0.030998     -0.003534      0.014468
      6.99516      4.33625      7.65292         0.028356      0.001119      0.029935
      9.72258     12.58732      7.66866        -0.024534     -0.006932      0.022558
      1.45568      4.17729      7.66197         0.043481     -0.034413      0.033179
     15.24678     12.71275      7.66452        -0.037506      0.031918      0.044944
     15.25043      1.47872      7.67187        -0.028831      0.018440      0.026052
     15.25994      7.12631      7.68718        -0.040943     -0.008824      0.033656
     15.25455     15.44362     10.32329        -0.028024     -0.019778      0.015440
     15.26754      4.18864     10.34248        -0.045380     -0.030967     -0.010988
      1.47419      1.47237     10.34639         0.039572      0.017259     -0.013263
      9.69752      4.30083     10.36123        -0.041454      0.017215     -0.026664
     15.22761      9.83036     10.36208        -0.053753     -0.043974     -0.039710
      7.01924     12.59902     10.36457         0.037070     -0.018915     -0.001963
      7.02455      6.98273     10.36789         0.028445     -0.019731     -0.021311
      9.70212      9.93009     10.37165        -0.051713      0.013978     -0.029121
     12.55539      7.14669     10.37612         0.060769      0.047883     -0.048300
      4.14236      4.14718     10.37779        -0.029916     -0.024365     -0.005589
     12.58397     12.76464     10.39117         0.046284      0.029586     -0.022883
     12.58628      1.51612     10.39127         0.043012      0.030479     -0.018883
      1.37368     12.62492     10.42000         0.042423      0.009238      0.004676
      1.38442      7.00526     10.42106         0.026613      0.013049     -0.006188
      4.21424      9.83384     10.46154        -0.063029     -0.049216     -0.024730
      6.86864      1.49575     10.48137         0.046741     -0.024523      0.023428
      9.82820     15.42095     10.50944        -0.044608      0.020556     -0.008850
      4.21087     15.41444     10.51297        -0.029171     -0.030917     -0.023218
      1.47547      9.86860     13.15302        -0.047816     -0.029199      0.059870
     12.53435      4.24443     13.16292         0.007703      0.000340     -0.016102
     15.24270      7.00474     13.12774         0.031570      0.062602      0.062867
     12.55233     15.53143     13.15744        -0.009251     -0.001533     -0.001689
      9.72577      1.47036     13.21521        -0.022542      0.003578     -0.001870
      9.77848      7.07764     13.22592        -0.006093      0.014044      0.005989
      4.19580      6.87800     13.25417        -0.023938     -0.009329      0.031158
     12.48198      9.99724     13.20510        -0.007585      0.023243      0.038467
      4.22131      1.28395     13.25289         0.008735      0.013330      0.031402
      4.24052     12.53131     13.26517        -0.001551      0.014406      0.022604
      1.33085     15.39431     13.25882        -0.020564     -0.010699      0.036931
     15.41146      1.43628     13.24555         0.008584      0.016835      0.013094
     15.38128     12.72081     13.26540         0.022327      0.006132      0.012579
      1.32811      4.14377     13.30255        -0.030286      0.002768      0.048941
      9.78419     12.62669     13.27641         0.006273     -0.001920      0.003177
      6.92040      4.26394     13.24544        -0.019158      0.033343      0.022608
      6.87054      9.85947     13.30353        -0.010299      0.017070      0.025413
      6.87307     15.46611     13.29602         0.008043      0.020877      0.017305
      6.89692      6.98314     15.93727        -0.017738     -0.023106     -0.034779
      6.86767     12.54676     16.01046        -0.020464     -0.015258     -0.035095
      9.84003      9.91102     15.94247         0.023786      0.022810     -0.006173
      1.35971     12.75539     15.98667        -0.032313      0.016948     -0.052763
      6.89474      1.32326     15.97019        -0.024853     -0.023871     -0.046161
     15.29251      4.02915     15.98826         0.041087     -0.008146     -0.020020
     15.33953     15.37505     15.96725         0.033620      0.000402     -0.027449
      1.36718      1.48791     16.00672        -0.012399      0.002399     -0.031159
      4.20581     15.53821     16.00179         0.016995      0.029213     -0.029808
     12.48337     12.62218     15.95613        -0.024953     -0.039859     -0.019264
      4.30915      4.24876     15.99293         0.018298      0.012410     -0.045881
      4.17047      9.89271     16.00535         0.031359      0.026158     -0.047140
      9.75490      4.23006     16.08306         0.004034      0.022943      0.005587
      9.73805     15.46717     16.05809        -0.002386      0.011332      0.002119
     12.56800      1.36360     16.09897        -0.018074      0.000582     -0.010043
     15.18224      9.92922     16.14118         0.068628     -0.068256     -0.090414
      1.20208      6.83714     16.40021        -0.058507     -0.004867     -0.090086
     12.60904      6.99126     16.11491        -0.034366     -0.008597     -0.008574
      2.78346      8.45223      9.01001         0.009007      0.003581      0.034263
      2.80621     14.05441      9.02142        -0.005265     -0.016512      0.018386
     11.12420      0.02854     14.62654         0.032052     -0.000657     -0.021050
     11.16959      5.64215     14.65287         0.048215      0.006143     -0.026318
      8.34279      0.00764      9.01252         0.017486     -0.004635      0.011063
      0.02028      8.41131     14.71810         0.007709     -0.027950      0.033772
 -----------------------------------------------------------------------------------
    total drift:                               -0.215060     -0.014832      0.005149
```

For NH₃ alone:

```
  FREE ENERGIE OF THE ION-ELECTRON SYSTEM (eV)
  ---------------------------------------------------
  free  energy   TOTEN  =       -20.19720939 eV

  energy  without entropy=      -20.19720939  energy(sigma->0) =      -20.19720939
```

So E = −1445.3291 − (−1424.8483) − (−20.1972) = −0.284 eV, against PET-MAD's −0.301. The largest force on the molecule's atoms is 0.10 eV/Å.

With H₂O, split:

```
       N       E                     dE             d eps       ncg     rms          rms(c)
DAV:   1    -0.144140326739E+04   -0.14414E+04   -0.13134E+01  1544   0.184E+01    0.756E+00
DAV:   2    -0.144099220882E+04    0.41106E+00   -0.41658E+00  1784   0.180E+01    0.754E+00
DAV:   3    -0.143982766429E+04    0.11645E+01   -0.85100E-01  1784   0.110E+01    0.128E+00
DAV:   4    -0.143987494246E+04   -0.47278E-01   -0.20691E-01  1808   0.184E+00    0.820E-01
DAV:   5    -0.143987982600E+04   -0.48835E-02   -0.56915E-02  1808   0.102E+00    0.430E-01
DAV:   6    -0.143987722623E+04    0.25998E-02   -0.14435E-02  1824   0.828E-01    0.220E-01
DAV:   7    -0.143987726831E+04   -0.42078E-04   -0.35280E-03  1752   0.313E-01    0.119E-01
DAV:   8    -0.143987705276E+04    0.21555E-03   -0.50280E-04  1024   0.241E-01    0.486E-02
DAV:   9    -0.143987722823E+04   -0.17546E-03   -0.15647E-04   744   0.123E-01    0.302E-02
DAV:  10    -0.143987726512E+04   -0.36891E-04   -0.38011E-04   912   0.936E-02
   1 F= -.14398773E+04 E0= -.14398773E+04  d E =-.499183-119

  FREE ENERGIE OF THE ION-ELECTRON SYSTEM (eV)
  ---------------------------------------------------
  free  energy   TOTEN  =     -1439.87726512 eV

  energy  without entropy=    -1439.87726512  energy(sigma->0) =    -1439.87726512

 dipolmoment           0.000000      0.000000      0.106051 electrons x Angstroem

 POSITION                                       TOTAL-FORCE (eV/Angst)
 -----------------------------------------------------------------------------------
     16.39623      4.99770     16.00017         0.063942      0.183169      0.025447
     14.70891      4.01611     17.20136         0.006317     -0.020369     -0.049254
     16.01091      4.14420     15.74673        -0.077552      0.024105     -0.003328
     13.92008     14.07097      9.00366        -0.018419      0.016784      0.017800
      2.79672      2.83588      9.00327         0.019553     -0.026114      0.035489
      8.35489      5.63875      9.01311         0.017461     -0.010161      0.018344
      8.36619     11.26776      9.01484         0.005364      0.021425      0.012800
     13.92198      2.83149      9.01528        -0.028245     -0.027178      0.041982
     13.90704      8.46812      9.01599        -0.020475     -0.024512      0.006034
      5.66388      5.71813     14.64785         0.001134     -0.035881      0.010423
     11.19305     11.38076     14.59143         0.020467     -0.012527     -0.016946
      0.03448     14.19039     14.65098         0.018174     -0.010957      0.010860
      0.15878      2.99605     14.68306         0.054033     -0.183972     -0.102061
      5.58201     11.31180     14.64263         0.013829      0.014800     -0.013733
      5.60218      0.06919     14.66946        -0.033956     -0.028703     -0.011443
      9.84812      1.42484      7.51218        -0.032498     -0.016912      0.007407
      4.21471     12.70264      7.52917        -0.014652      0.001265      0.018567
      6.85494     15.45582      7.50331         0.020177      0.015471      0.018911
      4.21069      7.10012      7.53766        -0.004384      0.000884      0.018930
      1.37629      9.85425      7.56488         0.021073      0.005909      0.022905
      1.41995     15.49441      7.59501         0.001423     -0.011892      0.006072
     12.56437     15.37489      7.64291         0.004562     -0.010599      0.017338
      4.14895      1.52942      7.64234        -0.014742      0.005034      0.013308
     12.57470      9.77558      7.63332         0.007465     -0.027215      0.028989
     12.56707      4.14750      7.66325         0.013582     -0.012718      0.009299
      9.71288      6.95279      7.66267        -0.023046      0.005114      0.013169
      7.01436      9.95830      7.65376         0.020810     -0.006925      0.009876
      6.99516      4.33625      7.65292         0.023023     -0.003068      0.023881
      9.72258     12.58732      7.66866        -0.026446     -0.005416      0.022269
      1.45568      4.17729      7.66197         0.032549     -0.019601      0.021310
     15.24678     12.71275      7.66452        -0.025210      0.021016      0.033670
     15.25043      1.47872      7.67187        -0.025896      0.013853      0.019484
     15.25994      7.12631      7.68718        -0.046683      0.001495      0.042874
     15.25455     15.44362     10.32329        -0.042070     -0.026966      0.003207
     15.26754      4.18864     10.34248        -0.028562     -0.014262      0.009303
      1.47419      1.47237     10.34639         0.044254      0.026701     -0.021042
      9.69752      4.30083     10.36123        -0.033256      0.021325     -0.012387
     15.22761      9.83036     10.36208        -0.017912     -0.017930      0.002327
      7.01924     12.59902     10.36457         0.043183     -0.012003     -0.016790
      7.02455      6.98273     10.36789         0.030113     -0.016749     -0.018486
      9.70212      9.93009     10.37165        -0.044280      0.015601     -0.016156
     12.55539      7.14669     10.37612         0.074229      0.047978     -0.038888
      4.14236      4.14718     10.37779        -0.008084     -0.014191     -0.017842
     12.58397     12.76464     10.39117         0.055961      0.044345     -0.024826
     12.58628      1.51612     10.39127         0.060764      0.064304     -0.026905
      1.37368     12.62492     10.42000         0.021772      0.008258      0.028259
      1.38442      7.00526     10.42106         0.027111      0.008619      0.015457
      4.21424      9.83384     10.46154        -0.066697     -0.027261      0.000123
      6.86864      1.49575     10.48137         0.053380     -0.029104      0.013937
      9.82820     15.42095     10.50944        -0.041261      0.039546      0.005217
      4.21087     15.41444     10.51297        -0.029342     -0.024791     -0.021173
      1.50690      9.90549     13.14247        -0.106323     -0.112361      0.145804
     12.63384      4.31995     13.33333         0.000100      0.034605      0.037022
     15.22882      6.95755     13.19009         0.095804      0.109133      0.123670
     12.61553     15.66963     13.21104         0.004299     -0.017773     -0.021257
      9.77089      1.57499     13.26099        -0.002889      0.012486     -0.011752
      9.85391      7.12925     13.21593        -0.012375     -0.010566      0.001364
      4.28637      6.96658     13.25734        -0.023781      0.021877      0.010305
     12.52823     10.06540     13.21360        -0.005389      0.011555      0.022696
      4.27934      1.37925     13.27807         0.022848      0.009094      0.003787
      4.25339     12.61337     13.25024        -0.004572     -0.011044      0.019382
      1.30258     15.55746     13.26451         0.004542     -0.024302      0.017638
     15.33846      1.69243     13.48034         0.044193      0.029326     -0.007289
     15.40370     12.83034     13.31894        -0.002088     -0.000005     -0.030083
      1.51826      4.18872     13.20491        -0.050601     -0.019566      0.072130
      9.86365     12.72967     13.24606        -0.005604     -0.002598     -0.010144
      6.98561      4.34032     13.32309        -0.009180      0.004695      0.015751
      6.91054      9.96733     13.29231        -0.006806     -0.002857      0.020362
      6.93087     15.57656     13.32736        -0.004592     -0.016445     -0.004874
      6.98410      7.12728     15.93991        -0.017644     -0.029134     -0.026658
      6.91859     12.67405     15.96744        -0.036405     -0.019005     -0.040449
      9.85181     10.02349     15.91304         0.014458      0.028383     -0.010170
      1.43772     12.87370     15.95807        -0.040694      0.008918     -0.035737
      6.93397      1.41058     16.01946        -0.025736     -0.007159     -0.022693
     13.80231      4.03097     18.31336         0.030830      0.003062      0.023161
     15.39636     15.47368     16.04315         0.014278     -0.014795     -0.032868
      1.46981      1.61177     16.03910        -0.013724      0.054364     -0.035831
      4.23360     15.61965     16.00244         0.024551      0.035263     -0.028954
     12.53127     12.69667     15.96243        -0.015608     -0.031912     -0.011818
      4.34582      4.41732     16.05116         0.000667      0.015534     -0.008876
      4.23332     10.00189     16.00961        -0.006534      0.011722     -0.009517
      9.78243      4.39358     16.18876         0.042764      0.015088     -0.013248
      9.76001     15.51186     16.04261        -0.005812      0.021151     -0.005012
     12.50542      1.46292     16.25854        -0.015825     -0.007233     -0.019144
     15.25622     10.01138     16.17465         0.107465     -0.137183     -0.126356
      1.33536      6.95208     16.22661        -0.114572      0.101373     -0.113549
     12.61395      7.20529     16.14742         0.000080      0.005181     -0.019190
      2.78346      8.45223      9.01001         0.018915     -0.000616     -0.016853
      2.80621     14.05441      9.02142         0.023473      0.025452      0.014480
     11.16493      0.13794     14.69095         0.011475     -0.018552     -0.013076
     11.21677      5.76056     14.74013         0.005471     -0.036313     -0.032445
      8.34279      0.00764      9.01252         0.014298      0.017007      0.037848
     16.67238      8.50647     14.64942        -0.025796      0.015128     -0.051569
 -----------------------------------------------------------------------------------
    total drift:                               -0.109751     -0.041939      0.017874
```

So E = −1439.8773 − (−1424.8483) − (−15.0644) = 0.035 eV, against PET-MAD's −0.077. The largest force on the molecule's atoms is 0.20 eV/Å.

### Result

| Molecule | PET-MAD (eV) | DFT at that geometry, where checked (eV) | Closest contacts (Å) |
| --- | --- | --- | --- |
| H₂O | −0.46 | −0.38 | O–Ti 2.18, H–Br 2.35 |
| CO₂ | −0.33 | −0.15 | C–Br 3.49, O–Br 3.58 |
| NH₃ | −0.30 | −0.28 | N–Br 2.79, H–Br 2.99 |
| CO | −0.17 |  | O–Br 3.44, C–Br 3.63 |
| H₂O, split | −0.08 | 0.04 | H–Br 1.43, O–Ti 1.78 |

DFT differs from PET-MAD by +0.08, +0.18, +0.02 and +0.11 eV. The largest in size, 0.18 eV, is taken as PET-MAD's error bar for the molecules that were checked.

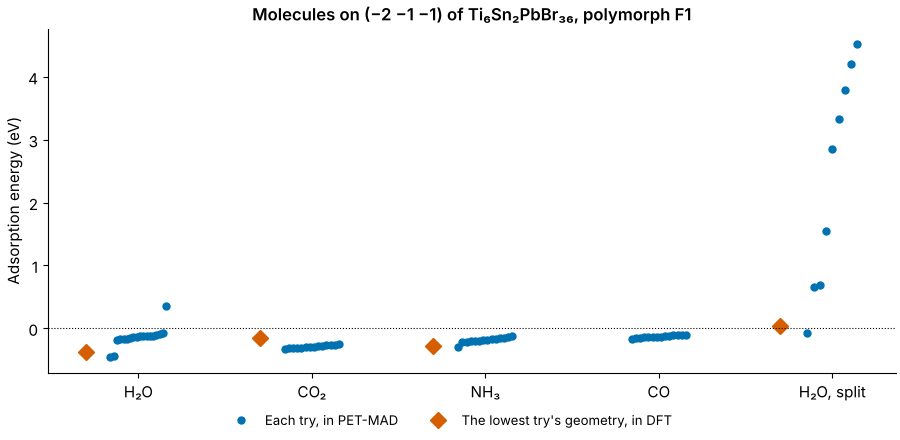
The adsorption energy at the end of each try that counts. Below zero the molecule is bound.

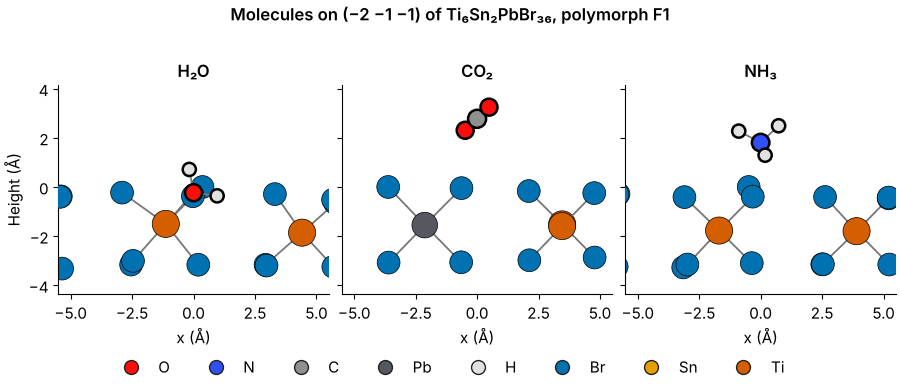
The geometries of the most strongly bound molecules in PET-MAD, seen along y, with a slice of the slab 7.2 Å deep. The molecule's atoms have heavy outlines and are drawn in front, and heights are from the face's outermost atom, which can lie outside the slice.

### Limits

These are static energies at 0 K for one molecule in each cell, with no zero-point energy or entropy. No barrier to splitting was calculated, and a search from random starts can miss the lowest site. Molecules with a spin, such as O₂, were left out, as PET-MAD has none. CO₂ was only started straight, and its lowest try stayed nearly so. Bent and bonded to the face, it might bind far more strongly. Under H₂O, split, an atom of the face moves 2.8 Å. Spin–orbit coupling is left out, though it is strong in Pb.
